# Simulated properties of Yb5Tl3F24, polymorph F1 (part 2 of 2)

The nominal charges in Yb5Tl3F24 are Yb +3, Tl +3 and F -1. A structure search gave the polymorphs and their orderings their names. “The learned potential” is the interatomic potential of that search. PET-MAD and PET-OMat are open learned potentials, and are named wherever they're used. These logs supplement a report on the compound, whose other calculations supply the inputs that aren't derived here.

F1-3, one ordering of polymorph F1, as relaxed in r²SCAN+rVV10 with no U, in fractional coordinates:
P1; a 7.596, b 7.596, c 8.184, α 109.4, β 109.4, γ 106.5
Yb 0.185 0.053 0.005
Yb 0.681 0.553 0.998
Yb 0.804 0.440 0.503
Yb 0.133 0.503 0.000
Yb 0.253 0.384 0.502
Tl 0.299 0.930 0.500
Tl 0.642 0.010 0.003
Tl 0.758 0.894 0.501
F 0.949 0.789 0.688
F 0.885 0.908 0.001
F 0.844 0.513 0.812
F 0.264 0.097 0.314
F 0.451 0.284 0.691
F 0.029 0.697 0.185
F 0.385 0.416 0.001
F 0.547 0.512 0.501
F 0.348 0.013 0.819
F 0.761 0.602 0.314
F 0.059 0.039 0.502
F 0.779 0.308 0.002
F 0.667 0.140 0.501
F 0.158 0.632 0.502
F 0.991 0.156 0.820
F 0.401 0.734 0.311
F 0.590 0.923 0.684
F 0.175 0.339 0.191
F 0.260 0.799 0.001
F 0.535 0.204 0.190
F 0.485 0.652 0.811
F 0.905 0.243 0.319
F 0.090 0.428 0.691
F 0.671 0.840 0.183
Yb has 8 F at 2.16–2.32 Å; Tl has 8 F at 2.17–2.34 Å.
By those neighbours, the Yb polyhedra share corners and edges with one another and form a three-dimensional network; the Tl polyhedra share corners and edges with one another and form sheets. All the bonds between cations and anions together form a three-dimensional network.

F1-5, one ordering of polymorph F1, as relaxed in r²SCAN+rVV10 with no U, in fractional coordinates:
Cm; a 9.119, b 13.623, c 7.589, α 90.0, β 126.9, γ 90.0
Yb 4b 0.568 0.751 0.867
Yb 4b 0.614 0.750 0.368
Yb 2a 0.746 0.000 0.133
Tl 2a 0.699 0.000 0.632
Tl 2a 0.202 0.000 0.635
Tl 2a 0.243 0.000 0.132
F 4b 0.643 0.594 0.836
F 4b 0.864 0.750 0.031
F 4b 0.811 0.658 0.665
F 4b 0.643 0.906 0.835
F 4b 0.811 0.841 0.666
F 2a 0.450 0.000 0.973
F 2a 0.944 0.000 0.978
F 4b 0.979 0.751 0.529
F 2a 0.339 0.000 0.472
F 2a 0.831 0.000 0.469
F 4b 0.666 0.659 0.165
F 4b 0.503 0.905 0.334
F 4b 0.669 0.844 0.164
F 4b 0.003 0.906 0.337
Yb has 8 F at 2.18–2.31 Å; Tl has 8 F at 2.17–2.34 Å.
By those neighbours, the Yb polyhedra share corners and edges with one another and form a three-dimensional network; the Tl polyhedra share corners and edges with one another and form sheets. All the bonds between cations and anions together form a three-dimensional network.

A calculation below may use another cell or other axes, or relax the structure again.

## Optical properties of Yb5Tl3F24 in polymorph F1

Values are weighted means over 3 orderings of this polymorph, ordering S6 (Cm) (42%), ordering F1-3 (P1) (20%) and ordering S521 (P1) (19%), which together stand for 81% of its weight at 300 K. Each one's share includes the orderings that it stands for, which have no DFT of their own.

### Ordering S6 (Cm)

#### Set-up

The cell has 32 atoms, and these vectors in Å, which fix the axes x, y and z and all fractional coordinates: a₁ = (4.4763, 0.0000, -6.1318); a₂ = (-4.4996, 0.0000, -6.1279); a₃ = (4.4879, 6.7997, -0.0019). The ground state is that of r²SCAN+rVV10 in VASP, at 600 eV on a 3×3×3 mesh, with 333 valence electrons. A Hubbard U − J of 4.5 eV on the f shell of Yb is added, as calculated in VASP for this composition, chosen within the range tried to match HSE06's moment, and the structure is kept as it was relaxed, without a U and with the relaxation's own spins. The spins are collinear, with opposed sublattices, as in the relaxation, which need not be the lowest order. Another run from that start ended 0.15 eV per cell lower, at E0 = -506.52497 eV, so this one has probably filled other orbitals of an open shell than the lowest state does.

```
       N       E                     dE             d eps       ncg     rms          rms(c)
DAV:   1    -0.506370196666E+03   -0.50637E+03   -0.20186E-04 13430   0.102E-01    0.150E-01
DAV:   2    -0.506370199085E+03   -0.24191E-05   -0.24459E-05  9450   0.393E-02    0.132E-01
DAV:   3    -0.506370199483E+03   -0.39735E-06   -0.22684E-06  7000   0.303E-02    0.118E-01
DAV:   4    -0.506370200721E+03   -0.12380E-05   -0.11571E-06  7070   0.136E-01    0.450E-02
DAV:   5    -0.506370201222E+03   -0.50091E-06   -0.28853E-06  7000   0.142E-02
   1 F= -.50637020E+03 E0= -.50637020E+03  d E =-.601384-112  mag=     3.0000
```

Its density was then held while many empty bands were found on other meshes. ε₂ is the sum of the squared dipoles of all the vertical transitions at each energy, broadened by Gaussians of 0.1 eV, since tetrahedra need too much memory in so large a cell. This treats electrons and holes as independent, so it has no excitons, no local fields and no transitions that need a phonon. These are the optical run's main settings.

```
ENCUT = 600
NBANDS = 285
ISMEAR = 0
SIGMA = 0.1
ISPIN = 2
LDAU = True
LDAUL = -1 3 -1
LDAUU = 0.0 4.5 0.0
METAGGA = R2SCAN
LUSE_VDW = True
BPARAM = 11.95
CPARAM = 0.0093
ICHARG = 11
LOPTICS = True
OMEGAMAX = 120
NEDOS = 12001
CSHIFT = 1e-06
```

#### Convergence

On the 2×2×2 mesh VASP's real part begins with the static tensor:

```
  frequency dependent      REAL DIELECTRIC FUNCTION (independent particle, no local field effects) density-density
     E(ev)        X           Y           Z
    0.000000    2.693071    2.762051    2.896091
```

On the 3×3×3 mesh VASP's real part begins with the static tensor:

```
  frequency dependent      REAL DIELECTRIC FUNCTION (independent particle, no local field effects) density-density
     E(ev)        X           Y           Z
    0.000000    2.711149    2.785844    2.915716
```

| Mesh | Distinct points | Bands | Complete to (eV) | Least direct gap (eV) | ε₁(0) along x | Along y | Along z | Mean |
| --- | --- | --- | --- | --- | --- | --- | --- | --- |
| 2×2×2 | 6 | 285 | 28.15 | 3.699 | 2.693 | 2.762 | 2.896 | 2.784 |
| 3×3×3 | 10 | 300 | 30.48 | 3.699 | 2.711 | 2.786 | 2.916 | 2.804 |

A run is complete up to its top band's lowest level, measured from the valence top. VASP rounds the number of bands up to suit its processors, so two meshes can have unlike numbers. The finer mesh is the one used from here on. As a check, the static limit was also summed directly from the dipoles at the mesh's points, as ε = 1 + (8π e²/V) Σ w r²/ΔE, where r² is the squared dipole as a mean over x, y and z, with e² = 14.400 eV Å, V = 374.13 Å³ and w each point's weight with its spins. That gives 2.804, against 2.804 from VASP. Up to 26 eV, where both runs are complete, this sum is 2.593 on the coarser mesh and 2.583 on the finer. The table shows how this sum and the oscillator strengths build up with the transitions' energy.

| Up to (eV) | ε₁(0) so far | Electrons' worth of strength |
| --- | --- | --- |
| 4 | 1.010 | 0.04 |
| 5 | 1.118 | 0.65 |
| 6 | 1.253 | 1.76 |
| 7 | 1.363 | 3.01 |
| 8 | 1.449 | 4.32 |
| 9 | 1.494 | 5.18 |
| 10 | 1.512 | 5.65 |
| 11 | 1.657 | 10.04 |
| 12 | 1.861 | 17.38 |
| 14 | 2.152 | 30.43 |
| 16 | 2.253 | 36.49 |
| 18 | 2.320 | 41.74 |
| 20 | 2.400 | 49.55 |
| 22 | 2.468 | 57.76 |
| 24 | 2.530 | 66.62 |
| 26 | 2.583 | 75.58 |
| 28 | 2.624 | 83.64 |
| 30 | 2.655 | 90.76 |
| all | 2.804 | 137.63 |

A complete set of bands would give about the cell's 333 electrons, so 195 are missing, all in transitions above 30.48 eV. One electron's strength at the energy ΔE adds (4π e² ħ²/mV)/ΔE² = 3.69 eV²/ΔE² to the static permittivity. So the permittivity here is too low, by at most 195 × 3.69/30.48² = 0.78, and by less as far as those transitions lie higher.

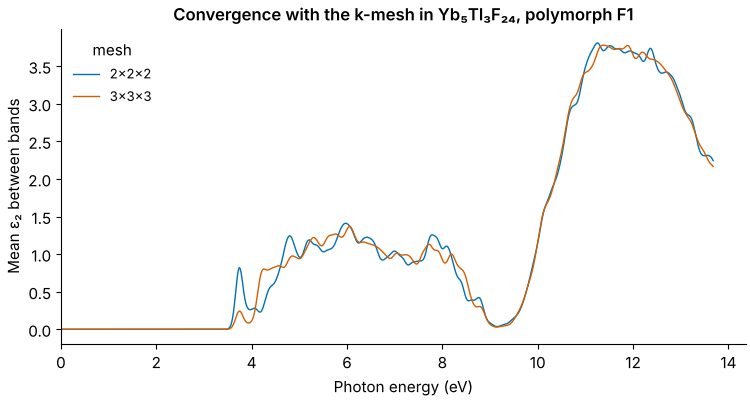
Ordering S6 (Cm). The mean ε₂ of transitions between bands on each k-mesh, as calculated, with no shift and no further smoothing.

#### The gap

The band edges were sought on the finer mesh and in a further run at the held density, at Γ and at the points where the band edges lay without a U. These are VASP's levels in eV round the gap, where the edges and the least direct gap lie.

```
 spin component 2
 k-point     8 :       0.0000    0.3333    0.3333
  band No.  band energies     occupation
    164       0.2178      1.00000
    165       0.2442      1.00000
    166       4.5962      0.00000
    167       4.6973      0.00000
 spin component 1
 k-point     1 :       0.0000    0.0000    0.0000
  band No.  band energies     occupation
    167       0.1781      1.00000
    168       0.1866      1.00000
    169       3.9194      0.00000
    170       4.8278      0.00000
 spin component 2
 k-point     1 :       0.0000    0.0000    0.0000
  band No.  band energies     occupation
    164       0.1823      1.00000
    165       0.2238      1.00000
    166       3.9226      0.00000
    167       4.5966      0.00000
```

So r²SCAN+rVV10+U has the valence top at (0, 0.333, 0.333), spin 2 and the conduction bottom at Γ, spin 1, and its gap is 3.9194 − 0.2442 = 3.675 eV. The least direct gap is 3.699 eV, at Γ, spin 2.

A semilocal functional tends to make gaps too narrow, so the levels were calculated again in the hybrid HSE06, with no U. A gap needs fewer k-points than a spectrum does. It was run at 500 eV on a 2×2×2 mesh, with the points where the band edges lay without a U added at no weight where the mesh lacks them. r²SCAN+U was run first with the same settings and no rVV10, to give the starting orbitals and a gap to compare with.

```
 spin component 1
 k-point     1 :       0.0000    0.0000    0.0000
  band No.  band energies     occupation
    167       0.1933      1.00000
    168       0.2010      1.00000
    169       3.9434      0.00000
    170       4.7984      0.00000
 k-point     2 :       0.5000    0.0000    0.0000
  band No.  band energies     occupation
    167       0.1837      1.00000
    168       0.2196      1.00000
    169       4.5717      0.00000
    170       4.8064      0.00000
 k-point     3 :       0.0000    0.5000    0.0000
  band No.  band energies     occupation
    167       0.1985      1.00000
    168       0.2159      1.00000
    169       4.5812      0.00000
    170       4.8105      0.00000
 k-point     4 :       0.5000    0.5000    0.0000
  band No.  band energies     occupation
    167       0.1467      1.00000
    168       0.2040      1.00000
    169       4.4302      0.00000
    170       4.8189      0.00000
 k-point     5 :       0.0000    0.0000    0.5000
  band No.  band energies     occupation
    167       0.2259      1.00000
    168       0.2377      1.00000
    169       4.7452      0.00000
    170       4.8082      0.00000
 k-point     6 :       0.5000    0.5000    0.5000
  band No.  band energies     occupation
    167       0.2287      1.00000
    168       0.2646      1.00000
    169       4.8151      0.00000
    170       4.9773      0.00000
 spin component 2
 k-point     1 :       0.0000    0.0000    0.0000
  band No.  band energies     occupation
    164       0.2012      1.00000
    165       0.2328      1.00000
    166       3.9381      0.00000
    167       4.5971      0.00000
 k-point     2 :       0.5000    0.0000    0.0000
  band No.  band energies     occupation
    164       0.1903      1.00000
    165       0.2317      1.00000
    166       4.5646      0.00000
    167       4.6077      0.00000
 k-point     3 :       0.0000    0.5000    0.0000
  band No.  band energies     occupation
    164       0.2121      1.00000
    165       0.2198      1.00000
    166       4.5607      0.00000
    167       4.6210      0.00000
 k-point     4 :       0.5000    0.5000    0.0000
  band No.  band energies     occupation
    164       0.1818      1.00000
    165       0.2145      1.00000
    166       4.4274      0.00000
    167       4.5992      0.00000
 k-point     5 :       0.0000    0.0000    0.5000
  band No.  band energies     occupation
    164       0.2249      1.00000
    165       0.2406      1.00000
    166       4.5965      0.00000
    167       4.6694      0.00000
 k-point     6 :       0.5000    0.5000    0.5000
  band No.  band energies     occupation
    164       0.2321      1.00000
    165       0.2714      1.00000
    166       4.6014      0.00000
    167       4.8015      0.00000
```

Its gap is 3.9381 − 0.2714 = 3.667 eV, and its least direct gap among these few points 3.705 eV. The hybrid then took these settings and cycles.

```
ENCUT = 500
NBANDS = 180
ISPIN = 2
GGA = PE
LHFCALC = True
HFSCREEN = 0.20787
PRECFOCK = Fast
```

```
       N       E                     dE             d eps       ncg     rms          rms(c)
DAV:   1    -0.212864940378E+03   -0.21286E+03   -0.46309E+00  6500   0.296E+01    0.247E+01
DAV:   2    -0.213054036906E+03   -0.18910E+00   -0.17117E+00  6830   0.864E+00    0.319E+01
DAV:   3    -0.213089089546E+03   -0.35053E-01   -0.34732E-01  8490   0.397E+00    0.287E+01
DAV:   4    -0.213085672791E+03    0.34168E-02   -0.47347E-02  8080   0.431E+00    0.219E+01
DAV:   5    -0.213082276632E+03    0.33962E-02   -0.17887E-02  7210   0.211E+00    0.160E+01
DAV:   6    -0.213081336027E+03    0.94060E-03   -0.10505E-02  6220   0.922E-01    0.122E+01
DAV:   7    -0.213080827538E+03    0.50849E-03   -0.47126E-03  4850   0.690E-01    0.926E+00
DAV:   8    -0.213080336627E+03    0.49091E-03   -0.72558E-04  2650   0.774E-01    0.690E+00
DAV:   9    -0.213080104991E+03    0.23164E-03   -0.73747E-04  2570   0.439E-01
   1 F= -.21308010E+03 E0= -.21308010E+03  d E =-.582970E-41  mag=     3.0000
```

These are its levels at every point that was run.

```
 spin component 1
 k-point     1 :       0.0000    0.0000    0.0000
  band No.  band energies     occupation
    167      -0.8638      1.00000
    168      -0.8213      1.00000
    169       4.3087      0.00000
    170       5.5385      0.00000
 k-point     2 :       0.5000    0.0000    0.0000
  band No.  band energies     occupation
    167      -0.8781      1.00000
    168      -0.8402      1.00000
    169       4.9744      0.00000
    170       5.4081      0.00000
 k-point     3 :       0.0000    0.5000    0.0000
  band No.  band energies     occupation
    167      -0.8701      1.00000
    168      -0.8383      1.00000
    169       4.9812      0.00000
    170       5.4216      0.00000
 k-point     4 :       0.5000    0.5000    0.0000
  band No.  band energies     occupation
    167      -0.9013      1.00000
    168      -0.8625      1.00000
    169       4.8085      0.00000
    170       5.5708      0.00000
 k-point     5 :       0.0000    0.0000    0.5000
  band No.  band energies     occupation
    167      -0.8482      1.00000
    168      -0.8400      1.00000
    169       5.2203      0.00000
    170       5.3099      0.00000
 k-point     6 :       0.5000    0.5000    0.5000
  band No.  band energies     occupation
    167      -0.8501      1.00000
    168      -0.8108      1.00000
    169       5.4058      0.00000
    170       5.4550      0.00000
 spin component 2
 k-point     1 :       0.0000    0.0000    0.0000
  band No.  band energies     occupation
    164      -0.8564      1.00000
    165      -0.7709      1.00000
    166       4.3031      0.00000
    167       5.2750      0.00000
 k-point     2 :       0.5000    0.0000    0.0000
  band No.  band energies     occupation
    164      -0.8425      1.00000
    165      -0.8205      1.00000
    166       4.9732      0.00000
    167       5.2819      0.00000
 k-point     3 :       0.0000    0.5000    0.0000
  band No.  band energies     occupation
    164      -0.8317      1.00000
    165      -0.8117      1.00000
    166       4.9787      0.00000
    167       5.2820      0.00000
 k-point     4 :       0.5000    0.5000    0.0000
  band No.  band energies     occupation
    164      -0.8487      1.00000
    165      -0.8090      1.00000
    166       4.8071      0.00000
    167       5.2788      0.00000
 k-point     5 :       0.0000    0.0000    0.5000
  band No.  band energies     occupation
    164      -0.8367      1.00000
    165      -0.8006      1.00000
    166       5.1477      0.00000
    167       5.2889      0.00000
 k-point     6 :       0.5000    0.5000    0.5000
  band No.  band energies     occupation
    164      -0.8178      1.00000
    165      -0.7997      1.00000
    166       5.2773      0.00000
    167       5.4038      0.00000
```

The valence top lies at Γ in spin 2 and the conduction bottom at Γ in spin 2, so the gap is 4.3031 − (-0.7709) = 5.074 eV. Among these points the least direct gap is 5.074 eV, at Γ. At the same settings the hybrid thus changes the gap by +1.407 eV. Those settings, with no rVV10, a lower cutoff and fewer points, take the gap from r²SCAN+rVV10+U's 3.675 to 3.667 eV, which no error bar here covers. Against the gap of the spectrum's own bands, HSE06's lies 5.0740 − 3.6752 = 1.3988 eV higher. Moving all their empty levels up by that puts their least direct gap at 3.699 + 1.399 = 5.10 eV.

These are the gaps within each spin, from the levels of those two runs.

| Spin | r²SCAN+U (eV) | HSE06 (eV) | Change |
| --- | --- | --- | --- |
| 1 | 3.679 | 5.120 | +1.441 |
| 2 | 3.667 | 5.074 | +1.407 |

For an error bar both were run again on a 1×1×1 mesh. First r²SCAN+U, then HSE06:

```
 spin component 2
 k-point     1 :       0.0000    0.0000    0.0000
  band No.  band energies     occupation
    164       0.2041      1.00000
    165       0.2220      1.00000
    166       3.9401      0.00000
    167       4.8181      0.00000
```

```
 spin component 2
 k-point     1 :       0.0000    0.0000    0.0000
  band No.  band energies     occupation
    164      -0.8588      1.00000
    165      -0.8241      1.00000
    166       4.3536      0.00000
    167       5.5845      0.00000
```

Here the gaps are 3.9401 − 0.2220 = 3.718 eV and 4.3536 − (-0.8241) = 5.178 eV, so the hybrid's change is +1.460 eV. HSE06's gaps on the two meshes differ by |5.0740 − 5.1777| = 0.1037 eV.

Heavy atoms' orbitals make up part of the band edges, so r²SCAN+U was also run with spinors and spin–orbit coupling, self-consistently on a 2×2×2 mesh with the points where the band edges lay without a U added, and with the spins along z. These are the edges without the coupling, and then with it, where each level holds one electron.

```
 spin component 2
 k-point     6 :       0.5000    0.5000    0.5000
  band No.  band energies     occupation
    164       0.2321      1.00000
    165       0.2715      1.00000
    166       4.6011      0.00000
    167       4.8001      0.00000
 spin component 2
 k-point     1 :       0.0000    0.0000    0.0000
  band No.  band energies     occupation
    164       0.2011      1.00000
    165       0.2327      1.00000
    166       3.9382      0.00000
    167       4.5967      0.00000
```

```
 k-point     8 :       0.5000    0.5000    0.5000
  band No.  band energies     occupation
    330       0.2252      1.00000
    331       0.2312      1.00000
    332       0.2529      1.00000
    333       0.2657      1.00000
    334       4.7982      0.00000
    335       4.8190      0.00000
    336       4.8279      0.00000
    337       4.8734      0.00000
 k-point     1 :       0.0000    0.0000    0.0000
  band No.  band energies     occupation
    330       0.1766      1.00000
    331       0.1877      1.00000
    332       0.2066      1.00000
    333       0.2241      1.00000
    334       3.9442      0.00000
    335       3.9466      0.00000
    336       4.8143      0.00000
    337       4.8310      0.00000
```

The gap goes from 3.9382 − 0.2715 = 3.667 eV to 3.9442 − 0.2657 = 3.679 eV, a change of +0.012 eV. Added to HSE06's gap, that gives 5.09 eV. The spectrum below leaves the coupling out.

#### Which transitions are allowed

A transition's oscillator strength along an axis is f = ΔE |r|² / (ħ²/2m), with r the dipole between its two states, read from VASP's file WAVEDER. It is added up over degenerate levels, for one spin. ħ²/2m is 3.810 eV Å². Here and below, physical constants are CODATA's. V1 is the highest filled band and C1 the lowest empty one. Here a transition counts as allowed if f reaches 0.05 along some axis, as forbidden if it stays under 0.001, and as weak in between. These are the lowest at the points of the further run, among those from at most the 11 highest filled bands to at most the 7 lowest empty ones, with r²SCAN+rVV10+U's own energies.

At Γ:

| ΔE (eV) | Spin | From | To | r² along x, y, z (Å²) | f along x | f along y | f along z | Kind |
| --- | --- | --- | --- | --- | --- | --- | --- | --- |
| 3.699 | 2 | V1 (F p 86% and Yb f 13%) | C1 (Tl s 61% and F p 28%) | 0.6260, 0.0000, 0.0007 | 0.6078 | 0.0000 | 0.0007 | allowed |
| 3.733 | 1 | V1 (F p 97%) | C1 (Tl s 61% and F p 28%) | 0.7227, 0.0000, 0.0004 | 0.7080 | 0.0000 | 0.0004 | allowed |
| 3.740 | 2 | V2 (F p 97%) | C1 (Tl s 61% and F p 28%) | 0.0000, 0.1607, 0.0000 | 0.0000 | 0.1577 | 0.0000 | allowed |
| 3.741 | 1 | V2 (F p 98%) | C1 (Tl s 61% and F p 28%) | 0.0000, 0.2039, 0.0000 | 0.0000 | 0.2002 | 0.0000 | allowed |
| 3.758 | 2 | V3 (F p 92%) | C1 (Tl s 61% and F p 28%) | 0.0000, 0.1025, 0.0000 | 0.0000 | 0.1010 | 0.0000 | allowed |
| 3.778 | 2 | V4 (F p 98%) | C1 (Tl s 61% and F p 28%) | 0.0000, 0.2768, 0.0000 | 0.0000 | 0.2744 | 0.0000 | allowed |
| 3.780 | 1 | V3 (F p 98%) | C1 (Tl s 61% and F p 28%) | 0.0000, 0.0320, 0.0000 | 0.0000 | 0.0318 | 0.0000 | weak |
| 3.782 | 1 | V4 (F p 98%) | C1 (Tl s 61% and F p 28%) | 0.0000, 0.3135, 0.0000 | 0.0000 | 0.3112 | 0.0000 | allowed |
| 3.862 | 2 | V5 (F p 80% and Yb f 19%) | C1 (Tl s 61% and F p 28%) | 0.0548, 0.0000, 0.0276 | 0.0556 | 0.0000 | 0.0280 | allowed |
| 3.881 | 1 | V5 (F p 97%) | C1 (Tl s 61% and F p 28%) | 0.0000, 0.0120, 0.0000 | 0.0000 | 0.0122 | 0.0000 | weak |
| 3.881 | 2 | V6 (F p 97%) | C1 (Tl s 61% and F p 28%) | 0.0000, 0.0080, 0.0000 | 0.0000 | 0.0082 | 0.0000 | weak |
| 3.888 | 1 | V6 (F p 96%) | C1 (Tl s 61% and F p 28%) | 0.0094, 0.0000, 0.0002 | 0.0096 | 0.0000 | 0.0002 | weak |

At (-0.5, -0.5, 0):

| ΔE (eV) | Spin | From | To | r² along x, y, z (Å²) | f along x | f along y | f along z | Kind |
| --- | --- | --- | --- | --- | --- | --- | --- | --- |
| 4.216 | 2 | V1 (F p 96%) | C1 (Tl s 58% and F p 35%) | 0.0000, 0.0042, 0.0000 | 0.0000 | 0.0046 | 0.0000 | weak |
| 4.229 | 1 | V1 (F p 98%) | C1 (Tl s 58% and F p 36%) | 0.0000, 0.0013, 0.0000 | 0.0000 | 0.0015 | 0.0000 | weak |
| 4.242 | 2 | V2 (F p 78% and Yb f 21%) | C1 (Tl s 58% and F p 35%) | 0.0001, 0.0000, 0.0003 | 0.0002 | 0.0000 | 0.0003 | forbidden |
| 4.274 | 2 | V3 (F p 97%) | C1 (Tl s 58% and F p 35%) | 0.0000, 0.0000, 0.0000 | 0.0000 | 0.0001 | 0.0000 | forbidden |
| 4.283 | 1 | V2 (F p 98%) | C1 (Tl s 58% and F p 36%) | 0.0000, 0.0005, 0.0000 | 0.0000 | 0.0005 | 0.0000 | forbidden |
| 4.304 | 1 | V3 (F p 96%) | C1 (Tl s 58% and F p 36%) | 0.0022, 0.0000, 0.0000 | 0.0024 | 0.0000 | 0.0001 | weak |
| 4.321 | 2 | V4 (F p 97%) | C1 (Tl s 58% and F p 35%) | 0.0000, 0.0021, 0.0000 | 0.0000 | 0.0024 | 0.0000 | weak |
| 4.330 | 1 | V4 (F p 98%) | C1 (Tl s 58% and F p 36%) | 0.0000, 0.0007, 0.0000 | 0.0000 | 0.0008 | 0.0000 | forbidden |
| 4.347 | 1 | V5 (F p 97%) | C1 (Tl s 58% and F p 36%) | 0.0046, 0.0000, 0.0008 | 0.0053 | 0.0000 | 0.0010 | weak |
| 4.348 | 2 | V5 (F p 96%) | C1 (Tl s 58% and F p 35%) | 0.0125, 0.0000, 0.0006 | 0.0143 | 0.0000 | 0.0007 | weak |
| 4.356 | 2 | V6 (F p 85% and Yb f 13%) | C1 (Tl s 58% and F p 35%) | 0.1092, 0.0000, 0.0006 | 0.1249 | 0.0000 | 0.0007 | allowed |
| 4.379 | 2 | V7 (F p 91%) | C1 (Tl s 58% and F p 35%) | 0.0000, 0.0297, 0.0000 | 0.0000 | 0.0341 | 0.0000 | weak |

The lowest transition, at Γ, goes from F p 86% and Yb f 13% to Tl s 61% and F p 28%. It is allowed, with f = 0.608 along x.

#### The spectrum

These are rows of VASP's imaginary part, every 0.1 eV and then every 0.5, on the 3×3×3 mesh, from just under the gap, before any shift.

```
  frequency dependent IMAGINARY DIELECTRIC FUNCTION (independent particle, no local field effects) density-density
     E(ev)      X         Y         Z
    3.400000    0.000030    0.000001    0.000000
    3.500000    0.004857    0.000475    0.000005
    3.600000    0.114292    0.026468    0.000114
    3.700000    0.405861    0.226470    0.001355
    3.800000    0.233384    0.321607    0.016885
    3.900000    0.058563    0.137964    0.068893
    4.000000    0.095535    0.081637    0.159575
    4.100000    0.461153    0.439476    0.213005
    4.200000    0.975763    0.973064    0.259223
    4.300000    0.903834    0.859447    0.592235
    4.400000    0.859450    0.729561    0.855888
    4.500000    0.949046    0.781487    0.760776
    4.600000    0.832713    0.894139    0.805090
    4.700000    0.735981    0.865882    0.915827
    4.800000    0.805989    0.820107    1.218533
    4.900000    0.833113    0.731351    1.320340
    5.000000    0.827729    0.744828    1.265024
    5.100000    0.927201    0.832194    1.279809
    5.200000    1.039141    0.940550    1.435806
    5.300000    1.137600    1.019583    1.497983
    5.400000    1.112674    1.053211    1.301574
    5.500000    1.046459    1.003936    1.342304
    5.600000    1.115960    1.164481    1.391631
    5.700000    1.066626    1.320970    1.376459
    5.800000    1.041334    1.420824    1.325412
    5.900000    0.994816    1.469559    1.208866
    6.000000    1.003504    1.674590    1.315185
    6.100000    0.994567    1.655883    1.365097
    6.200000    0.925331    1.401685    1.239482
    6.300000    0.933870    1.225041    1.307477
    6.400000    0.925881    1.089648    1.449252
    6.500000    0.943639    0.990451    1.471431
    6.600000    0.937080    0.954681    1.424756
    6.700000    0.946845    0.876261    1.344322
    6.800000    0.859133    0.827087    1.291086
    6.900000    0.809692    0.822031    1.193131
    7.000000    0.844956    0.935178    1.220046
    7.100000    0.801372    1.007816    1.180148
    7.200000    0.749153    1.165566    1.050100
    7.300000    0.705576    1.104029    1.133891
    7.400000    0.617245    0.927558    1.159539
    7.500000    0.606078    0.922366    1.114571
    7.600000    0.711807    1.125295    1.273497
    7.700000    0.916477    1.173193    1.288080
    7.800000    0.914282    0.956550    1.347861
    7.900000    0.847481    0.936905    1.353756
    8.000000    0.881728    0.814795    1.099299
    8.100000    0.824873    0.787349    1.087515
    8.200000    0.714528    1.006522    1.275621
    8.300000    0.512086    0.728648    1.399538
    8.400000    0.421994    0.614471    1.376833
    8.500000    0.304683    0.706934    1.007224
    8.600000    0.207807    0.410290    0.659047
    8.700000    0.159306    0.244170    0.489427
    8.800000    0.146393    0.239469    0.517185
    8.900000    0.073917    0.153245    0.323842
    9.000000    0.030730    0.066412    0.094710
    9.100000    0.023485    0.040441    0.028031
    9.200000    0.036289    0.039058    0.026197
    9.300000    0.034842    0.044941    0.055856
    9.400000    0.050854    0.068488    0.066158
    9.500000    0.129728    0.183734    0.080663
    9.600000    0.226838    0.348044    0.142580
    9.700000    0.331364    0.467466    0.349465
    9.800000    0.518716    0.623239    0.618602
    9.900000    0.891062    0.682008    0.879776
   10.000000    1.403803    0.758765    1.329900
   10.100000    1.889637    0.861321    1.811625
   10.200000    2.177503    0.945396    1.934449
   10.300000    2.309624    1.213050    1.989634
   10.400000    2.348158    1.591528    2.306444
   10.500000    2.529053    1.898419    2.658836
   10.600000    2.822457    2.308623    3.037723
   10.700000    2.933346    2.791606    3.302944
   10.800000    3.111534    2.865026    3.367839
   10.900000    3.141719    3.040973    3.664735
   11.000000    3.182024    3.171950    3.892727
   11.100000    3.176263    3.362699    3.873364
   11.200000    3.129891    3.625380    3.989381
   11.300000    3.358604    3.840297    4.051931
   11.400000    3.375972    3.861170    4.095075
   11.500000    3.262238    3.949889    4.095343
   11.600000    3.274371    3.969504    3.918970
   11.700000    3.399002    3.893401    3.918267
   11.800000    3.425825    3.789886    3.998741
   11.900000    3.493036    3.802524    4.010845
   12.000000    3.453874    3.652198    3.834200
   12.100000    3.417006    3.603856    3.847007
   12.200000    3.428830    3.736570    3.863845
   12.300000    3.393182    3.665678    3.821934
   12.400000    3.278826    3.558935    3.941598
   12.500000    3.096161    3.477463    4.117996
   12.600000    2.882171    3.512616    4.115734
   12.700000    2.740793    3.400069    4.125527
   12.800000    2.646663    3.345478    4.013785
   12.900000    2.555561    3.171599    3.837450
   13.000000    2.443475    2.948349    3.624375
   13.100000    2.383464    2.841498    3.392799
   13.200000    2.333501    2.832815    3.171920
   13.300000    2.240442    2.660429    2.943427
   13.400000    2.200280    2.492481    2.667371
   13.500000    2.125134    2.426031    2.486943
   13.600000    1.905686    2.375070    2.368450
   14.000000    1.686639    1.975327    1.821835
   14.500000    1.417999    1.491772    1.350250
   15.000000    1.010933    1.139822    1.064369
   15.500000    0.988412    0.950900    0.929044
   16.000000    0.793790    0.885288    0.778105
   16.500000    0.871525    0.949850    0.779202
   17.000000    0.798214    0.927737    0.803459
   17.500000    0.839227    0.899511    0.924400
   18.000000    1.092468    1.078730    1.111542
   18.500000    1.343512    1.204965    1.203221
   19.000000    1.296558    1.178669    1.163954
   19.500000    1.397143    1.083246    1.143803
   20.000000    1.285152    1.072806    0.999033
   20.500000    1.485651    1.210831    0.965566
   21.000000    1.292801    1.187709    0.905029
   21.500000    1.198354    1.107592    0.964530
   22.000000    1.109581    1.124660    1.040744
   22.500000    1.017624    1.179568    1.097547
   23.000000    1.097675    1.150985    1.080186
   23.500000    1.122495    1.229165    1.116428
```

Every transition under 30 eV was moved up by the 1.399 eV that brings the gap to HSE06's, with its dipole kept, and ε₁ was found again. That takes the mean static permittivity from 2.80 to 2.61, with principal values from 2.52 to 2.71.

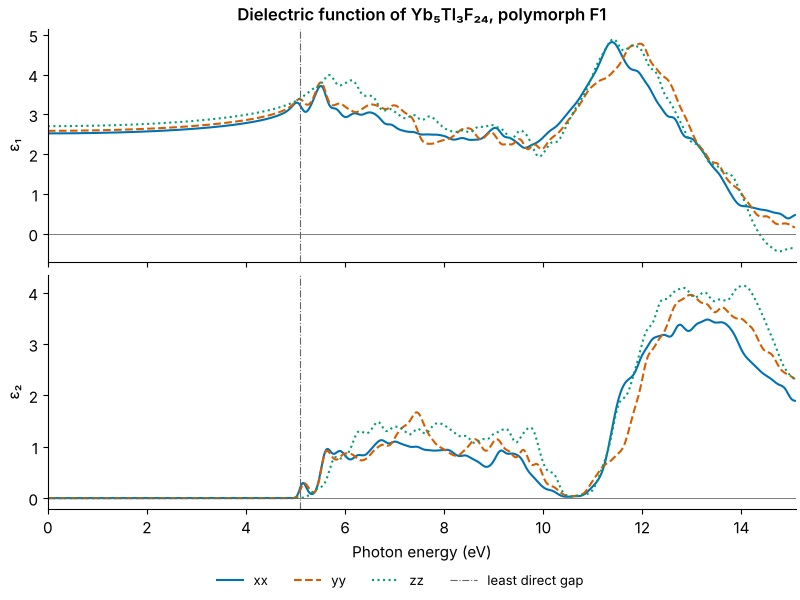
Ordering S6 (Cm). The real (top) and imaginary (bottom) diagonal parts of the dielectric tensor from independent transitions in r²SCAN+rVV10+U, moved up by 1.40 eV to HSE06's gap, smoothed by 0.05 eV.

The table gives the tensor that results, in the axes above, each value as a mean over 0.02 eV. The complex index is n + ik = √ε, the absorption coefficient is α = 4πk/λ, and the reflectance face on is |(√ε − 1)/(√ε + 1)|². In the table n, k and α are those of the mean of the tensor's diagonal, and R is the mean over its three principal polarisations.

| Energy (eV) | ε₁ xx | ε₁ yy | ε₁ zz | ε₁ xz | ε₂ xx | ε₂ yy | ε₂ zz | ε₂ xz | n | k | α (1/µm) | R (%) |
| --- | --- | --- | --- | --- | --- | --- | --- | --- | --- | --- | --- | --- |
| 0.0 | 2.52 | 2.59 | 2.70 | -0.01 | 0.00 | 0.00 | 0.00 | 0.00 | 1.614 | 0.000 | 0.00 | 5.5 |
| 0.5 | 2.53 | 2.59 | 2.71 | -0.01 | 0.00 | 0.00 | 0.00 | 0.00 | 1.615 | 0.000 | 0.00 | 5.5 |
| 1.0 | 2.54 | 2.60 | 2.72 | -0.01 | 0.00 | 0.00 | 0.00 | 0.00 | 1.618 | 0.000 | 0.00 | 5.6 |
| 1.5 | 2.55 | 2.62 | 2.74 | -0.01 | 0.00 | 0.00 | 0.00 | 0.00 | 1.623 | 0.000 | 0.00 | 5.6 |
| 2.0 | 2.57 | 2.64 | 2.76 | -0.01 | 0.00 | 0.00 | 0.00 | 0.00 | 1.630 | 0.000 | 0.00 | 5.7 |
| 2.5 | 2.60 | 2.67 | 2.80 | -0.01 | 0.00 | 0.00 | 0.00 | 0.00 | 1.640 | 0.000 | 0.00 | 5.9 |
| 3.0 | 2.64 | 2.72 | 2.84 | -0.02 | 0.00 | 0.00 | 0.00 | 0.00 | 1.654 | 0.000 | 0.00 | 6.1 |
| 3.5 | 2.70 | 2.77 | 2.91 | -0.02 | 0.00 | 0.00 | 0.00 | 0.00 | 1.672 | 0.000 | 0.00 | 6.3 |
| 4.0 | 2.78 | 2.86 | 2.99 | -0.02 | 0.00 | 0.00 | 0.00 | 0.00 | 1.696 | 0.000 | 0.00 | 6.7 |
| 4.1 | 2.80 | 2.88 | 3.01 | -0.02 | 0.00 | 0.00 | 0.00 | 0.00 | 1.703 | 0.000 | 0.00 | 6.8 |
| 4.2 | 2.83 | 2.90 | 3.04 | -0.02 | 0.00 | 0.00 | 0.00 | 0.00 | 1.709 | 0.000 | 0.00 | 6.9 |
| 4.3 | 2.85 | 2.93 | 3.06 | -0.02 | 0.00 | 0.00 | 0.00 | 0.00 | 1.717 | 0.000 | 0.00 | 7.0 |
| 4.4 | 2.88 | 2.96 | 3.09 | -0.02 | 0.00 | 0.00 | 0.00 | 0.00 | 1.725 | 0.000 | 0.00 | 7.1 |
| 4.5 | 2.91 | 2.99 | 3.12 | -0.02 | 0.00 | 0.00 | 0.00 | 0.00 | 1.734 | 0.000 | 0.00 | 7.2 |
| 4.6 | 2.95 | 3.03 | 3.15 | -0.02 | 0.00 | 0.00 | 0.00 | 0.00 | 1.744 | 0.000 | 0.00 | 7.4 |
| 4.7 | 3.00 | 3.07 | 3.19 | -0.02 | 0.00 | 0.00 | 0.00 | 0.00 | 1.756 | 0.000 | 0.00 | 7.5 |
| 4.8 | 3.06 | 3.12 | 3.23 | -0.03 | 0.00 | 0.00 | 0.00 | 0.00 | 1.771 | 0.000 | 0.00 | 7.7 |
| 4.9 | 3.15 | 3.20 | 3.27 | -0.03 | 0.00 | 0.00 | 0.00 | 0.00 | 1.791 | 0.000 | 0.00 | 8.0 |
| 5.0 | 3.32 | 3.32 | 3.33 | -0.03 | 0.00 | 0.00 | 0.00 | 0.00 | 1.823 | 0.000 | 0.00 | 8.5 |
| 5.1 | 3.24 | 3.43 | 3.40 | -0.03 | 0.40 | 0.23 | 0.00 | -0.01 | 1.833 | 0.057 | 2.95 | 8.7 |
| 5.2 | 3.01 | 3.23 | 3.50 | -0.02 | 0.25 | 0.32 | 0.02 | -0.01 | 1.803 | 0.054 | 2.86 | 8.2 |
| 5.3 | 3.20 | 3.26 | 3.60 | -0.01 | 0.06 | 0.14 | 0.07 | 0.00 | 1.831 | 0.025 | 1.32 | 8.6 |
| 5.4 | 3.49 | 3.54 | 3.69 | -0.03 | 0.10 | 0.08 | 0.16 | 0.02 | 1.890 | 0.030 | 1.62 | 9.5 |
| 5.5 | 3.79 | 3.89 | 3.73 | -0.06 | 0.46 | 0.44 | 0.21 | 0.00 | 1.953 | 0.095 | 5.29 | 10.5 |
| 5.6 | 3.54 | 3.59 | 3.92 | -0.04 | 0.99 | 0.98 | 0.27 | -0.02 | 1.929 | 0.195 | 11.05 | 10.6 |
| 5.7 | 3.14 | 3.22 | 4.03 | -0.05 | 0.91 | 0.86 | 0.61 | -0.01 | 1.873 | 0.211 | 12.21 | 9.8 |
| 5.8 | 3.17 | 3.23 | 3.81 | -0.03 | 0.85 | 0.73 | 0.84 | -0.04 | 1.858 | 0.217 | 12.74 | 9.5 |
| 5.9 | 3.04 | 3.30 | 3.71 | 0.00 | 0.95 | 0.79 | 0.75 | 0.00 | 1.843 | 0.225 | 13.47 | 9.4 |
| 6.0 | 2.91 | 3.18 | 3.79 | -0.07 | 0.83 | 0.89 | 0.81 | 0.01 | 1.829 | 0.230 | 13.99 | 9.2 |
| 6.1 | 2.98 | 3.13 | 3.86 | -0.07 | 0.73 | 0.86 | 0.91 | -0.08 | 1.837 | 0.227 | 14.05 | 9.3 |
| 6.2 | 3.05 | 3.04 | 3.84 | 0.03 | 0.81 | 0.82 | 1.22 | -0.09 | 1.837 | 0.259 | 16.25 | 9.4 |
| 6.3 | 2.98 | 3.10 | 3.56 | 0.09 | 0.85 | 0.72 | 1.33 | 0.00 | 1.813 | 0.267 | 17.03 | 9.2 |
| 6.4 | 3.02 | 3.18 | 3.45 | 0.00 | 0.82 | 0.74 | 1.25 | 0.14 | 1.812 | 0.259 | 16.80 | 9.1 |
| 6.5 | 3.07 | 3.26 | 3.48 | -0.17 | 0.93 | 0.83 | 1.29 | 0.06 | 1.830 | 0.278 | 18.28 | 9.5 |
| 6.6 | 3.02 | 3.24 | 3.42 | -0.15 | 1.04 | 0.95 | 1.45 | -0.11 | 1.823 | 0.314 | 20.98 | 9.6 |
| 6.7 | 2.91 | 3.20 | 3.15 | 0.00 | 1.14 | 1.02 | 1.50 | -0.17 | 1.789 | 0.341 | 23.15 | 9.4 |
| 6.8 | 2.75 | 3.12 | 3.07 | 0.11 | 1.11 | 1.05 | 1.29 | -0.05 | 1.757 | 0.327 | 22.56 | 8.8 |
| 6.9 | 2.76 | 3.18 | 3.16 | 0.06 | 1.05 | 1.00 | 1.33 | 0.08 | 1.770 | 0.317 | 22.20 | 8.9 |
| 7.0 | 2.70 | 3.25 | 3.07 | -0.06 | 1.12 | 1.17 | 1.40 | 0.09 | 1.768 | 0.348 | 24.72 | 9.1 |
| 7.1 | 2.61 | 3.17 | 2.98 | -0.05 | 1.07 | 1.33 | 1.38 | 0.00 | 1.746 | 0.360 | 25.92 | 8.9 |
| 7.2 | 2.58 | 3.04 | 2.89 | -0.04 | 1.04 | 1.41 | 1.32 | 0.10 | 1.723 | 0.364 | 26.59 | 8.7 |
| 7.3 | 2.56 | 2.99 | 2.94 | -0.20 | 1.00 | 1.47 | 1.21 | 0.07 | 1.720 | 0.357 | 26.41 | 8.6 |
| 7.4 | 2.56 | 2.83 | 3.01 | -0.20 | 1.00 | 1.67 | 1.32 | -0.07 | 1.718 | 0.387 | 29.04 | 8.8 |
| 7.5 | 2.49 | 2.45 | 2.87 | -0.14 | 0.99 | 1.66 | 1.36 | -0.11 | 1.663 | 0.402 | 30.59 | 8.4 |
| 7.6 | 2.50 | 2.27 | 2.87 | -0.11 | 0.93 | 1.40 | 1.24 | -0.13 | 1.636 | 0.364 | 28.04 | 7.7 |
| 7.7 | 2.49 | 2.26 | 2.98 | -0.08 | 0.94 | 1.22 | 1.31 | -0.17 | 1.644 | 0.352 | 27.45 | 7.6 |
| 7.8 | 2.49 | 2.27 | 2.89 | 0.00 | 0.92 | 1.09 | 1.45 | -0.15 | 1.635 | 0.352 | 27.86 | 7.5 |
| 7.9 | 2.48 | 2.33 | 2.76 | 0.00 | 0.93 | 0.99 | 1.46 | -0.10 | 1.627 | 0.348 | 27.83 | 7.3 |
| 8.0 | 2.46 | 2.35 | 2.66 | 0.00 | 0.94 | 0.95 | 1.43 | -0.07 | 1.615 | 0.342 | 27.77 | 7.1 |
| 8.1 | 2.40 | 2.39 | 2.59 | -0.06 | 0.95 | 0.88 | 1.35 | -0.08 | 1.603 | 0.330 | 27.12 | 6.9 |
| 8.2 | 2.36 | 2.46 | 2.56 | -0.02 | 0.86 | 0.83 | 1.29 | -0.16 | 1.599 | 0.311 | 25.82 | 6.7 |
| 8.3 | 2.39 | 2.58 | 2.57 | 0.05 | 0.81 | 0.82 | 1.20 | -0.12 | 1.613 | 0.292 | 24.59 | 6.7 |
| 8.4 | 2.41 | 2.65 | 2.61 | 0.03 | 0.84 | 0.93 | 1.22 | -0.06 | 1.629 | 0.306 | 26.04 | 7.0 |
| 8.5 | 2.35 | 2.66 | 2.53 | -0.01 | 0.81 | 1.01 | 1.18 | -0.08 | 1.615 | 0.309 | 26.63 | 6.9 |
| 8.6 | 2.37 | 2.58 | 2.61 | -0.01 | 0.75 | 1.17 | 1.05 | -0.12 | 1.616 | 0.306 | 26.70 | 6.8 |
| 8.7 | 2.36 | 2.37 | 2.72 | 0.06 | 0.70 | 1.10 | 1.13 | -0.11 | 1.605 | 0.304 | 26.82 | 6.7 |
| 8.8 | 2.42 | 2.39 | 2.66 | 0.03 | 0.61 | 0.92 | 1.16 | -0.06 | 1.603 | 0.280 | 24.98 | 6.5 |
| 8.9 | 2.56 | 2.56 | 2.74 | 0.04 | 0.61 | 0.94 | 1.14 | -0.14 | 1.641 | 0.272 | 24.52 | 6.9 |
| 9.0 | 2.67 | 2.53 | 2.72 | 0.13 | 0.71 | 1.12 | 1.27 | -0.09 | 1.654 | 0.313 | 28.55 | 7.4 |
| 9.1 | 2.64 | 2.32 | 2.67 | 0.10 | 0.92 | 1.17 | 1.28 | 0.00 | 1.631 | 0.345 | 31.81 | 7.4 |
| 9.2 | 2.42 | 2.23 | 2.60 | 0.07 | 0.91 | 0.96 | 1.35 | 0.00 | 1.591 | 0.338 | 31.48 | 6.8 |
| 9.3 | 2.43 | 2.26 | 2.43 | 0.07 | 0.85 | 0.94 | 1.35 | 0.05 | 1.576 | 0.332 | 31.27 | 6.6 |
| 9.4 | 2.36 | 2.24 | 2.38 | -0.03 | 0.88 | 0.80 | 1.09 | 0.12 | 1.554 | 0.297 | 28.32 | 6.0 |
| 9.5 | 2.27 | 2.42 | 2.61 | -0.22 | 0.83 | 0.80 | 1.09 | 0.02 | 1.585 | 0.287 | 27.59 | 6.3 |
| 9.6 | 2.14 | 2.28 | 2.57 | -0.16 | 0.71 | 1.01 | 1.28 | -0.20 | 1.560 | 0.320 | 31.18 | 6.3 |
| 9.7 | 2.19 | 2.07 | 2.44 | -0.05 | 0.51 | 0.73 | 1.38 | -0.23 | 1.521 | 0.286 | 28.15 | 5.6 |
| 9.8 | 2.25 | 2.28 | 2.13 | 0.04 | 0.42 | 0.62 | 1.36 | -0.27 | 1.513 | 0.264 | 26.27 | 5.6 |
| 9.9 | 2.31 | 2.17 | 1.90 | 0.17 | 0.30 | 0.70 | 1.02 | -0.24 | 1.476 | 0.228 | 22.89 | 4.9 |
| 10.0 | 2.42 | 2.11 | 2.01 | 0.24 | 0.21 | 0.40 | 0.66 | -0.13 | 1.484 | 0.142 | 14.44 | 4.3 |
| 10.1 | 2.56 | 2.33 | 2.22 | 0.22 | 0.16 | 0.25 | 0.50 | -0.01 | 1.542 | 0.098 | 10.01 | 4.7 |
| 10.2 | 2.64 | 2.44 | 2.33 | 0.13 | 0.15 | 0.24 | 0.52 | 0.04 | 1.574 | 0.095 | 9.85 | 5.1 |
| 10.3 | 2.74 | 2.52 | 2.30 | 0.09 | 0.07 | 0.15 | 0.31 | 0.01 | 1.588 | 0.056 | 5.86 | 5.2 |
| 10.4 | 2.89 | 2.68 | 2.54 | 0.09 | 0.03 | 0.07 | 0.09 | 0.01 | 1.644 | 0.020 | 2.07 | 5.9 |
| 10.5 | 3.04 | 2.85 | 2.80 | 0.07 | 0.02 | 0.04 | 0.03 | 0.00 | 1.702 | 0.009 | 0.98 | 6.8 |
| 10.6 | 3.19 | 3.01 | 3.04 | 0.07 | 0.04 | 0.04 | 0.03 | -0.01 | 1.756 | 0.010 | 1.04 | 7.5 |
| 10.7 | 3.34 | 3.18 | 3.25 | 0.07 | 0.03 | 0.05 | 0.06 | -0.02 | 1.804 | 0.013 | 1.36 | 8.2 |
| 10.8 | 3.54 | 3.38 | 3.45 | 0.10 | 0.05 | 0.07 | 0.07 | -0.03 | 1.859 | 0.017 | 1.85 | 9.0 |
| 10.9 | 3.76 | 3.60 | 3.68 | 0.12 | 0.13 | 0.18 | 0.08 | 0.00 | 1.918 | 0.034 | 3.76 | 9.9 |
| 11.0 | 3.95 | 3.72 | 4.00 | 0.12 | 0.23 | 0.35 | 0.14 | 0.04 | 1.973 | 0.061 | 6.78 | 10.8 |
| 11.1 | 4.18 | 3.82 | 4.31 | 0.08 | 0.34 | 0.47 | 0.36 | 0.08 | 2.029 | 0.096 | 10.76 | 11.6 |
| 11.2 | 4.48 | 3.88 | 4.52 | 0.02 | 0.52 | 0.63 | 0.62 | 0.07 | 2.077 | 0.142 | 16.16 | 12.4 |
| 11.3 | 4.76 | 3.93 | 4.74 | 0.04 | 0.90 | 0.68 | 0.88 | -0.02 | 2.125 | 0.193 | 22.14 | 13.3 |
| 11.4 | 4.85 | 4.07 | 4.93 | 0.16 | 1.41 | 0.76 | 1.32 | 0.04 | 2.165 | 0.269 | 31.05 | 14.1 |
| 11.5 | 4.70 | 4.18 | 4.81 | 0.09 | 1.89 | 0.86 | 1.81 | 0.22 | 2.165 | 0.351 | 40.88 | 14.6 |
| 11.6 | 4.44 | 4.38 | 4.58 | -0.10 | 2.17 | 0.94 | 1.94 | 0.20 | 2.150 | 0.392 | 46.07 | 14.8 |
| 11.7 | 4.21 | 4.65 | 4.66 | -0.17 | 2.31 | 1.21 | 2.00 | 0.10 | 2.165 | 0.425 | 50.44 | 15.2 |
| 11.8 | 4.11 | 4.74 | 4.75 | -0.23 | 2.36 | 1.60 | 2.33 | 0.02 | 2.183 | 0.480 | 57.41 | 15.8 |
| 11.9 | 4.11 | 4.75 | 4.71 | -0.26 | 2.55 | 1.91 | 2.65 | -0.16 | 2.194 | 0.540 | 65.09 | 16.4 |
| 12.0 | 3.93 | 4.81 | 4.61 | -0.07 | 2.82 | 2.32 | 3.04 | -0.32 | 2.198 | 0.620 | 75.37 | 17.2 |
| 12.1 | 3.76 | 4.53 | 4.28 | 0.12 | 2.93 | 2.79 | 3.32 | -0.24 | 2.162 | 0.696 | 85.41 | 17.5 |
| 12.2 | 3.53 | 4.24 | 4.12 | 0.15 | 3.12 | 2.87 | 3.36 | -0.12 | 2.122 | 0.734 | 90.77 | 17.5 |
| 12.3 | 3.30 | 4.14 | 4.05 | 0.12 | 3.14 | 3.06 | 3.68 | -0.09 | 2.107 | 0.781 | 97.37 | 17.9 |
| 12.4 | 3.14 | 3.96 | 3.63 | 0.16 | 3.18 | 3.16 | 3.90 | -0.08 | 2.064 | 0.827 | 103.97 | 18.1 |
| 12.5 | 2.94 | 3.91 | 3.41 | 0.16 | 3.17 | 3.36 | 3.86 | -0.02 | 2.035 | 0.851 | 107.78 | 18.1 |
| 12.6 | 2.95 | 3.71 | 3.23 | 0.15 | 3.13 | 3.64 | 3.99 | 0.01 | 2.021 | 0.888 | 113.38 | 18.5 |
| 12.7 | 2.83 | 3.37 | 2.98 | 0.12 | 3.37 | 3.83 | 4.05 | 0.07 | 1.987 | 0.944 | 121.50 | 19.0 |
| 12.8 | 2.51 | 3.10 | 2.74 | 0.03 | 3.38 | 3.86 | 4.10 | 0.04 | 1.933 | 0.977 | 126.75 | 19.1 |
| 12.9 | 2.40 | 2.85 | 2.45 | 0.05 | 3.24 | 3.94 | 4.08 | -0.04 | 1.887 | 0.995 | 130.13 | 19.0 |
| 13.0 | 2.41 | 2.55 | 2.28 | 0.13 | 3.28 | 3.97 | 3.92 | -0.06 | 1.851 | 1.006 | 132.49 | 19.0 |
| 13.1 | 2.26 | 2.28 | 2.26 | 0.20 | 3.41 | 3.89 | 3.91 | 0.02 | 1.822 | 1.025 | 136.11 | 19.1 |
| 13.2 | 2.10 | 2.14 | 2.13 | 0.16 | 3.43 | 3.79 | 4.00 | 0.10 | 1.793 | 1.042 | 139.44 | 19.3 |
| 13.3 | 1.92 | 1.97 | 1.87 | 0.10 | 3.49 | 3.81 | 4.02 | 0.13 | 1.754 | 1.075 | 144.96 | 19.7 |
| 13.4 | 1.70 | 1.78 | 1.73 | 0.08 | 3.44 | 3.65 | 3.83 | 0.13 | 1.699 | 1.072 | 145.60 | 19.4 |
| 13.5 | 1.59 | 1.80 | 1.74 | 0.04 | 3.41 | 3.61 | 3.85 | 0.15 | 1.691 | 1.071 | 146.60 | 19.4 |
| 13.6 | 1.41 | 1.63 | 1.58 | -0.01 | 3.43 | 3.75 | 3.88 | 0.14 | 1.664 | 1.108 | 152.69 | 20.0 |
| 13.7 | 1.18 | 1.38 | 1.52 | -0.06 | 3.39 | 3.66 | 3.82 | 0.12 | 1.616 | 1.120 | 155.59 | 20.2 |
| 13.8 | 0.97 | 1.25 | 1.49 | -0.09 | 3.28 | 3.56 | 3.93 | 0.06 | 1.587 | 1.131 | 158.25 | 20.4 |
| 13.9 | 0.78 | 1.17 | 1.28 | -0.09 | 3.11 | 3.48 | 4.11 | 0.00 | 1.549 | 1.151 | 162.14 | 20.8 |
| 14.0 | 0.69 | 1.02 | 0.99 | -0.03 | 2.88 | 3.52 | 4.13 | -0.07 | 1.504 | 1.166 | 165.49 | 21.1 |
| 14.1 | 0.70 | 0.83 | 0.70 | 0.06 | 2.74 | 3.40 | 4.14 | -0.02 | 1.457 | 1.176 | 168.05 | 21.3 |
| 14.2 | 0.66 | 0.68 | 0.37 | 0.05 | 2.64 | 3.34 | 4.01 | 0.06 | 1.406 | 1.186 | 170.63 | 21.6 |
| 14.3 | 0.63 | 0.48 | 0.12 | -0.02 | 2.55 | 3.17 | 3.83 | 0.06 | 1.345 | 1.183 | 171.45 | 21.8 |
| 14.4 | 0.61 | 0.42 | -0.07 | -0.04 | 2.45 | 2.95 | 3.62 | 0.02 | 1.292 | 1.163 | 169.80 | 21.6 |
| 14.5 | 0.59 | 0.46 | -0.24 | -0.04 | 2.38 | 2.84 | 3.39 | 0.00 | 1.256 | 1.143 | 167.98 | 21.3 |
| 14.6 | 0.55 | 0.37 | -0.33 | -0.05 | 2.32 | 2.83 | 3.16 | -0.04 | 1.220 | 1.137 | 168.21 | 21.5 |
| 14.7 | 0.52 | 0.23 | -0.44 | -0.01 | 2.24 | 2.66 | 2.94 | -0.07 | 1.165 | 1.120 | 166.85 | 21.6 |
| 14.8 | 0.51 | 0.25 | -0.45 | 0.03 | 2.19 | 2.49 | 2.66 | -0.07 | 1.130 | 1.083 | 162.49 | 21.0 |
| 14.9 | 0.38 | 0.27 | -0.39 | 0.07 | 2.13 | 2.42 | 2.49 | -0.06 | 1.103 | 1.063 | 160.53 | 20.7 |
| 15.0 | 0.40 | 0.21 | -0.35 | 0.09 | 1.91 | 2.38 | 2.37 | -0.03 | 1.075 | 1.033 | 157.08 | 20.1 |
| 15.5 | 0.43 | 0.16 | -0.26 | 0.02 | 1.58 | 1.95 | 1.74 | 0.09 | 0.967 | 0.908 | 142.61 | 17.9 |
| 16.0 | 0.42 | 0.14 | 0.01 | 0.03 | 1.33 | 1.39 | 1.30 | 0.04 | 0.879 | 0.763 | 123.70 | 14.8 |
| 16.5 | 0.65 | 0.35 | 0.23 | -0.01 | 0.99 | 0.99 | 1.04 | 0.08 | 0.867 | 0.582 | 97.33 | 9.6 |
| 17.0 | 0.75 | 0.64 | 0.46 | -0.05 | 0.99 | 0.91 | 0.94 | 0.05 | 0.935 | 0.505 | 87.07 | 6.7 |
| 17.5 | 0.97 | 0.85 | 0.68 | -0.01 | 0.76 | 0.86 | 0.77 | -0.03 | 0.997 | 0.400 | 70.94 | 4.0 |
| 18.0 | 1.07 | 0.96 | 0.87 | 0.00 | 0.89 | 0.97 | 0.79 | 0.02 | 1.065 | 0.414 | 75.56 | 4.0 |
| 18.5 | 1.25 | 1.04 | 1.06 | -0.03 | 0.82 | 0.92 | 0.88 | 0.02 | 1.127 | 0.388 | 72.70 | 3.6 |
| 19.0 | 1.46 | 1.19 | 1.10 | -0.01 | 0.91 | 0.92 | 0.97 | -0.01 | 1.185 | 0.395 | 75.98 | 3.9 |
| 19.5 | 1.44 | 1.20 | 1.05 | 0.02 | 1.09 | 1.10 | 1.08 | -0.01 | 1.198 | 0.455 | 89.96 | 5.0 |
| 20.0 | 1.36 | 1.10 | 1.00 | -0.03 | 1.35 | 1.19 | 1.23 | 0.08 | 1.196 | 0.525 | 106.39 | 6.2 |
| 20.5 | 1.18 | 0.92 | 0.87 | 0.00 | 1.28 | 1.12 | 1.12 | 0.00 | 1.124 | 0.523 | 108.67 | 6.1 |
| 21.0 | 1.04 | 1.00 | 0.77 | 0.03 | 1.36 | 1.11 | 1.16 | 0.05 | 1.111 | 0.544 | 115.77 | 6.6 |
| 21.5 | 1.11 | 1.06 | 0.82 | 0.00 | 1.32 | 1.07 | 1.05 | 0.06 | 1.122 | 0.510 | 111.19 | 5.8 |
| 22.0 | 0.91 | 1.00 | 0.80 | -0.05 | 1.47 | 1.28 | 0.95 | 0.02 | 1.103 | 0.560 | 124.81 | 6.9 |
| 22.5 | 0.69 | 0.87 | 0.85 | -0.04 | 1.18 | 1.18 | 0.89 | -0.01 | 1.039 | 0.522 | 119.04 | 6.2 |
| 23.0 | 0.74 | 0.86 | 0.89 | -0.02 | 1.22 | 1.08 | 0.97 | -0.01 | 1.049 | 0.519 | 120.96 | 6.1 |
| 23.5 | 0.78 | 0.91 | 0.92 | -0.01 | 1.13 | 1.16 | 1.03 | 0.00 | 1.068 | 0.518 | 123.45 | 6.0 |
| 24.0 | 0.81 | 0.84 | 0.84 | 0.00 | 1.03 | 1.21 | 1.11 | 0.02 | 1.054 | 0.529 | 128.78 | 6.3 |
| 24.5 | 0.83 | 0.81 | 0.77 | -0.03 | 1.13 | 1.21 | 1.07 | 0.01 | 1.048 | 0.543 | 134.73 | 6.6 |
| 25.0 | 0.74 | 0.58 | 0.68 | 0.01 | 1.10 | 1.18 | 1.11 | -0.05 | 0.996 | 0.568 | 144.01 | 7.5 |

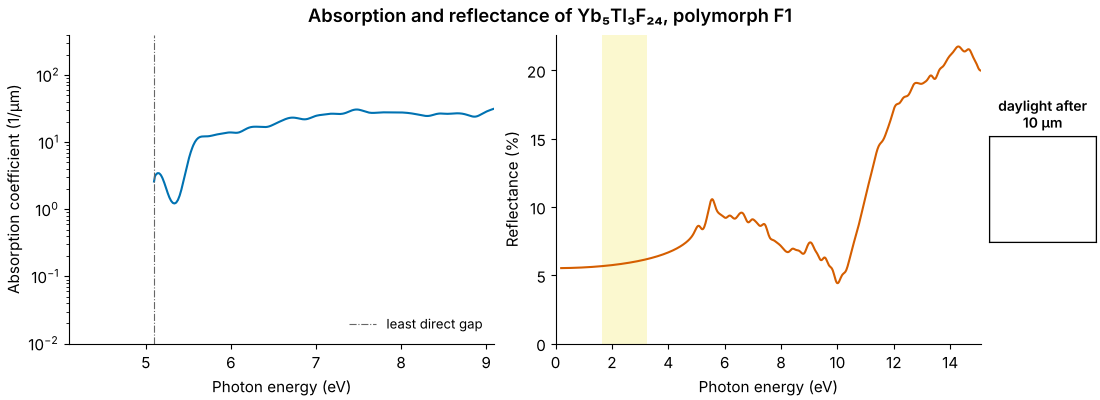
Ordering S6 (Cm). The absorption coefficient of the mean permittivity (left), and the reflectance face on as a mean over polarisations, smoothed by 0.05 eV (middle), moved up by 1.40 eV to HSE06's gap. Yellow marks the visible range. The square is the colour of daylight after 10 µm of the crystal, with no loss to reflection.

Daylight that has passed 10 µm of the crystal has the CIELAB coordinates L* 100, a* 0, b* 0, which is colourless. With no shift it has L* 100, a* 0, b* 0, which is colourless. Daylight and the eye are the CIE's standards, D65 and the observer of 1931.

These are the most prominent peaks of the mean ε₂ between bands below 15 eV, after smoothing by 0.1 eV. The shares are those of the transitions within 0.25 eV of each, by the shells on which they start and end.

| Energy (eV) | ε₂ | Largest shares |
| --- | --- | --- |
| 7.44 | 1.30 | F p → Tl s 34%, F p → F p 20% and Yb f → Tl s 15% |
| 12.84 | 3.76 | F p → Yb d 54%, Yb f → Yb d 17% and F p → F p 9% |

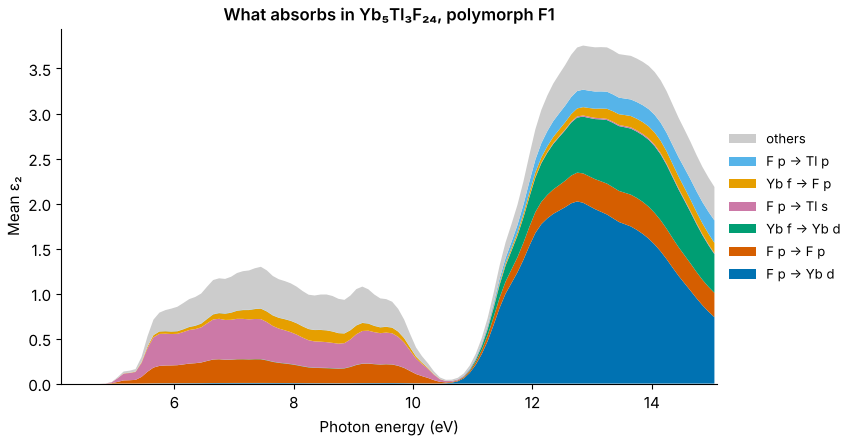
Ordering S6 (Cm). The mean ε₂, moved up by 1.40 eV to HSE06's gap, smoothed by 0.1 eV and split by the shells on which its transitions start and end. The shares are those at the coarser mesh's points, by the states' weights in the atoms' spheres.

#### Energy loss and films

A fast electron loses energy in proportion to −Im(1/ε), which peaks at a plasmon, where ε₁ passes through zero. A peak at which ε₁ stays far from zero comes from transitions between bands, and the main plasmon can lie above the range shown. Local fields, which are left out, move such peaks, and transitions above 30 eV count here only by their static part.

A free-standing film of thickness d passes the share |(1 − r²) e^(iδ) / (1 − r² e^(2iδ))|² of the light, with r = (√ε − 1)/(√ε + 1) and δ = 2π √ε d/λ. The table gives it in %, for the mean permittivity.

| Wavelength (nm) | 50 nm | 200 nm | 1000 nm |
| --- | --- | --- | --- |
| 193 | 39.2 | 2.9 | 0.0 |
| 248 | 81.8 | 98.6 | 79.1 |
| 355 | 77.8 | 96.4 | 78.9 |
| 405 | 79.7 | 81.3 | 93.0 |
| 486 | 83.1 | 82.5 | 88.6 |
| 589 | 86.8 | 97.2 | 79.7 |
| 656 | 88.7 | 100.0 | 99.7 |
| 1064 | 95.0 | 81.8 | 99.5 |
| 1550 | 97.5 | 81.1 | 98.3 |
| 2500 | 99.0 | 88.5 | 86.5 |

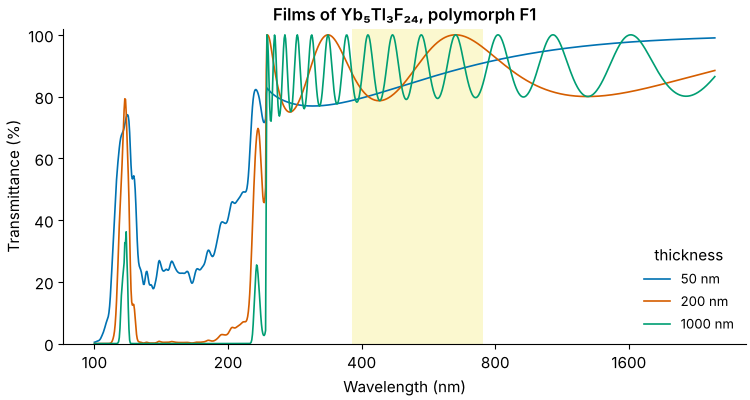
Ordering S6 (Cm). The transmittance of free-standing films of fine grains, with their interference fringes, moved up by 1.40 eV to HSE06's gap. Yellow marks the visible range.

#### Refractive index

Under the gap the principal indices are the roots of the tensor's eigenvalues, and the birefringence is the greatest less the least. The lattice's part, which lowers the index in the infrared, is left out.

| Wavelength (nm) | Least | Middle | Greatest | Mean | Birefringence |
| --- | --- | --- | --- | --- | --- |
| 355 | 1.643 | 1.666 | 1.705 | 1.671 | 0.062 |
| 405 | 1.628 | 1.650 | 1.688 | 1.655 | 0.061 |
| 486 | 1.614 | 1.636 | 1.674 | 1.641 | 0.059 |
| 589 | 1.605 | 1.627 | 1.664 | 1.632 | 0.059 |
| 656 | 1.602 | 1.623 | 1.660 | 1.628 | 0.058 |
| 1064 | 1.593 | 1.614 | 1.650 | 1.619 | 0.057 |
| 1550 | 1.591 | 1.611 | 1.647 | 1.616 | 0.057 |
| 2500 | 1.589 | 1.610 | 1.646 | 1.615 | 0.057 |
| 5000 | 1.589 | 1.609 | 1.645 | 1.614 | 0.057 |

The Abbe number is (n₅₈₉ − 1)/(n₄₈₆ − n₆₅₆) = 0.6319/0.01299 = 49. Infrared phonons and excitons, which are missing, would both lower it.

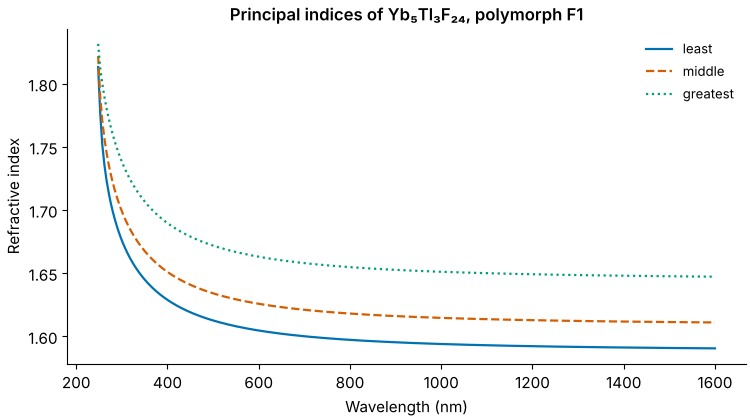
Ordering S6 (Cm). The three principal refractive indices where the crystal doesn't absorb by direct transitions, moved up by 1.40 eV to HSE06's gap. The lattice's part is left out.

Up to 3.82 eV the mean permittivity fits Sellmeier's form n² = 1.9477 + 0.6581 λ²/(λ² − 0.02794), with λ in µm, and misses by 1.9e-04 as a root mean square. From it come the group index, n − λ dn/dλ, and the dispersion of the group velocity, λ³/(2πc²) d²n/dλ². The lattice's part, which turns the dispersion negative in the infrared, is left out.

| Wavelength (nm) | Index | Group index | Dispersion (fs²/mm) |
| --- | --- | --- | --- |
| 355 | 1.671 | 1.815 | 367 |
| 405 | 1.656 | 1.754 | 265 |
| 486 | 1.641 | 1.702 | 184 |
| 589 | 1.632 | 1.670 | 133 |
| 656 | 1.628 | 1.658 | 114 |
| 1064 | 1.619 | 1.630 | 61 |
| 1550 | 1.617 | 1.622 | 40 |
| 2500 | 1.615 | 1.617 | 25 |

#### Error bars

Each value was found again from the coarser mesh's spectrum, and with the gap raised by its own error bar. Its error bar is the root of the sum of the two changes' squares. That covers the sampling of the Brillouin zone alone. The last column has each value with r²SCAN+rVV10+U's own gap, and so shows how much it hangs on the functional. Neither covers excitons, local fields or the lattice's motion.

|  | Finer mesh | Coarser mesh | Gap raised by its error bar | ± | With no shift |
| --- | --- | --- | --- | --- | --- |
| Mean electronic permittivity after the shift | 2.606 | 2.612 | 2.594 | 0.014 | 2.804 |
| Least principal permittivity | 2.523 | 2.530 | 2.512 | 0.013 | 2.710 |
| Greatest principal permittivity | 2.706 | 2.713 | 2.692 | 0.015 | 2.917 |
| Mean index at 589 nm | 1.6319 | 1.6344 | 1.6275 | 0.0051 | 1.7069 |
| Birefringence at 589 nm without local fields | 0.0585 | 0.0584 | 0.0580 | 0.0005 | 0.0658 |
| Abbe number | 48.7 | 47.3 | 50.3 | 2.1 | 27.1 |
| Energy at which absorption first reaches 1 per µm (eV) | 5.098 | 5.098 | 5.206 | 0.108 | 3.699 |
| Absorption 0.5 eV above the least direct gap (1/µm) | 10.95 | 3.64 | 11.16 | 7.31 | 8.13 |
| Absorption 1 eV above the least direct gap (1/µm) | 14.03 | 17.69 | 14.28 | 3.67 | 10.68 |
| Reflectance at 589 nm (%) | 5.77 | 5.80 | 5.71 | 0.07 | 6.82 |

The error bar of HSE06's gaps is the 0.1037 eV between its two meshes, and covers the mesh alone.

### Ordering F1-3 (P1)

#### Set-up

The cell has 32 atoms, and these vectors in Å, which fix the axes x, y and z and all fractional coordinates: a₁ = (7.5960, 0.0000, 0.0000); a₂ = (-2.1539, 7.2846, 0.0000); a₃ = (-2.7226, -3.6342, 6.8091). The ground state is that of r²SCAN+rVV10 in VASP, at 600 eV on a 3×3×3 mesh, with 333 valence electrons. A Hubbard U − J of 4.5 eV on the f shell of Yb is added, as calculated in VASP for this composition, chosen within the range tried to match HSE06's moment, and the structure is kept as it was relaxed, without a U and with the relaxation's own spins. The spins are collinear, with opposed sublattices, as in the relaxation, which need not be the lowest order.

```
       N       E                     dE             d eps       ncg     rms          rms(c)
DAV:   1    -0.506533253785E+03   -0.50653E+03   -0.57463E-04 15069   0.209E-01    0.246E-01
DAV:   2    -0.506533258253E+03   -0.44687E-05   -0.33984E-05 10158   0.856E-02    0.229E-01
DAV:   3    -0.506533266833E+03   -0.85798E-05   -0.86747E-06  9753   0.203E-01    0.166E-01
DAV:   4    -0.506533285842E+03   -0.19009E-04   -0.13574E-05  9717   0.412E-01    0.832E-02
DAV:   5    -0.506533289806E+03   -0.39642E-05   -0.88411E-06  9591   0.119E-01
   1 F= -.50653329E+03 E0= -.50653329E+03  d E =-.477228E-27  mag=     1.0000
```

Its density was then held while many empty bands were found on other meshes. ε₂ is the sum of the squared dipoles of all the vertical transitions at each energy, broadened by Gaussians of 0.1 eV, since tetrahedra need too much memory in so large a cell. This treats electrons and holes as independent, so it has no excitons, no local fields and no transitions that need a phonon. These are the optical run's main settings.

```
ENCUT = 600
NBANDS = 285
ISMEAR = 0
SIGMA = 0.1
ISPIN = 2
LDAU = True
LDAUL = -1 3 -1
LDAUU = 0.0 4.5 0.0
METAGGA = R2SCAN
LUSE_VDW = True
BPARAM = 11.95
CPARAM = 0.0093
ICHARG = 11
LOPTICS = True
OMEGAMAX = 120
NEDOS = 12001
CSHIFT = 1e-06
```

#### Convergence

On the 2×2×2 mesh VASP's real part begins with the static tensor:

```
  frequency dependent      REAL DIELECTRIC FUNCTION (independent particle, no local field effects) density-density
     E(ev)        X           Y           Z
    0.000000    2.801879    2.778865    2.748022
```

On the 3×3×3 mesh VASP's real part begins with the static tensor:

```
  frequency dependent      REAL DIELECTRIC FUNCTION (independent particle, no local field effects) density-density
     E(ev)        X           Y           Z
    0.000000    2.816240    2.789902    2.764252
```

| Mesh | Distinct points | Bands | Complete to (eV) | Least direct gap (eV) | ε₁(0) along x | Along y | Along z | Mean |
| --- | --- | --- | --- | --- | --- | --- | --- | --- |
| 2×2×2 | 8 | 288 | 28.71 | 3.646 | 2.802 | 2.779 | 2.748 | 2.776 |
| 3×3×3 | 14 | 300 | 30.32 | 3.646 | 2.816 | 2.790 | 2.764 | 2.790 |

A run is complete up to its top band's lowest level, measured from the valence top. VASP rounds the number of bands up to suit its processors, so two meshes can have unlike numbers. The finer mesh is the one used from here on. As a check, the static limit was also summed directly from the dipoles at the mesh's points, as ε = 1 + (8π e²/V) Σ w r²/ΔE, where r² is the squared dipole as a mean over x, y and z, with e² = 14.400 eV Å, V = 376.77 Å³ and w each point's weight with its spins. That gives 2.790, against 2.790 from VASP. Up to 26 eV, where both runs are complete, this sum is 2.581 on the coarser mesh and 2.572 on the finer. The table shows how this sum and the oscillator strengths build up with the transitions' energy.

| Up to (eV) | ε₁(0) so far | Electrons' worth of strength |
| --- | --- | --- |
| 4 | 1.011 | 0.04 |
| 5 | 1.122 | 0.66 |
| 6 | 1.257 | 1.78 |
| 7 | 1.359 | 2.95 |
| 8 | 1.439 | 4.17 |
| 9 | 1.489 | 5.14 |
| 10 | 1.507 | 5.61 |
| 11 | 1.644 | 9.78 |
| 12 | 1.852 | 17.29 |
| 14 | 2.142 | 30.43 |
| 16 | 2.246 | 36.73 |
| 18 | 2.312 | 41.95 |
| 20 | 2.392 | 49.87 |
| 22 | 2.460 | 58.04 |
| 24 | 2.520 | 66.74 |
| 26 | 2.572 | 75.50 |
| 28 | 2.612 | 83.52 |
| 30 | 2.644 | 90.93 |
| all | 2.790 | 137.25 |

A complete set of bands would give about the cell's 333 electrons, so 196 are missing, all in transitions above 30.32 eV. One electron's strength at the energy ΔE adds (4π e² ħ²/mV)/ΔE² = 3.66 eV²/ΔE² to the static permittivity. So the permittivity here is too low, by at most 196 × 3.66/30.32² = 0.78, and by less as far as those transitions lie higher.

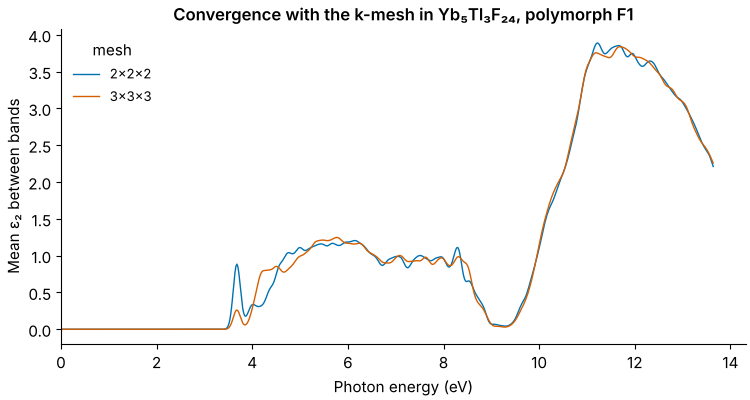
Ordering F1-3 (P1). The mean ε₂ of transitions between bands on each k-mesh, as calculated, with no shift and no further smoothing.

#### The gap

The band edges were sought on the finer mesh and in a further run at the held density, at Γ and at the points where the band edges lay without a U. These are VASP's levels in eV round the gap, where the edges and the least direct gap lie.

```
 spin component 2
 k-point     7 :       0.3333    0.0000    0.3333
  band No.  band energies     occupation
    165       0.1484      1.00000
    166       0.1749      1.00000
    167       4.5488      0.00000
    168       4.7369      0.00000
 spin component 1
 k-point     1 :       0.0000    0.0000    0.0000
  band No.  band energies     occupation
    166       0.0980      1.00000
    167       0.1275      1.00000
    168       3.7736      0.00000
    169       4.7666      0.00000
```

So r²SCAN+rVV10+U has the valence top at (0.333, 0, 0.333), spin 2 and the conduction bottom at Γ, spin 1, and its gap is 3.7736 − 0.1749 = 3.599 eV. The least direct gap is 3.646 eV, at Γ, spin 1.

A semilocal functional tends to make gaps too narrow, so the levels were calculated again in the hybrid HSE06, with no U. A gap needs fewer k-points than a spectrum does. It was run at 500 eV on a 2×2×2 mesh, with the points where the band edges lay without a U added at no weight where the mesh lacks them. r²SCAN+U was run first with the same settings and no rVV10, to give the starting orbitals and a gap to compare with.

```
 spin component 1
 k-point     1 :       0.0000    0.0000    0.0000
  band No.  band energies     occupation
    166       0.1137      1.00000
    167       0.1370      1.00000
    168       3.8023      0.00000
    169       4.7662      0.00000
 k-point     2 :       0.5000    0.0000    0.0000
  band No.  band energies     occupation
    166       0.1298      1.00000
    167       0.1376      1.00000
    168       4.4348      0.00000
    169       4.7684      0.00000
 k-point     3 :       0.0000    0.5000    0.0000
  band No.  band energies     occupation
    166       0.1301      1.00000
    167       0.1513      1.00000
    168       4.2609      0.00000
    169       4.7685      0.00000
 k-point     4 :       0.5000    0.5000    0.0000
  band No.  band energies     occupation
    166       0.0866      1.00000
    167       0.1174      1.00000
    168       4.5214      0.00000
    169       4.7673      0.00000
 k-point     5 :       0.0000    0.0000    0.5000
  band No.  band energies     occupation
    166       0.1510      1.00000
    167       0.1822      1.00000
    168       4.3983      0.00000
    169       4.7568      0.00000
 k-point     6 :       0.5000    0.0000    0.5000
  band No.  band energies     occupation
    166       0.1147      1.00000
    167       0.1571      1.00000
    168       4.5665      0.00000
    169       4.7547      0.00000
 k-point     7 :       0.0000    0.5000    0.5000
  band No.  band energies     occupation
    166       0.1316      1.00000
    167       0.1535      1.00000
    168       4.4279      0.00000
    169       4.7656      0.00000
 k-point     8 :       0.5000    0.5000    0.5000
  band No.  band energies     occupation
    166       0.1783      1.00000
    167       0.1934      1.00000
    168       4.7189      0.00000
    169       4.8034      0.00000
 spin component 2
 k-point     1 :       0.0000    0.0000    0.0000
  band No.  band energies     occupation
    165       0.1227      1.00000
    166       0.1451      1.00000
    167       3.7972      0.00000
    168       4.7698      0.00000
 k-point     2 :       0.5000    0.0000    0.0000
  band No.  band energies     occupation
    165       0.1291      1.00000
    166       0.1436      1.00000
    167       4.4342      0.00000
    168       4.7379      0.00000
 k-point     3 :       0.0000    0.5000    0.0000
  band No.  band energies     occupation
    165       0.1288      1.00000
    166       0.1629      1.00000
    167       4.2597      0.00000
    168       4.7639      0.00000
 k-point     4 :       0.5000    0.5000    0.0000
  band No.  band energies     occupation
    165       0.0899      1.00000
    166       0.1280      1.00000
    167       4.5141      0.00000
    168       4.7605      0.00000
 k-point     5 :       0.0000    0.0000    0.5000
  band No.  band energies     occupation
    165       0.1513      1.00000
    166       0.1863      1.00000
    167       4.3736      0.00000
    168       4.7792      0.00000
 k-point     6 :       0.5000    0.0000    0.5000
  band No.  band energies     occupation
    165       0.1247      1.00000
    166       0.1621      1.00000
    167       4.5343      0.00000
    168       4.7595      0.00000
 k-point     7 :       0.0000    0.5000    0.5000
  band No.  band energies     occupation
    165       0.1430      1.00000
    166       0.1623      1.00000
    167       4.4106      0.00000
    168       4.7788      0.00000
 k-point     8 :       0.5000    0.5000    0.5000
  band No.  band energies     occupation
    165       0.1759      1.00000
    166       0.1981      1.00000
    167       4.7510      0.00000
    168       4.7817      0.00000
```

Its gap is 3.7972 − 0.1981 = 3.599 eV, and its least direct gap among these few points 3.652 eV. The hybrid then took these settings and cycles.

```
ENCUT = 500
NBANDS = 180
ISPIN = 2
GGA = PE
LHFCALC = True
HFSCREEN = 0.20787
PRECFOCK = Fast
```

```
       N       E                     dE             d eps       ncg     rms          rms(c)
DAV:   1    -0.213139631633E+03   -0.21314E+03   -0.48261E+00  8490   0.296E+01    0.252E+01
DAV:   2    -0.213301051755E+03   -0.16142E+00   -0.14416E+00  9675   0.815E+00    0.319E+01
DAV:   3    -0.213347906282E+03   -0.46855E-01   -0.46991E-01 11400   0.491E+00    0.305E+01
DAV:   4    -0.213339823090E+03    0.80832E-02   -0.24791E-02  9000   0.494E+00    0.217E+01
DAV:   5    -0.213337095767E+03    0.27273E-02   -0.18857E-02  9525   0.116E+00    0.162E+01
DAV:   6    -0.213335825732E+03    0.12700E-02   -0.41265E-03  5970   0.562E-01    0.123E+01
DAV:   7    -0.213335051294E+03    0.77444E-03   -0.24570E-03  4860   0.614E-01    0.906E+00
DAV:   8    -0.213334636069E+03    0.41523E-03   -0.65374E-04  3600   0.559E-01    0.677E+00
DAV:   9    -0.213334435274E+03    0.20079E-03   -0.63525E-04  3660   0.501E-01
   1 F= -.21333444E+03 E0= -.21333444E+03  d E =-.728422E-41  mag=     1.0000
```

These are its levels at every point that was run.

```
 spin component 1
 k-point     1 :       0.0000    0.0000    0.0000
  band No.  band energies     occupation
    166      -0.9162      1.00000
    167      -0.9050      1.00000
    168       4.1689      0.00000
    169       5.5270      0.00000
 k-point     2 :       0.5000    0.0000    0.0000
  band No.  band energies     occupation
    166      -0.9219      1.00000
    167      -0.9087      1.00000
    168       4.8345      0.00000
    169       5.3127      0.00000
 k-point     3 :       0.0000    0.5000    0.0000
  band No.  band energies     occupation
    166      -0.9135      1.00000
    167      -0.9027      1.00000
    168       4.6350      0.00000
    169       5.5243      0.00000
 k-point     4 :       0.5000    0.5000    0.0000
  band No.  band energies     occupation
    166      -0.9695      1.00000
    167      -0.9373      1.00000
    168       4.9214      0.00000
    169       5.3381      0.00000
 k-point     5 :       0.0000    0.0000    0.5000
  band No.  band energies     occupation
    166      -0.9180      1.00000
    167      -0.8789      1.00000
    168       4.7903      0.00000
    169       5.2927      0.00000
 k-point     6 :       0.5000    0.0000    0.5000
  band No.  band energies     occupation
    166      -0.9455      1.00000
    167      -0.8945      1.00000
    168       4.9752      0.00000
    169       5.2783      0.00000
 k-point     7 :       0.0000    0.5000    0.5000
  band No.  band energies     occupation
    166      -0.9305      1.00000
    167      -0.8958      1.00000
    168       4.8186      0.00000
    169       5.3497      0.00000
 k-point     8 :       0.5000    0.5000    0.5000
  band No.  band energies     occupation
    166      -0.8889      1.00000
    167      -0.8708      1.00000
    168       5.2184      0.00000
    169       5.3826      0.00000
 spin component 2
 k-point     1 :       0.0000    0.0000    0.0000
  band No.  band energies     occupation
    165      -0.9061      1.00000
    166      -0.8916      1.00000
    167       4.1638      0.00000
    168       5.5193      0.00000
 k-point     2 :       0.5000    0.0000    0.0000
  band No.  band energies     occupation
    165      -0.9135      1.00000
    166      -0.9034      1.00000
    167       4.8342      0.00000
    168       5.2805      0.00000
 k-point     3 :       0.0000    0.5000    0.0000
  band No.  band energies     occupation
    165      -0.9136      1.00000
    166      -0.8860      1.00000
    167       4.6343      0.00000
    168       5.4741      0.00000
 k-point     4 :       0.5000    0.5000    0.0000
  band No.  band energies     occupation
    165      -0.9613      1.00000
    166      -0.9180      1.00000
    167       4.9171      0.00000
    168       5.3264      0.00000
 k-point     5 :       0.0000    0.0000    0.5000
  band No.  band energies     occupation
    165      -0.9108      1.00000
    166      -0.8728      1.00000
    167       4.7725      0.00000
    168       5.2952      0.00000
 k-point     6 :       0.5000    0.0000    0.5000
  band No.  band energies     occupation
    165      -0.9300      1.00000
    166      -0.8830      1.00000
    167       4.9567      0.00000
    168       5.2679      0.00000
 k-point     7 :       0.0000    0.5000    0.5000
  band No.  band energies     occupation
    165      -0.9160      1.00000
    166      -0.8800      1.00000
    167       4.8065      0.00000
    168       5.3459      0.00000
 k-point     8 :       0.5000    0.5000    0.5000
  band No.  band energies     occupation
    165      -0.8903      1.00000
    166      -0.8636      1.00000
    167       5.2269      0.00000
    168       5.3756      0.00000
```

The valence top lies at (0.5, 0.5, 0.5) in spin 2 and the conduction bottom at Γ in spin 2, so the gap is 4.1638 − (-0.8636) = 5.027 eV. Among these points the least direct gap is 5.055 eV, at Γ. At the same settings the hybrid thus changes the gap by +1.428 eV. Those settings, with no rVV10, a lower cutoff and fewer points, take the gap from r²SCAN+rVV10+U's 3.599 to 3.599 eV, which no error bar here covers. Against the gap of the spectrum's own bands, HSE06's lies 5.0274 − 3.5987 = 1.4287 eV higher. Moving all their empty levels up by that puts their least direct gap at 3.646 + 1.429 = 5.07 eV.

These are the gaps within each spin, from the levels of those two runs.

| Spin | r²SCAN+U (eV) | HSE06 (eV) | Change |
| --- | --- | --- | --- |
| 1 | 3.609 | 5.039 | +1.430 |
| 2 | 3.599 | 5.027 | +1.428 |

Heavy atoms' orbitals make up part of the band edges, so r²SCAN+U was also run with spinors and spin–orbit coupling, self-consistently on a 2×2×2 mesh with the points where the band edges lay without a U added, and with the spins along z. These are the edges without the coupling, and then with it, where each level holds one electron.

```
 spin component 2
 k-point     8 :       0.5000    0.5000    0.5000
  band No.  band energies     occupation
    165       0.1744      1.00000
    166       0.1979      1.00000
    167       4.7567      0.00000
    168       4.7994      0.00000
 spin component 2
 k-point     1 :       0.0000    0.0000    0.0000
  band No.  band energies     occupation
    165       0.1210      1.00000
    166       0.1385      1.00000
    167       3.8021      0.00000
    168       4.7696      0.00000
```

```
 k-point     8 :       0.5000    0.5000    0.5000
  band No.  band energies     occupation
    330       0.1742      1.00000
    331       0.1757      1.00000
    332       0.1944      1.00000
    333       0.1965      1.00000
    334       4.7510      0.00000
    335       4.7791      0.00000
    336       4.7905      0.00000
    337       4.8028      0.00000
 k-point     1 :       0.0000    0.0000    0.0000
  band No.  band energies     occupation
    330       0.1223      1.00000
    331       0.1282      1.00000
    332       0.1463      1.00000
    333       0.1589      1.00000
    334       3.7914      0.00000
    335       3.7936      0.00000
    336       4.7580      0.00000
    337       4.7788      0.00000
```

The gap goes from 3.8021 − 0.1979 = 3.604 eV to 3.7914 − 0.1965 = 3.595 eV, a change of -0.009 eV. Added to HSE06's gap, that gives 5.02 eV. The spectrum below leaves the coupling out.

#### Which transitions are allowed

A transition's oscillator strength along an axis is f = ΔE |r|² / (ħ²/2m), with r the dipole between its two states, read from VASP's file WAVEDER. It is added up over degenerate levels, for one spin. ħ²/2m is 3.810 eV Å². Here and below, physical constants are CODATA's. V1 is the highest filled band and C1 the lowest empty one. Here a transition counts as allowed if f reaches 0.05 along some axis, as forbidden if it stays under 0.001, and as weak in between. These are the lowest at the points of the further run, among those from at most the 11 highest filled bands to at most the 7 lowest empty ones, with r²SCAN+rVV10+U's own energies.

At Γ:

| ΔE (eV) | Spin | From | To | r² along x, y, z (Å²) | f along x | f along y | f along z | Kind |
| --- | --- | --- | --- | --- | --- | --- | --- | --- |
| 3.646 | 1 | V1 (F p 95%) | C1 (Tl s 61% and F p 27%) | 0.0435, 0.0786, 0.1937 | 0.0416 | 0.0752 | 0.1853 | allowed |
| 3.649 | 2 | V1 (F p 95%) | C1 (Tl s 61% and F p 27%) | 0.0532, 0.0973, 0.0986 | 0.0510 | 0.0932 | 0.0944 | allowed |
| 3.675 | 2 | V2 (F p 96%) | C1 (Tl s 61% and F p 27%) | 0.0108, 0.0242, 0.1492 | 0.0104 | 0.0234 | 0.1439 | allowed |
| 3.676 | 1 | V2 (F p 97%) | C1 (Tl s 61% and F p 27%) | 0.0741, 0.1526, 0.0494 | 0.0715 | 0.1472 | 0.0476 | allowed |
| 3.689 | 1 | V3 (F p 97%) | C1 (Tl s 61% and F p 27%) | 0.1079, 0.1809, 0.1898 | 0.1044 | 0.1751 | 0.1838 | allowed |
| 3.690 | 2 | V3 (F p 95%) | C1 (Tl s 61% and F p 27%) | 0.1693, 0.3149, 0.0728 | 0.1640 | 0.3050 | 0.0705 | allowed |
| 3.697 | 2 | V4 (F p 94%) | C1 (Tl s 61% and F p 27%) | 0.0049, 0.0048, 0.3096 | 0.0047 | 0.0046 | 0.3004 | allowed |
| 3.720 | 1 | V4 (F p 98%) | C1 (Tl s 61% and F p 27%) | 0.0099, 0.0196, 0.1940 | 0.0097 | 0.0191 | 0.1894 | allowed |
| 3.778 | 1 | V5 (F p 93%) | C1 (Tl s 61% and F p 27%) | 0.0004, 0.0103, 0.0037 | 0.0004 | 0.0102 | 0.0036 | weak |
| 3.778 | 2 | V5 (F p 94%) | C1 (Tl s 61% and F p 27%) | 0.0016, 0.0028, 0.0009 | 0.0016 | 0.0027 | 0.0009 | weak |
| 3.828 | 1 | V6 (F p 94%) | C1 (Tl s 61% and F p 27%) | 0.0073, 0.0159, 0.0085 | 0.0074 | 0.0160 | 0.0086 | weak |
| 3.829 | 2 | V6 (F p 93%) | C1 (Tl s 61% and F p 27%) | 0.0072, 0.0188, 0.0012 | 0.0072 | 0.0189 | 0.0012 | weak |

At (0, -0.5, 0):

| ΔE (eV) | Spin | From | To | r² along x, y, z (Å²) | f along x | f along y | f along z | Kind |
| --- | --- | --- | --- | --- | --- | --- | --- | --- |
| 4.101 | 2 | V1 (F p 95%) | C1 (Tl s 57% and F p 35%) | 0.0016, 0.0150, 0.0031 | 0.0018 | 0.0162 | 0.0033 | weak |
| 4.106 | 1 | V1 (F p 96%) | C1 (Tl s 57% and F p 35%) | 0.0006, 0.0102, 0.0000 | 0.0007 | 0.0110 | 0.0000 | weak |
| 4.124 | 2 | V2 (F p 95%) | C1 (Tl s 57% and F p 35%) | 0.0011, 0.0001, 0.0091 | 0.0012 | 0.0001 | 0.0099 | weak |
| 4.125 | 1 | V2 (F p 96%) | C1 (Tl s 57% and F p 35%) | 0.0003, 0.0032, 0.0099 | 0.0003 | 0.0035 | 0.0107 | weak |
| 4.175 | 2 | V3 (F p 94%) | C1 (Tl s 57% and F p 35%) | 0.0023, 0.0000, 0.0004 | 0.0025 | 0.0000 | 0.0004 | weak |
| 4.179 | 1 | V3 (F p 96%) | C1 (Tl s 57% and F p 35%) | 0.0019, 0.0019, 0.0093 | 0.0021 | 0.0021 | 0.0102 | weak |
| 4.191 | 2 | V4 (F p 96%) | C1 (Tl s 57% and F p 35%) | 0.0008, 0.0101, 0.1045 | 0.0009 | 0.0111 | 0.1149 | allowed |
| 4.194 | 1 | V4 (F p 97%) | C1 (Tl s 57% and F p 35%) | 0.0004, 0.0104, 0.1039 | 0.0004 | 0.0114 | 0.1144 | allowed |
| 4.269 | 2 | V5 (F p 92%) | C1 (Tl s 57% and F p 35%) | 0.0001, 0.0035, 0.0322 | 0.0001 | 0.0039 | 0.0361 | weak |
| 4.273 | 1 | V5 (F p 94%) | C1 (Tl s 57% and F p 35%) | 0.0011, 0.0068, 0.0374 | 0.0012 | 0.0076 | 0.0420 | weak |
| 4.311 | 1 | V6 (F p 97%) | C1 (Tl s 57% and F p 35%) | 0.0000, 0.0035, 0.0155 | 0.0000 | 0.0040 | 0.0175 | weak |
| 4.311 | 2 | V6 (F p 93%) | C1 (Tl s 57% and F p 35%) | 0.0037, 0.0044, 0.0205 | 0.0042 | 0.0049 | 0.0232 | weak |

The lowest transition, at Γ, goes from F p 95% to Tl s 61% and F p 27%. It is allowed, with f = 0.185 along z.

#### The spectrum

These are rows of VASP's imaginary part, every 0.1 eV and then every 0.5, on the 3×3×3 mesh, from just under the gap, before any shift.

```
  frequency dependent IMAGINARY DIELECTRIC FUNCTION (independent particle, no local field effects) density-density
     E(ev)      X         Y         Z
    3.400000    0.000101    0.000186    0.000276
    3.500000    0.007159    0.013243    0.018339
    3.600000    0.080062    0.148120    0.199183
    3.700000    0.140831    0.261152    0.369412
    3.800000    0.047839    0.089519    0.140210
    3.900000    0.065123    0.103240    0.102472
    4.000000    0.202789    0.300955    0.351910
    4.100000    0.362700    0.538965    0.775506
    4.200000    0.564318    0.816676    0.921637
    4.300000    0.626734    0.953612    0.838606
    4.400000    0.694129    0.986674    0.769142
    4.500000    0.811537    0.935668    0.825390
    4.600000    0.753883    0.827659    0.822289
    4.700000    0.817254    0.783998    0.752226
    4.800000    0.965315    0.847034    0.710173
    4.900000    1.085934    1.004846    0.693857
    5.000000    1.151942    1.086240    0.753040
    5.100000    1.170613    1.067639    0.850814
    5.200000    1.209280    1.109706    0.928562
    5.300000    1.281792    1.242566    0.999552
    5.400000    1.298841    1.287489    1.030884
    5.500000    1.324660    1.234400    1.064229
    5.600000    1.305592    1.170822    1.144448
    5.700000    1.192040    1.244260    1.257514
    5.800000    1.247818    1.197994    1.278678
    5.900000    1.295957    1.096060    1.187935
    6.000000    1.235690    1.092064    1.177584
    6.100000    1.217337    1.075286    1.191010
    6.200000    1.181372    1.089910    1.215428
    6.300000    1.133823    1.131099    1.200599
    6.400000    1.095048    1.077346    1.033942
    6.500000    1.073185    1.064947    0.938465
    6.600000    1.016555    1.046328    0.884800
    6.700000    0.929228    0.975951    0.863073
    6.800000    0.849753    0.952837    0.902244
    6.900000    0.853075    0.920036    0.951151
    7.000000    0.969383    0.977355    0.967243
    7.100000    0.987955    1.013718    0.998649
    7.200000    0.913864    0.917942    1.012065
    7.300000    0.879419    0.895561    0.973679
    7.400000    0.914219    0.973135    0.882047
    7.500000    0.944955    1.070556    0.790284
    7.600000    0.950285    1.178292    0.800935
    7.700000    0.865889    0.953679    0.952625
    7.800000    0.896322    0.888215    0.872525
    7.900000    0.977947    1.081484    0.792605
    8.000000    1.059257    1.013564    0.784920
    8.100000    0.980426    0.885716    0.769930
    8.200000    0.997982    0.838220    0.847411
    8.300000    1.103481    0.875761    0.965411
    8.400000    1.035764    0.899256    0.876233
    8.500000    0.862255    0.922932    0.820411
    8.600000    0.534501    0.654498    0.613075
    8.700000    0.328954    0.411658    0.406767
    8.800000    0.230347    0.268543    0.409886
    8.900000    0.101452    0.182980    0.283001
    9.000000    0.028735    0.079903    0.099475
    9.100000    0.021109    0.048288    0.051534
    9.200000    0.018732    0.042161    0.048328
    9.300000    0.016752    0.035781    0.038393
    9.400000    0.034319    0.056342    0.072364
    9.500000    0.079005    0.103824    0.184080
    9.600000    0.175484    0.197357    0.344864
    9.700000    0.309428    0.358486    0.448852
    9.800000    0.572930    0.586493    0.526882
    9.900000    0.999325    0.887228    0.613555
   10.000000    1.370660    1.317899    0.746828
   10.100000    1.712088    1.717156    0.894374
   10.200000    2.019043    1.938153    1.057098
   10.300000    2.193362    2.136499    1.231681
   10.400000    2.350513    2.204297    1.442354
   10.500000    2.438830    2.204771    1.735232
   10.600000    2.596685    2.358100    2.103309
   10.700000    2.813853    2.672396    2.424681
   10.800000    3.100925    3.015640    2.652352
   10.900000    3.432720    3.324327    3.042469
   11.000000    3.734065    3.517098    3.432712
   11.100000    3.879568    3.540571    3.668360
   11.200000    3.842422    3.599994    3.807387
   11.300000    3.774912    3.555006    3.826082
   11.400000    3.822372    3.471167    3.839538
   11.500000    3.901044    3.444627    3.778398
   11.600000    4.042902    3.505774    3.825521
   11.700000    4.131626    3.520880    3.856316
   11.800000    4.095540    3.498711    3.844677
   11.900000    3.941101    3.510364    3.844608
   12.000000    3.913569    3.515897    3.695388
   12.100000    3.851186    3.540905    3.703606
   12.200000    3.708339    3.550531    3.728365
   12.300000    3.603051    3.609547    3.654400
   12.400000    3.495395    3.633631    3.512940
   12.500000    3.411833    3.619499    3.387555
   12.600000    3.326704    3.482607    3.272377
   12.700000    3.297000    3.374540    3.212888
   12.800000    3.295938    3.239228    3.206913
   12.900000    3.237512    3.082398    3.108450
   13.000000    3.240870    2.953416    3.071528
   13.100000    3.106053    2.842790    3.012047
   13.200000    2.847392    2.708740    2.839373
   13.300000    2.717231    2.497912    2.749591
   13.400000    2.645976    2.343779    2.608927
   13.500000    2.578215    2.204080    2.557111
   13.600000    2.411344    2.076602    2.470555
   14.000000    1.806502    1.577283    1.824738
   14.500000    1.408095    1.394274    1.460875
   15.000000    1.213013    1.219107    1.169086
   15.500000    1.060971    0.997201    0.986623
   16.000000    0.914685    0.839237    0.937646
   16.500000    0.838040    0.772025    0.969298
   17.000000    0.839225    0.782599    0.937144
   17.500000    0.852568    0.888653    0.888662
   18.000000    1.039410    1.044392    1.011493
   18.500000    1.147796    1.135714    1.104044
   19.000000    1.318067    1.246615    1.176290
   19.500000    1.234595    1.376500    1.193924
   20.000000    1.257853    1.381508    1.205493
   20.500000    1.182042    1.179810    1.151410
   21.000000    1.044237    1.086691    1.110609
   21.500000    1.008495    1.051828    1.158741
   22.000000    1.039837    1.052838    1.116253
   22.500000    0.984131    1.042574    1.162495
   23.000000    1.069181    1.090985    1.188140
   23.500000    1.087801    1.096789    1.136638
```

Every transition under 30 eV was moved up by the 1.429 eV that brings the gap to HSE06's, with its dipole kept, and ε₁ was found again. That takes the mean static permittivity from 2.79 to 2.59, with principal values from 2.51 to 2.69.

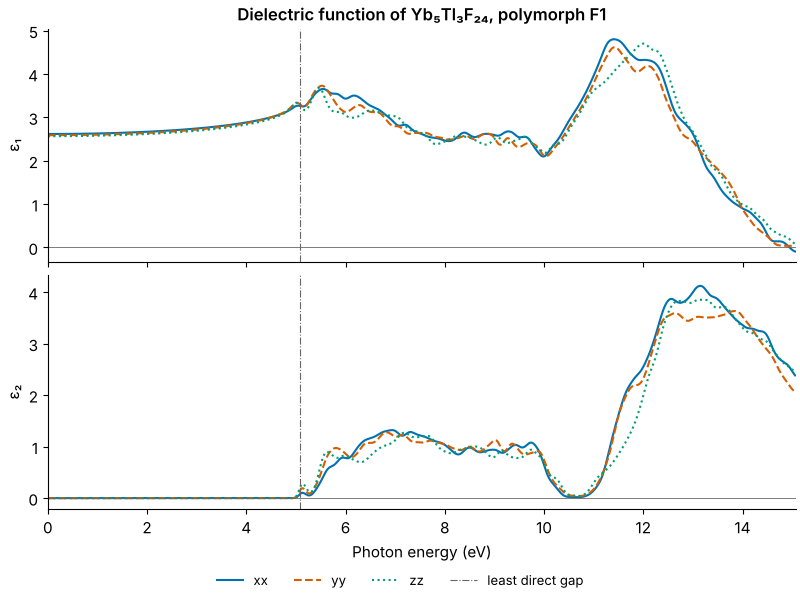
Ordering F1-3 (P1). The real (top) and imaginary (bottom) diagonal parts of the dielectric tensor from independent transitions in r²SCAN+rVV10+U, moved up by 1.43 eV to HSE06's gap, smoothed by 0.05 eV.

The table gives the tensor that results, in the axes above, each value as a mean over 0.02 eV. The complex index is n + ik = √ε, the absorption coefficient is α = 4πk/λ, and the reflectance face on is |(√ε − 1)/(√ε + 1)|². In the table n, k and α are those of the mean of the tensor's diagonal, and R is the mean over its three principal polarisations.

| Energy (eV) | ε₁ xx | ε₁ yy | ε₁ zz | ε₁ xy | ε₁ xz | ε₁ yz | ε₂ xx | ε₂ yy | ε₂ zz | ε₂ xy | ε₂ xz | ε₂ yz | n | k | α (1/µm) | R (%) |
| --- | --- | --- | --- | --- | --- | --- | --- | --- | --- | --- | --- | --- | --- | --- | --- | --- |
| 0.0 | 2.62 | 2.59 | 2.56 | -0.09 | 0.00 | 0.00 | 0.00 | 0.00 | 0.00 | 0.00 | 0.00 | 0.00 | 1.609 | 0.000 | 0.00 | 5.4 |
| 0.5 | 2.62 | 2.59 | 2.57 | -0.09 | 0.00 | 0.00 | 0.00 | 0.00 | 0.00 | 0.00 | 0.00 | 0.00 | 1.610 | 0.000 | 0.00 | 5.5 |
| 1.0 | 2.63 | 2.60 | 2.58 | -0.09 | 0.00 | 0.00 | 0.00 | 0.00 | 0.00 | 0.00 | 0.00 | 0.00 | 1.613 | 0.000 | 0.00 | 5.5 |
| 1.5 | 2.64 | 2.62 | 2.59 | -0.09 | 0.00 | 0.00 | 0.00 | 0.00 | 0.00 | 0.00 | 0.00 | 0.00 | 1.618 | 0.000 | 0.00 | 5.6 |
| 2.0 | 2.67 | 2.64 | 2.61 | -0.10 | 0.00 | 0.00 | 0.00 | 0.00 | 0.00 | 0.00 | 0.00 | 0.00 | 1.625 | 0.000 | 0.00 | 5.7 |
| 2.5 | 2.70 | 2.67 | 2.65 | -0.10 | 0.00 | 0.00 | 0.00 | 0.00 | 0.00 | 0.00 | 0.00 | 0.00 | 1.635 | 0.000 | 0.00 | 5.8 |
| 3.0 | 2.74 | 2.72 | 2.69 | -0.10 | 0.00 | 0.00 | 0.00 | 0.00 | 0.00 | 0.00 | 0.00 | 0.00 | 1.648 | 0.000 | 0.00 | 6.0 |
| 3.5 | 2.80 | 2.78 | 2.75 | -0.10 | 0.00 | 0.00 | 0.00 | 0.00 | 0.00 | 0.00 | 0.00 | 0.00 | 1.666 | 0.000 | 0.00 | 6.2 |
| 4.0 | 2.88 | 2.86 | 2.83 | -0.11 | 0.00 | 0.00 | 0.00 | 0.00 | 0.00 | 0.00 | 0.00 | 0.00 | 1.691 | 0.000 | 0.00 | 6.6 |
| 4.1 | 2.90 | 2.89 | 2.85 | -0.11 | 0.00 | 0.00 | 0.00 | 0.00 | 0.00 | 0.00 | 0.00 | 0.00 | 1.697 | 0.000 | 0.00 | 6.7 |
| 4.2 | 2.92 | 2.91 | 2.88 | -0.11 | 0.00 | 0.00 | 0.00 | 0.00 | 0.00 | 0.00 | 0.00 | 0.00 | 1.704 | 0.000 | 0.00 | 6.8 |
| 4.3 | 2.95 | 2.94 | 2.90 | -0.11 | 0.00 | 0.00 | 0.00 | 0.00 | 0.00 | 0.00 | 0.00 | 0.00 | 1.711 | 0.000 | 0.00 | 6.9 |
| 4.4 | 2.97 | 2.96 | 2.93 | -0.10 | 0.00 | 0.00 | 0.00 | 0.00 | 0.00 | 0.00 | 0.00 | 0.00 | 1.720 | 0.000 | 0.00 | 7.0 |
| 4.5 | 3.00 | 3.00 | 2.97 | -0.10 | 0.00 | 0.00 | 0.00 | 0.00 | 0.00 | 0.00 | 0.00 | 0.00 | 1.729 | 0.000 | 0.00 | 7.1 |
| 4.6 | 3.04 | 3.04 | 3.00 | -0.10 | 0.00 | 0.00 | 0.00 | 0.00 | 0.00 | 0.00 | 0.00 | 0.00 | 1.739 | 0.000 | 0.00 | 7.3 |
| 4.7 | 3.07 | 3.08 | 3.05 | -0.10 | 0.00 | 0.00 | 0.00 | 0.00 | 0.00 | 0.00 | 0.00 | 0.00 | 1.752 | 0.000 | 0.00 | 7.5 |
| 4.8 | 3.12 | 3.14 | 3.11 | -0.08 | 0.00 | 0.00 | 0.00 | 0.00 | 0.00 | 0.00 | 0.00 | 0.00 | 1.768 | 0.000 | 0.00 | 7.7 |
| 4.9 | 3.19 | 3.23 | 3.21 | -0.06 | -0.01 | 0.00 | 0.00 | 0.00 | 0.00 | 0.00 | 0.00 | 0.00 | 1.791 | 0.000 | 0.00 | 8.0 |
| 5.0 | 3.27 | 3.35 | 3.37 | -0.01 | 0.01 | 0.01 | 0.00 | 0.00 | 0.00 | 0.00 | 0.00 | 0.00 | 1.825 | 0.000 | 0.00 | 8.5 |
| 5.1 | 3.26 | 3.28 | 3.27 | -0.12 | 0.02 | 0.04 | 0.14 | 0.27 | 0.36 | 0.20 | 0.02 | 0.02 | 1.809 | 0.071 | 3.69 | 8.4 |
| 5.2 | 3.25 | 3.22 | 3.12 | -0.24 | -0.03 | -0.02 | 0.07 | 0.12 | 0.20 | 0.09 | 0.02 | 0.03 | 1.789 | 0.037 | 1.93 | 8.0 |
| 5.3 | 3.42 | 3.45 | 3.34 | -0.20 | -0.04 | -0.03 | 0.04 | 0.07 | 0.08 | -0.01 | -0.02 | -0.02 | 1.845 | 0.018 | 0.96 | 8.8 |
| 5.4 | 3.57 | 3.64 | 3.64 | -0.08 | -0.03 | -0.01 | 0.16 | 0.24 | 0.24 | -0.03 | -0.06 | -0.06 | 1.902 | 0.056 | 3.05 | 9.7 |
| 5.5 | 3.65 | 3.74 | 3.70 | 0.02 | 0.07 | 0.10 | 0.31 | 0.46 | 0.67 | 0.13 | -0.08 | -0.07 | 1.927 | 0.125 | 6.94 | 10.2 |
| 5.6 | 3.65 | 3.70 | 3.39 | -0.15 | 0.09 | 0.12 | 0.52 | 0.77 | 0.93 | 0.37 | 0.06 | 0.06 | 1.903 | 0.195 | 11.05 | 10.2 |
| 5.7 | 3.54 | 3.51 | 3.16 | -0.47 | -0.04 | 0.03 | 0.61 | 0.92 | 0.86 | 0.23 | 0.04 | 0.10 | 1.858 | 0.215 | 12.41 | 9.6 |
| 5.8 | 3.55 | 3.32 | 3.11 | -0.40 | 0.03 | 0.00 | 0.66 | 0.99 | 0.78 | 0.00 | -0.01 | 0.05 | 1.838 | 0.220 | 12.91 | 9.3 |
| 5.9 | 3.50 | 3.19 | 3.14 | -0.34 | 0.02 | 0.03 | 0.79 | 0.95 | 0.80 | 0.02 | 0.04 | 0.08 | 1.824 | 0.232 | 13.85 | 9.1 |
| 6.0 | 3.41 | 3.11 | 3.04 | -0.37 | 0.01 | -0.04 | 0.77 | 0.86 | 0.84 | 0.00 | 0.04 | 0.10 | 1.799 | 0.229 | 13.95 | 8.8 |
| 6.1 | 3.49 | 3.17 | 2.99 | -0.41 | -0.02 | -0.06 | 0.78 | 0.78 | 0.77 | -0.03 | 0.05 | 0.06 | 1.805 | 0.215 | 13.31 | 8.8 |
| 6.2 | 3.51 | 3.26 | 2.99 | -0.46 | -0.04 | -0.08 | 0.93 | 0.83 | 0.73 | -0.13 | 0.04 | 0.02 | 1.818 | 0.228 | 14.30 | 9.0 |
| 6.3 | 3.44 | 3.30 | 3.05 | -0.37 | -0.05 | -0.04 | 1.05 | 0.95 | 0.69 | -0.28 | 0.01 | 0.00 | 1.823 | 0.246 | 15.74 | 9.2 |
| 6.4 | 3.35 | 3.19 | 3.13 | -0.22 | -0.03 | -0.04 | 1.14 | 1.08 | 0.73 | -0.26 | 0.00 | 0.00 | 1.815 | 0.270 | 17.52 | 9.2 |
| 6.5 | 3.27 | 3.12 | 3.17 | -0.17 | -0.03 | -0.02 | 1.16 | 1.06 | 0.82 | -0.20 | 0.02 | -0.01 | 1.806 | 0.281 | 18.50 | 9.2 |
| 6.6 | 3.22 | 3.12 | 3.14 | -0.16 | -0.06 | 0.00 | 1.20 | 1.09 | 0.91 | -0.14 | 0.02 | 0.01 | 1.803 | 0.296 | 19.79 | 9.2 |
| 6.7 | 3.16 | 3.11 | 3.11 | -0.19 | -0.08 | -0.03 | 1.26 | 1.20 | 0.98 | -0.11 | -0.01 | 0.05 | 1.797 | 0.319 | 21.70 | 9.3 |
| 6.8 | 3.06 | 2.97 | 3.06 | -0.22 | -0.07 | -0.07 | 1.30 | 1.28 | 1.02 | -0.11 | -0.03 | 0.01 | 1.773 | 0.339 | 23.36 | 9.1 |
| 6.9 | 2.98 | 2.83 | 3.04 | -0.25 | -0.05 | -0.06 | 1.32 | 1.26 | 1.05 | -0.13 | -0.07 | -0.02 | 1.752 | 0.346 | 24.19 | 8.9 |
| 7.0 | 2.85 | 2.79 | 3.03 | -0.26 | -0.02 | -0.04 | 1.32 | 1.18 | 1.12 | -0.19 | -0.06 | -0.04 | 1.735 | 0.347 | 24.62 | 8.7 |
| 7.1 | 2.79 | 2.79 | 2.97 | -0.19 | -0.03 | 0.00 | 1.21 | 1.22 | 1.23 | -0.22 | -0.06 | -0.05 | 1.725 | 0.354 | 25.49 | 8.6 |
| 7.2 | 2.85 | 2.65 | 2.81 | -0.17 | -0.01 | 0.03 | 1.22 | 1.23 | 1.29 | -0.15 | -0.08 | -0.01 | 1.704 | 0.366 | 26.69 | 8.5 |
| 7.3 | 2.76 | 2.61 | 2.70 | -0.23 | 0.01 | -0.01 | 1.30 | 1.11 | 1.21 | -0.16 | -0.08 | 0.02 | 1.679 | 0.359 | 26.58 | 8.1 |
| 7.4 | 2.66 | 2.65 | 2.69 | -0.22 | 0.03 | -0.03 | 1.25 | 1.08 | 1.18 | -0.20 | -0.07 | 0.01 | 1.671 | 0.350 | 26.26 | 7.9 |
| 7.5 | 2.63 | 2.63 | 2.65 | -0.22 | 0.04 | -0.04 | 1.22 | 1.08 | 1.19 | -0.23 | -0.07 | -0.01 | 1.662 | 0.350 | 26.58 | 7.8 |
| 7.6 | 2.58 | 2.65 | 2.60 | -0.17 | 0.05 | -0.03 | 1.19 | 1.08 | 1.21 | -0.26 | -0.06 | -0.05 | 1.653 | 0.351 | 27.03 | 7.7 |
| 7.7 | 2.54 | 2.61 | 2.48 | -0.15 | 0.08 | 0.02 | 1.15 | 1.13 | 1.22 | -0.25 | -0.05 | -0.05 | 1.634 | 0.356 | 27.80 | 7.5 |
| 7.8 | 2.53 | 2.55 | 2.36 | -0.10 | 0.08 | 0.04 | 1.10 | 1.09 | 1.08 | -0.25 | -0.01 | 0.00 | 1.611 | 0.339 | 26.80 | 7.1 |
| 7.9 | 2.50 | 2.54 | 2.40 | -0.09 | 0.07 | 0.00 | 1.09 | 1.07 | 0.96 | -0.21 | 0.02 | 0.04 | 1.607 | 0.323 | 25.85 | 6.9 |
| 8.0 | 2.46 | 2.51 | 2.44 | -0.09 | 0.04 | -0.04 | 1.04 | 1.06 | 0.90 | -0.19 | 0.05 | 0.00 | 1.602 | 0.312 | 25.28 | 6.7 |
| 8.1 | 2.44 | 2.47 | 2.50 | -0.09 | -0.01 | 0.00 | 0.96 | 1.00 | 0.87 | -0.18 | 0.03 | -0.02 | 1.599 | 0.294 | 24.14 | 6.5 |
| 8.2 | 2.49 | 2.51 | 2.57 | -0.10 | -0.02 | 0.00 | 0.87 | 0.96 | 0.88 | -0.16 | -0.04 | 0.03 | 1.612 | 0.280 | 23.27 | 6.6 |
| 8.3 | 2.60 | 2.53 | 2.57 | -0.13 | 0.05 | -0.04 | 0.84 | 0.93 | 0.94 | -0.14 | -0.06 | 0.02 | 1.626 | 0.277 | 23.32 | 6.7 |
| 8.4 | 2.67 | 2.59 | 2.55 | -0.17 | 0.07 | -0.05 | 0.93 | 0.95 | 0.96 | -0.16 | 0.00 | 0.00 | 1.639 | 0.290 | 24.68 | 7.0 |
| 8.5 | 2.59 | 2.54 | 2.54 | -0.15 | 0.04 | -0.06 | 1.00 | 1.02 | 0.99 | -0.20 | 0.01 | -0.03 | 1.628 | 0.307 | 26.47 | 7.0 |
| 8.6 | 2.53 | 2.48 | 2.48 | -0.15 | 0.05 | -0.03 | 0.94 | 0.94 | 1.01 | -0.17 | -0.01 | -0.05 | 1.609 | 0.300 | 26.12 | 6.7 |
| 8.7 | 2.58 | 2.56 | 2.42 | -0.20 | 0.07 | -0.03 | 0.88 | 0.89 | 0.99 | -0.18 | 0.01 | -0.03 | 1.614 | 0.285 | 25.13 | 6.6 |
| 8.8 | 2.62 | 2.63 | 2.36 | -0.24 | 0.07 | -0.04 | 0.91 | 0.95 | 0.92 | -0.25 | 0.03 | -0.06 | 1.619 | 0.286 | 25.50 | 6.7 |
| 8.9 | 2.61 | 2.62 | 2.39 | -0.19 | 0.04 | -0.01 | 0.94 | 1.04 | 0.81 | -0.36 | 0.05 | -0.08 | 1.619 | 0.287 | 25.90 | 6.7 |
| 9.0 | 2.60 | 2.55 | 2.51 | -0.07 | 0.05 | 0.00 | 0.95 | 1.15 | 0.77 | -0.37 | 0.03 | -0.07 | 1.624 | 0.295 | 26.88 | 6.9 |
| 9.1 | 2.56 | 2.32 | 2.55 | 0.01 | 0.07 | 0.05 | 0.90 | 1.05 | 0.92 | -0.24 | 0.07 | -0.09 | 1.602 | 0.298 | 27.51 | 6.6 |
| 9.2 | 2.66 | 2.47 | 2.40 | -0.14 | 0.01 | 0.08 | 0.87 | 0.86 | 0.92 | -0.18 | 0.08 | 0.00 | 1.608 | 0.274 | 25.59 | 6.5 |
| 9.3 | 2.68 | 2.54 | 2.41 | -0.18 | 0.02 | -0.01 | 0.96 | 1.04 | 0.80 | -0.31 | 0.05 | 0.01 | 1.621 | 0.288 | 27.19 | 6.8 |
| 9.4 | 2.63 | 2.35 | 2.46 | -0.11 | 0.04 | 0.00 | 1.05 | 1.06 | 0.79 | -0.37 | 0.10 | -0.05 | 1.603 | 0.302 | 28.76 | 6.7 |
| 9.5 | 2.52 | 2.30 | 2.49 | -0.06 | -0.04 | 0.01 | 1.00 | 0.91 | 0.77 | -0.37 | 0.14 | -0.07 | 1.587 | 0.281 | 27.10 | 6.4 |
| 9.6 | 2.56 | 2.37 | 2.56 | -0.05 | -0.10 | 0.08 | 0.98 | 0.83 | 0.81 | -0.38 | 0.07 | -0.08 | 1.604 | 0.272 | 26.48 | 6.5 |
| 9.7 | 2.51 | 2.42 | 2.52 | -0.02 | -0.10 | 0.10 | 1.09 | 0.87 | 0.95 | -0.43 | 0.03 | -0.03 | 1.604 | 0.301 | 29.63 | 6.8 |
| 9.8 | 2.31 | 2.39 | 2.33 | 0.05 | -0.10 | 0.12 | 1.06 | 0.89 | 0.92 | -0.46 | -0.04 | 0.01 | 1.561 | 0.306 | 30.38 | 6.3 |
| 9.9 | 2.16 | 2.28 | 2.29 | 0.18 | 0.00 | 0.10 | 0.92 | 0.94 | 0.82 | -0.52 | -0.05 | 0.04 | 1.527 | 0.293 | 29.38 | 6.0 |
| 10.0 | 2.06 | 2.08 | 2.15 | 0.38 | -0.03 | 0.11 | 0.64 | 0.76 | 0.70 | -0.39 | 0.02 | 0.08 | 1.468 | 0.238 | 24.16 | 4.9 |
| 10.1 | 2.22 | 2.12 | 2.24 | 0.40 | -0.07 | 0.06 | 0.37 | 0.47 | 0.44 | -0.19 | -0.04 | 0.14 | 1.488 | 0.143 | 14.64 | 4.3 |
| 10.2 | 2.38 | 2.27 | 2.39 | 0.33 | 0.02 | -0.02 | 0.26 | 0.30 | 0.41 | -0.05 | -0.08 | 0.13 | 1.535 | 0.105 | 10.87 | 4.6 |
| 10.3 | 2.51 | 2.42 | 2.38 | 0.22 | 0.05 | -0.05 | 0.14 | 0.21 | 0.34 | 0.01 | -0.01 | 0.10 | 1.563 | 0.072 | 7.55 | 4.9 |
| 10.4 | 2.72 | 2.57 | 2.48 | 0.14 | 0.02 | -0.09 | 0.04 | 0.11 | 0.14 | 0.01 | 0.02 | 0.06 | 1.610 | 0.030 | 3.12 | 5.5 |
| 10.5 | 2.92 | 2.77 | 2.70 | 0.10 | 0.01 | -0.08 | 0.02 | 0.05 | 0.06 | 0.00 | 0.02 | 0.01 | 1.673 | 0.013 | 1.35 | 6.3 |
| 10.6 | 3.09 | 2.95 | 2.88 | 0.08 | 0.00 | -0.05 | 0.02 | 0.05 | 0.05 | -0.01 | 0.02 | 0.00 | 1.725 | 0.011 | 1.21 | 7.1 |
| 10.7 | 3.28 | 3.13 | 3.06 | 0.06 | -0.01 | -0.05 | 0.02 | 0.03 | 0.04 | 0.00 | 0.01 | 0.00 | 1.776 | 0.008 | 0.91 | 7.8 |
| 10.8 | 3.48 | 3.33 | 3.26 | 0.04 | -0.01 | -0.05 | 0.03 | 0.05 | 0.06 | -0.01 | 0.01 | -0.01 | 1.832 | 0.012 | 1.31 | 8.6 |
| 10.9 | 3.70 | 3.54 | 3.48 | 0.02 | -0.01 | -0.04 | 0.06 | 0.09 | 0.14 | 0.00 | 0.00 | -0.03 | 1.891 | 0.026 | 2.83 | 9.5 |
| 11.0 | 3.96 | 3.79 | 3.63 | -0.03 | 0.00 | -0.03 | 0.14 | 0.16 | 0.30 | 0.01 | 0.00 | -0.02 | 1.948 | 0.052 | 5.76 | 10.4 |
| 11.1 | 4.22 | 4.04 | 3.70 | -0.07 | -0.01 | -0.03 | 0.27 | 0.31 | 0.42 | -0.04 | 0.02 | -0.03 | 1.999 | 0.083 | 9.36 | 11.2 |
| 11.2 | 4.54 | 4.27 | 3.79 | -0.06 | -0.04 | -0.01 | 0.48 | 0.52 | 0.51 | -0.10 | 0.00 | -0.03 | 2.053 | 0.122 | 13.86 | 12.0 |
| 11.3 | 4.76 | 4.49 | 3.91 | 0.00 | -0.03 | -0.01 | 0.88 | 0.79 | 0.58 | -0.14 | -0.02 | 0.00 | 2.102 | 0.178 | 20.40 | 12.9 |
| 11.4 | 4.81 | 4.64 | 4.05 | 0.06 | -0.03 | -0.06 | 1.27 | 1.19 | 0.71 | -0.10 | -0.04 | 0.00 | 2.136 | 0.247 | 28.55 | 13.6 |
| 11.5 | 4.78 | 4.58 | 4.17 | 0.08 | 0.02 | -0.07 | 1.62 | 1.62 | 0.85 | -0.02 | -0.08 | -0.06 | 2.147 | 0.317 | 36.95 | 14.2 |
| 11.6 | 4.69 | 4.41 | 4.29 | 0.02 | 0.09 | -0.03 | 1.94 | 1.88 | 1.01 | 0.07 | -0.05 | -0.10 | 2.145 | 0.375 | 44.10 | 14.5 |
| 11.7 | 4.51 | 4.27 | 4.40 | -0.08 | 0.11 | 0.00 | 2.16 | 2.09 | 1.18 | 0.05 | 0.04 | -0.09 | 2.138 | 0.424 | 50.24 | 14.8 |
| 11.8 | 4.41 | 4.08 | 4.52 | -0.11 | 0.03 | 0.01 | 2.31 | 2.19 | 1.38 | -0.01 | 0.11 | -0.09 | 2.132 | 0.460 | 54.96 | 15.0 |
| 11.9 | 4.31 | 4.03 | 4.64 | -0.10 | -0.05 | 0.04 | 2.41 | 2.19 | 1.64 | 0.00 | 0.06 | -0.10 | 2.137 | 0.487 | 58.71 | 15.3 |
| 12.0 | 4.33 | 4.14 | 4.72 | -0.14 | -0.03 | 0.07 | 2.54 | 2.30 | 1.99 | 0.03 | 0.00 | -0.09 | 2.162 | 0.526 | 63.96 | 15.9 |
| 12.1 | 4.32 | 4.20 | 4.64 | -0.24 | -0.01 | 0.11 | 2.75 | 2.58 | 2.36 | -0.01 | 0.01 | -0.06 | 2.175 | 0.589 | 72.26 | 16.6 |
| 12.2 | 4.29 | 4.12 | 4.54 | -0.25 | -0.02 | 0.10 | 3.01 | 2.92 | 2.58 | -0.11 | 0.00 | -0.01 | 2.178 | 0.652 | 80.59 | 17.2 |
| 12.3 | 4.19 | 3.93 | 4.54 | -0.26 | -0.03 | 0.08 | 3.33 | 3.23 | 2.91 | -0.15 | -0.01 | -0.02 | 2.178 | 0.724 | 90.28 | 18.0 |
| 12.4 | 3.93 | 3.61 | 4.33 | -0.25 | 0.00 | 0.13 | 3.67 | 3.49 | 3.34 | -0.25 | -0.04 | -0.03 | 2.149 | 0.814 | 102.27 | 18.8 |
| 12.5 | 3.57 | 3.29 | 4.00 | -0.16 | 0.01 | 0.19 | 3.85 | 3.53 | 3.60 | -0.31 | -0.03 | 0.04 | 2.094 | 0.874 | 110.76 | 19.0 |
| 12.6 | 3.20 | 3.05 | 3.64 | -0.08 | 0.07 | 0.13 | 3.87 | 3.59 | 3.79 | -0.28 | -0.04 | 0.16 | 2.036 | 0.921 | 117.67 | 19.1 |
| 12.7 | 3.00 | 2.78 | 3.29 | -0.09 | 0.09 | 0.02 | 3.79 | 3.59 | 3.83 | -0.22 | 0.04 | 0.14 | 1.979 | 0.944 | 121.45 | 18.9 |
| 12.8 | 2.90 | 2.58 | 3.03 | -0.10 | 0.07 | 0.01 | 3.80 | 3.49 | 3.84 | -0.24 | 0.08 | 0.13 | 1.937 | 0.957 | 124.18 | 18.8 |
| 12.9 | 2.78 | 2.52 | 2.81 | -0.11 | 0.02 | -0.08 | 3.87 | 3.42 | 3.78 | -0.26 | 0.13 | 0.12 | 1.908 | 0.967 | 126.48 | 18.7 |
| 13.0 | 2.64 | 2.45 | 2.68 | -0.09 | -0.06 | -0.09 | 4.00 | 3.48 | 3.81 | -0.30 | 0.12 | -0.01 | 1.892 | 0.995 | 131.08 | 19.1 |
| 13.1 | 2.36 | 2.28 | 2.47 | -0.04 | -0.08 | 0.03 | 4.12 | 3.53 | 3.86 | -0.29 | 0.07 | -0.02 | 1.854 | 1.034 | 137.34 | 19.5 |
| 13.2 | 2.03 | 2.14 | 2.26 | -0.04 | -0.11 | 0.04 | 4.13 | 3.51 | 3.84 | -0.27 | 0.05 | 0.08 | 1.807 | 1.058 | 141.60 | 19.7 |
| 13.3 | 1.77 | 2.03 | 2.05 | -0.02 | -0.11 | -0.03 | 3.98 | 3.51 | 3.86 | -0.28 | -0.01 | 0.09 | 1.762 | 1.073 | 144.70 | 19.7 |
| 13.4 | 1.66 | 1.91 | 1.82 | 0.01 | -0.09 | -0.05 | 3.91 | 3.51 | 3.74 | -0.23 | -0.05 | 0.04 | 1.722 | 1.079 | 146.61 | 19.7 |
| 13.5 | 1.46 | 1.81 | 1.77 | -0.05 | -0.02 | -0.03 | 3.88 | 3.53 | 3.68 | -0.18 | -0.06 | 0.03 | 1.694 | 1.091 | 149.27 | 19.8 |
| 13.6 | 1.27 | 1.68 | 1.61 | -0.12 | -0.03 | -0.03 | 3.75 | 3.55 | 3.73 | -0.21 | -0.02 | 0.05 | 1.658 | 1.109 | 152.81 | 20.0 |
| 13.7 | 1.15 | 1.55 | 1.37 | -0.17 | -0.02 | -0.05 | 3.64 | 3.59 | 3.69 | -0.28 | -0.03 | 0.04 | 1.619 | 1.124 | 156.09 | 20.3 |
| 13.8 | 1.04 | 1.36 | 1.18 | -0.18 | -0.03 | -0.04 | 3.53 | 3.63 | 3.56 | -0.38 | -0.02 | 0.03 | 1.575 | 1.134 | 158.66 | 20.4 |
| 13.9 | 0.98 | 1.12 | 1.07 | -0.11 | -0.04 | -0.05 | 3.43 | 3.63 | 3.42 | -0.45 | -0.06 | 0.06 | 1.534 | 1.139 | 160.53 | 20.5 |
| 14.0 | 0.89 | 0.87 | 0.98 | -0.07 | 0.02 | -0.11 | 3.36 | 3.53 | 3.31 | -0.49 | -0.08 | 0.04 | 1.489 | 1.142 | 162.01 | 20.5 |
| 14.1 | 0.85 | 0.72 | 0.95 | -0.01 | 0.06 | -0.12 | 3.29 | 3.40 | 3.22 | -0.55 | -0.03 | -0.02 | 1.457 | 1.133 | 161.98 | 20.3 |
| 14.2 | 0.77 | 0.55 | 0.87 | 0.08 | 0.03 | -0.10 | 3.30 | 3.28 | 3.22 | -0.58 | 0.03 | -0.07 | 1.428 | 1.144 | 164.64 | 20.6 |
| 14.3 | 0.64 | 0.43 | 0.73 | 0.18 | -0.01 | -0.05 | 3.25 | 3.12 | 3.14 | -0.59 | 0.00 | -0.07 | 1.383 | 1.145 | 165.99 | 20.7 |
| 14.4 | 0.53 | 0.34 | 0.67 | 0.28 | 0.01 | -0.04 | 3.24 | 2.99 | 3.07 | -0.57 | 0.00 | -0.06 | 1.353 | 1.147 | 167.41 | 20.9 |
| 14.5 | 0.28 | 0.26 | 0.52 | 0.37 | 0.00 | -0.03 | 3.17 | 2.87 | 3.05 | -0.49 | 0.00 | -0.08 | 1.305 | 1.161 | 170.63 | 21.5 |
| 14.6 | 0.13 | 0.14 | 0.38 | 0.41 | 0.00 | -0.02 | 2.92 | 2.76 | 2.88 | -0.42 | -0.01 | -0.08 | 1.241 | 1.150 | 170.18 | 21.7 |
| 14.7 | 0.14 | 0.05 | 0.33 | 0.45 | 0.03 | 0.00 | 2.74 | 2.55 | 2.77 | -0.35 | 0.00 | -0.10 | 1.197 | 1.122 | 167.24 | 21.3 |
| 14.8 | 0.14 | 0.05 | 0.26 | 0.46 | 0.03 | 0.04 | 2.66 | 2.38 | 2.64 | -0.25 | 0.04 | -0.09 | 1.165 | 1.099 | 164.85 | 21.0 |
| 14.9 | 0.06 | 0.03 | 0.24 | 0.42 | -0.02 | 0.08 | 2.60 | 2.25 | 2.57 | -0.19 | 0.06 | -0.08 | 1.137 | 1.088 | 164.28 | 21.0 |
| 15.0 | -0.07 | 0.04 | 0.13 | 0.41 | -0.05 | 0.11 | 2.47 | 2.11 | 2.50 | -0.15 | 0.03 | -0.02 | 1.094 | 1.078 | 163.95 | 21.2 |
| 15.5 | 0.01 | 0.16 | 0.09 | 0.21 | -0.03 | 0.02 | 1.73 | 1.50 | 1.74 | -0.02 | -0.04 | 0.00 | 0.935 | 0.886 | 139.22 | 17.5 |
| 16.0 | 0.22 | 0.44 | 0.22 | 0.20 | -0.01 | 0.01 | 1.39 | 1.40 | 1.40 | -0.06 | -0.02 | 0.02 | 0.928 | 0.752 | 122.00 | 13.6 |
| 16.5 | 0.37 | 0.44 | 0.40 | 0.21 | 0.02 | 0.00 | 1.19 | 1.17 | 1.13 | -0.02 | 0.01 | 0.03 | 0.903 | 0.643 | 107.61 | 10.8 |
| 17.0 | 0.51 | 0.58 | 0.64 | 0.21 | 0.02 | -0.02 | 1.03 | 0.96 | 0.96 | 0.03 | -0.02 | 0.00 | 0.925 | 0.530 | 91.40 | 7.5 |
| 17.5 | 0.66 | 0.75 | 0.80 | 0.17 | 0.00 | -0.01 | 0.91 | 0.83 | 0.93 | -0.02 | 0.04 | -0.02 | 0.972 | 0.457 | 81.12 | 5.3 |
| 18.0 | 0.88 | 0.95 | 0.94 | 0.18 | 0.01 | -0.01 | 0.85 | 0.77 | 0.96 | 0.05 | 0.03 | -0.01 | 1.044 | 0.412 | 75.16 | 4.1 |
| 18.5 | 0.99 | 1.13 | 1.01 | 0.14 | -0.01 | 0.00 | 0.84 | 0.80 | 0.94 | 0.03 | 0.00 | -0.02 | 1.093 | 0.392 | 73.59 | 3.7 |
| 19.0 | 1.15 | 1.25 | 1.10 | 0.16 | -0.01 | 0.02 | 0.86 | 0.89 | 0.88 | 0.02 | 0.00 | -0.01 | 1.146 | 0.382 | 73.61 | 3.6 |
| 19.5 | 1.18 | 1.28 | 1.19 | 0.17 | -0.01 | 0.01 | 1.06 | 1.07 | 1.03 | 0.02 | -0.03 | 0.03 | 1.190 | 0.443 | 87.65 | 4.7 |
| 20.0 | 1.18 | 1.21 | 1.18 | 0.20 | -0.02 | 0.01 | 1.17 | 1.14 | 1.13 | 0.08 | 0.02 | 0.02 | 1.192 | 0.481 | 97.52 | 5.4 |
| 20.5 | 0.97 | 1.16 | 1.06 | 0.16 | -0.02 | -0.01 | 1.29 | 1.24 | 1.16 | 0.10 | 0.02 | 0.00 | 1.160 | 0.530 | 110.18 | 6.3 |
| 21.0 | 0.94 | 1.00 | 1.02 | 0.15 | 0.00 | -0.01 | 1.24 | 1.33 | 1.18 | 0.13 | -0.03 | 0.03 | 1.137 | 0.550 | 117.02 | 6.7 |
| 21.5 | 0.80 | 0.85 | 0.95 | 0.06 | -0.01 | -0.02 | 1.24 | 1.35 | 1.19 | 0.21 | -0.02 | -0.02 | 1.094 | 0.575 | 125.28 | 7.2 |
| 22.0 | 0.73 | 0.77 | 0.97 | -0.02 | -0.01 | 0.00 | 1.18 | 1.16 | 1.17 | 0.17 | 0.03 | 0.02 | 1.063 | 0.551 | 122.78 | 6.8 |
| 22.5 | 0.74 | 0.77 | 0.93 | -0.05 | 0.02 | 0.01 | 1.04 | 1.07 | 1.12 | 0.12 | -0.03 | -0.02 | 1.041 | 0.517 | 117.82 | 6.1 |
| 23.0 | 0.77 | 0.80 | 0.84 | -0.07 | 0.03 | -0.03 | 0.99 | 1.04 | 1.13 | 0.08 | 0.00 | -0.04 | 1.032 | 0.511 | 119.20 | 6.0 |
| 23.5 | 0.78 | 0.81 | 0.84 | -0.07 | 0.01 | 0.01 | 1.04 | 1.02 | 1.10 | 0.02 | 0.03 | 0.03 | 1.033 | 0.510 | 121.46 | 6.0 |
| 24.0 | 0.83 | 0.90 | 0.84 | -0.05 | -0.03 | -0.02 | 0.99 | 1.09 | 1.17 | -0.05 | 0.02 | 0.00 | 1.059 | 0.512 | 124.54 | 5.9 |
| 24.5 | 0.77 | 0.80 | 0.74 | 0.05 | -0.04 | 0.01 | 1.08 | 1.08 | 1.22 | 0.01 | 0.03 | 0.02 | 1.033 | 0.546 | 135.52 | 6.8 |
| 25.0 | 0.72 | 0.74 | 0.60 | 0.06 | -0.01 | -0.02 | 1.11 | 1.10 | 1.13 | 0.02 | -0.03 | -0.02 | 0.998 | 0.557 | 141.10 | 7.3 |

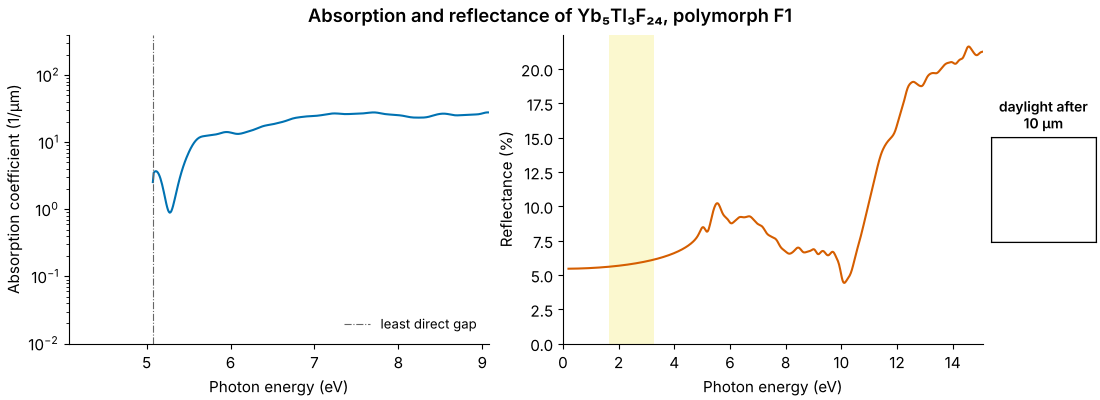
Ordering F1-3 (P1). The absorption coefficient of the mean permittivity (left), and the reflectance face on as a mean over polarisations, smoothed by 0.05 eV (middle), moved up by 1.43 eV to HSE06's gap. Yellow marks the visible range. The square is the colour of daylight after 10 µm of the crystal, with no loss to reflection.

Daylight that has passed 10 µm of the crystal has the CIELAB coordinates L* 100, a* 0, b* 0, which is colourless. With no shift it has L* 100, a* 0, b* 0, which is colourless. Daylight and the eye are the CIE's standards, D65 and the observer of 1931.

These are the most prominent peaks of the mean ε₂ between bands below 15 eV, after smoothing by 0.1 eV. The shares are those of the transitions within 0.25 eV of each, by the shells on which they start and end.

| Energy (eV) | ε₂ | Largest shares |
| --- | --- | --- |
| 7.16 | 1.23 | F p → Tl s 34%, F p → F p 20% and Yb f → Tl s 13% |
| 13.16 | 3.81 | F p → Yb d 51%, Yb f → Yb d 18% and F p → F p 9% |

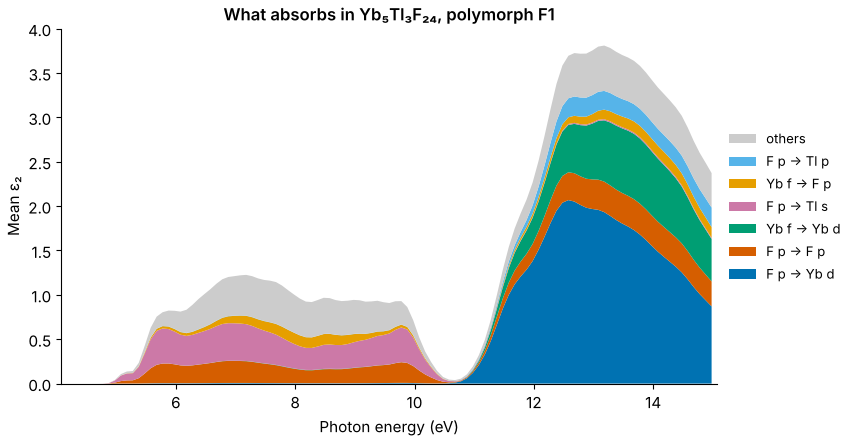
Ordering F1-3 (P1). The mean ε₂, moved up by 1.43 eV to HSE06's gap, smoothed by 0.1 eV and split by the shells on which its transitions start and end. The shares are those at the coarser mesh's points, by the states' weights in the atoms' spheres.

#### Energy loss and films

A fast electron loses energy in proportion to −Im(1/ε), which peaks at a plasmon, where ε₁ passes through zero. A peak at which ε₁ stays far from zero comes from transitions between bands, and the main plasmon can lie above the range shown. Local fields, which are left out, move such peaks, and transitions above 30 eV count here only by their static part.

A free-standing film of thickness d passes the share |(1 − r²) e^(iδ) / (1 − r² e^(2iδ))|² of the light, with r = (√ε − 1)/(√ε + 1) and δ = 2π √ε d/λ. The table gives it in %, for the mean permittivity.

| Wavelength (nm) | 50 nm | 200 nm | 1000 nm |
| --- | --- | --- | --- |
| 193 | 37.4 | 2.4 | 0.0 |
| 248 | 81.8 | 98.7 | 80.3 |
| 355 | 78.1 | 96.1 | 80.1 |
| 405 | 80.0 | 81.3 | 94.8 |
| 486 | 83.4 | 82.9 | 87.3 |
| 589 | 87.0 | 97.4 | 79.7 |
| 656 | 88.9 | 100.0 | 99.4 |
| 1064 | 95.1 | 81.9 | 99.7 |
| 1550 | 97.5 | 81.4 | 98.5 |
| 2500 | 99.0 | 88.6 | 86.9 |

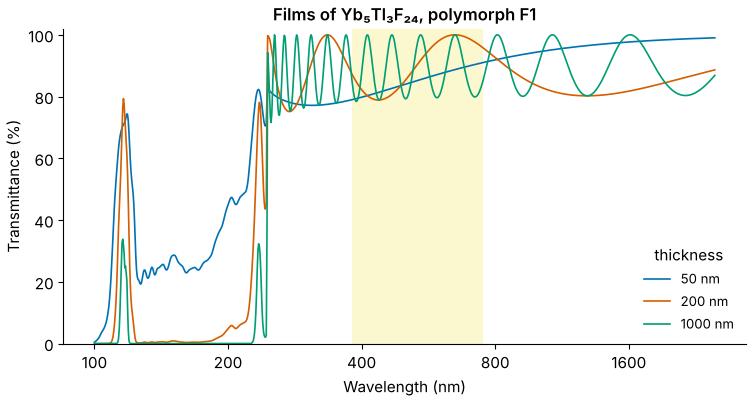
Ordering F1-3 (P1). The transmittance of free-standing films of fine grains, with their interference fringes, moved up by 1.43 eV to HSE06's gap. Yellow marks the visible range.

#### Refractive index

Under the gap the principal indices are the roots of the tensor's eigenvalues, and the birefringence is the greatest less the least. The lattice's part, which lowers the index in the infrared, is left out.

| Wavelength (nm) | Least | Middle | Greatest | Mean | Birefringence |
| --- | --- | --- | --- | --- | --- |
| 355 | 1.638 | 1.657 | 1.701 | 1.666 | 0.062 |
| 405 | 1.623 | 1.642 | 1.685 | 1.650 | 0.061 |
| 486 | 1.610 | 1.628 | 1.670 | 1.636 | 0.060 |
| 589 | 1.601 | 1.619 | 1.660 | 1.627 | 0.059 |
| 656 | 1.597 | 1.615 | 1.656 | 1.623 | 0.059 |
| 1064 | 1.589 | 1.606 | 1.647 | 1.614 | 0.058 |
| 1550 | 1.586 | 1.604 | 1.644 | 1.611 | 0.058 |
| 2500 | 1.585 | 1.602 | 1.642 | 1.610 | 0.057 |
| 5000 | 1.584 | 1.602 | 1.642 | 1.609 | 0.057 |

The Abbe number is (n₅₈₉ − 1)/(n₄₈₆ − n₆₅₆) = 0.6266/0.01288 = 49. Infrared phonons and excitons, which are missing, would both lower it.

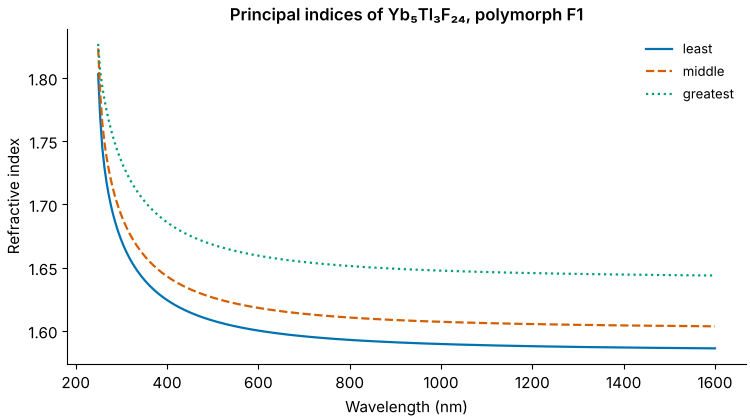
Ordering F1-3 (P1). The three principal refractive indices where the crystal doesn't absorb by direct transitions, moved up by 1.43 eV to HSE06's gap. The lattice's part is left out.

Up to 3.81 eV the mean permittivity fits Sellmeier's form n² = 1.9471 + 0.6423 λ²/(λ² − 0.02825), with λ in µm, and misses by 1.9e-04 as a root mean square. From it come the group index, n − λ dn/dλ, and the dispersion of the group velocity, λ³/(2πc²) d²n/dλ². The lattice's part, which turns the dispersion negative in the infrared, is left out.

| Wavelength (nm) | Index | Group index | Dispersion (fs²/mm) |
| --- | --- | --- | --- |
| 355 | 1.666 | 1.809 | 367 |
| 405 | 1.650 | 1.748 | 265 |
| 486 | 1.636 | 1.697 | 183 |
| 589 | 1.627 | 1.665 | 132 |
| 656 | 1.623 | 1.653 | 113 |
| 1064 | 1.614 | 1.625 | 61 |
| 1550 | 1.612 | 1.616 | 40 |
| 2500 | 1.610 | 1.612 | 24 |

#### Error bars

Each value was found again from the coarser mesh's spectrum, and its error bar is the size of the change. That covers the sampling of the Brillouin zone alone. The last column has each value with r²SCAN+rVV10+U's own gap, and so shows how much it hangs on the functional. Neither covers excitons, local fields or the lattice's motion.

|  | Finer mesh | Coarser mesh | ± | With no shift |
| --- | --- | --- | --- | --- |
| Mean electronic permittivity after the shift | 2.589 | 2.596 | 0.007 | 2.790 |
| Least principal permittivity | 2.509 | 2.516 | 0.007 | 2.698 |
| Greatest principal permittivity | 2.694 | 2.701 | 0.007 | 2.908 |
| Mean index at 589 nm | 1.6266 | 1.6292 | 0.0025 | 1.7030 |
| Birefringence at 589 nm without local fields | 0.0593 | 0.0593 | 0.0000 | 0.0666 |
| Abbe number | 48.6 | 47.2 | 1.4 | 26.4 |
| Energy at which absorption first reaches 1 per µm (eV) | 5.075 | 5.075 | 0.000 | 3.648 |
| Absorption 0.5 eV above the least direct gap (1/µm) | 10.17 | 4.81 | 5.37 | 7.49 |
| Absorption 1 eV above the least direct gap (1/µm) | 13.32 | 15.60 | 2.29 | 10.05 |
| Reflectance at 589 nm (%) | 5.69 | 5.73 | 0.04 | 6.77 |

### Ordering S521 (P1)

#### Set-up

The cell has 32 atoms, and these vectors in Å, which fix the axes x, y and z and all fractional coordinates: a₁ = (7.5911, 0.0000, 0.0000); a₂ = (-2.1145, 7.2963, 0.0000); a₃ = (-2.7396, -3.6379, 6.8138). The ground state is that of r²SCAN+rVV10 in VASP, at 600 eV on a 3×3×3 mesh, with 333 valence electrons. A Hubbard U − J of 4.5 eV on the f shell of Yb is added, as calculated in VASP for this composition, chosen within the range tried to match HSE06's moment, and the structure is kept as it was relaxed, without a U and with the relaxation's own spins. The spins are collinear, with opposed sublattices, as in the relaxation, which need not be the lowest order.

```
       N       E                     dE             d eps       ncg     rms          rms(c)
DAV:   1    -0.506506889580E+03   -0.50651E+03   -0.65211E-04 14955   0.189E-01    0.197E-01
DAV:   2    -0.506506907844E+03   -0.18264E-04   -0.17795E-04 12399   0.937E-02    0.214E-01
DAV:   3    -0.506506910834E+03   -0.29900E-05   -0.30637E-05  9564   0.413E-02    0.220E-01
DAV:   4    -0.506506911912E+03   -0.10781E-05   -0.15113E-05  9510   0.409E-02    0.243E-01
DAV:   5    -0.506506914432E+03   -0.25201E-05   -0.11214E-05  9492   0.768E-02
   1 F= -.50650691E+03 E0= -.50650691E+03  d E =-.567354-115  mag=     3.0000
```

Its density was then held while many empty bands were found on other meshes. ε₂ is the sum of the squared dipoles of all the vertical transitions at each energy, broadened by Gaussians of 0.1 eV, since tetrahedra need too much memory in so large a cell. This treats electrons and holes as independent, so it has no excitons, no local fields and no transitions that need a phonon. These are the optical run's main settings.

```
ENCUT = 600
NBANDS = 286
ISMEAR = 0
SIGMA = 0.1
ISPIN = 2
LDAU = True
LDAUL = -1 3 -1
LDAUU = 0.0 4.5 0.0
METAGGA = R2SCAN
LUSE_VDW = True
BPARAM = 11.95
CPARAM = 0.0093
ICHARG = 11
LOPTICS = True
OMEGAMAX = 120
NEDOS = 12001
CSHIFT = 1e-06
```

#### Convergence

On the 2×2×2 mesh VASP's real part begins with the static tensor:

```
  frequency dependent      REAL DIELECTRIC FUNCTION (independent particle, no local field effects) density-density
     E(ev)        X           Y           Z
    0.000000    2.817551    2.753685    2.739158
```

On the 3×3×3 mesh VASP's real part begins with the static tensor:

```
  frequency dependent      REAL DIELECTRIC FUNCTION (independent particle, no local field effects) density-density
     E(ev)        X           Y           Z
    0.000000    2.831004    2.765536    2.755353
```

| Mesh | Distinct points | Bands | Complete to (eV) | Least direct gap (eV) | ε₁(0) along x | Along y | Along z | Mean |
| --- | --- | --- | --- | --- | --- | --- | --- | --- |
| 2×2×2 | 8 | 288 | 28.57 | 3.637 | 2.817 | 2.754 | 2.739 | 2.770 |
| 3×3×3 | 14 | 300 | 30.01 | 3.637 | 2.831 | 2.765 | 2.755 | 2.784 |

A run is complete up to its top band's lowest level, measured from the valence top. VASP rounds the number of bands up to suit its processors, so two meshes can have unlike numbers. The finer mesh is the one used from here on. As a check, the static limit was also summed directly from the dipoles at the mesh's points, as ε = 1 + (8π e²/V) Σ w r²/ΔE, where r² is the squared dipole as a mean over x, y and z, with e² = 14.400 eV Å, V = 377.40 Å³ and w each point's weight with its spins. That gives 2.784, against 2.784 from VASP. Up to 26 eV, where both runs are complete, this sum is 2.576 on the coarser mesh and 2.566 on the finer. The table shows how this sum and the oscillator strengths build up with the transitions' energy.

| Up to (eV) | ε₁(0) so far | Electrons' worth of strength |
| --- | --- | --- |
| 4 | 1.011 | 0.04 |
| 5 | 1.117 | 0.64 |
| 6 | 1.254 | 1.77 |
| 7 | 1.354 | 2.92 |
| 8 | 1.435 | 4.16 |
| 9 | 1.485 | 5.13 |
| 10 | 1.504 | 5.62 |
| 11 | 1.641 | 9.80 |
| 12 | 1.846 | 17.26 |
| 14 | 2.137 | 30.43 |
| 16 | 2.241 | 36.71 |
| 18 | 2.307 | 41.98 |
| 20 | 2.387 | 49.92 |
| 22 | 2.455 | 58.05 |
| 24 | 2.515 | 66.79 |
| 26 | 2.566 | 75.53 |
| 28 | 2.606 | 83.47 |
| 30 | 2.639 | 90.89 |
| all | 2.784 | 137.12 |

A complete set of bands would give about the cell's 333 electrons, so 196 are missing, all in transitions above 30.01 eV. One electron's strength at the energy ΔE adds (4π e² ħ²/mV)/ΔE² = 3.65 eV²/ΔE² to the static permittivity. So the permittivity here is too low, by at most 196 × 3.65/30.01² = 0.79, and by less as far as those transitions lie higher.

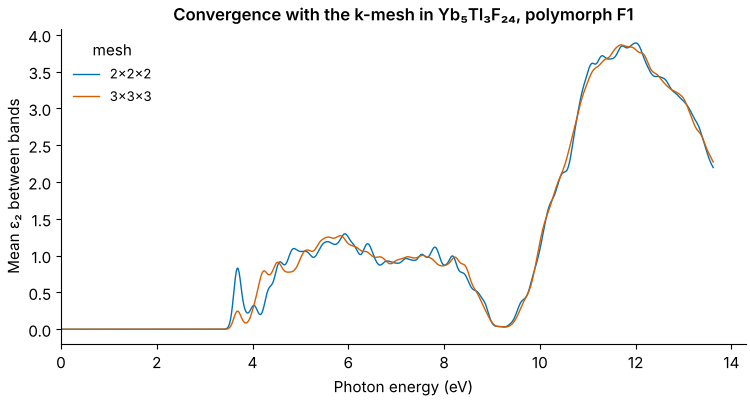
Ordering S521 (P1). The mean ε₂ of transitions between bands on each k-mesh, as calculated, with no shift and no further smoothing.

#### The gap

The band edges were sought on the finer mesh and in a further run at the held density, at Γ and at the points where the band edges lay without a U. These are VASP's levels in eV round the gap, where the edges and the least direct gap lie.

```
 spin component 2
 k-point     3 :       0.5000    0.5000   -0.5000
  band No.  band energies     occupation
    164       0.1257      1.00000
    165       0.1947      1.00000
    166       4.7347      0.00000
    167       4.7565      0.00000
 spin component 1
 k-point     1 :       0.0000    0.0000    0.0000
  band No.  band energies     occupation
    167       0.0900      1.00000
    168       0.1023      1.00000
    169       3.7590      0.00000
    170       4.7752      0.00000
 spin component 2
 k-point     1 :       0.0000    0.0000    0.0000
  band No.  band energies     occupation
    164       0.0859      1.00000
    165       0.1244      1.00000
    166       3.7612      0.00000
    167       4.7344      0.00000
```

So r²SCAN+rVV10+U has the valence top at (0.5, 0.5, -0.5), spin 2 and the conduction bottom at Γ, spin 1, and its gap is 3.7590 − 0.1947 = 3.564 eV. The least direct gap is 3.637 eV, at Γ, spin 2.

A semilocal functional tends to make gaps too narrow, so the levels were calculated again in the hybrid HSE06, with no U. A gap needs fewer k-points than a spectrum does. It was run at 500 eV on a 2×2×2 mesh, with the points where the band edges lay without a U added at no weight where the mesh lacks them. r²SCAN+U was run first with the same settings and no rVV10, to give the starting orbitals and a gap to compare with.

```
 spin component 1
 k-point     1 :       0.0000    0.0000    0.0000
  band No.  band energies     occupation
    167       0.0890      1.00000
    168       0.1111      1.00000
    169       3.7856      0.00000
    170       4.7819      0.00000
 k-point     2 :       0.5000    0.0000    0.0000
  band No.  band energies     occupation
    167       0.0726      1.00000
    168       0.1354      1.00000
    169       4.4496      0.00000
    170       4.7588      0.00000
 k-point     3 :       0.0000    0.5000    0.0000
  band No.  band energies     occupation
    167       0.0805      1.00000
    168       0.1125      1.00000
    169       4.2027      0.00000
    170       4.7898      0.00000
 k-point     4 :       0.5000    0.5000    0.0000
  band No.  band energies     occupation
    167       0.0551      1.00000
    168       0.1067      1.00000
    169       4.5073      0.00000
    170       4.7887      0.00000
 k-point     5 :       0.0000    0.0000    0.5000
  band No.  band energies     occupation
    167       0.1108      1.00000
    168       0.1732      1.00000
    169       4.3636      0.00000
    170       4.8032      0.00000
 k-point     6 :       0.5000    0.0000    0.5000
  band No.  band energies     occupation
    167       0.0829      1.00000
    168       0.1563      1.00000
    169       4.6479      0.00000
    170       4.7538      0.00000
 k-point     7 :       0.0000    0.5000    0.5000
  band No.  band energies     occupation
    167       0.0933      1.00000
    168       0.1443      1.00000
    169       4.3917      0.00000
    170       4.7846      0.00000
 k-point     8 :       0.5000    0.5000    0.5000
  band No.  band energies     occupation
    167       0.1319      1.00000
    168       0.1910      1.00000
    169       4.7627      0.00000
    170       4.8675      0.00000
 k-point     9 :       0.2500    0.2500    0.0000
  band No.  band energies     occupation
    167       0.0736      1.00000
    168       0.1288      1.00000
    169       4.2791      0.00000
    170       4.7873      0.00000
 spin component 2
 k-point     1 :       0.0000    0.0000    0.0000
  band No.  band energies     occupation
    164       0.1085      1.00000
    165       0.1262      1.00000
    166       3.7905      0.00000
    167       4.7409      0.00000
 k-point     2 :       0.5000    0.0000    0.0000
  band No.  band energies     occupation
    164       0.0859      1.00000
    165       0.1520      1.00000
    166       4.4525      0.00000
    167       4.7241      0.00000
 k-point     3 :       0.0000    0.5000    0.0000
  band No.  band energies     occupation
    164       0.0927      1.00000
    165       0.1235      1.00000
    166       4.2081      0.00000
    167       4.7418      0.00000
 k-point     4 :       0.5000    0.5000    0.0000
  band No.  band energies     occupation
    164       0.0708      1.00000
    165       0.1185      1.00000
    166       4.5078      0.00000
    167       4.7342      0.00000
 k-point     5 :       0.0000    0.0000    0.5000
  band No.  band energies     occupation
    164       0.1161      1.00000
    165       0.1853      1.00000
    166       4.3789      0.00000
    167       4.7293      0.00000
 k-point     6 :       0.5000    0.0000    0.5000
  band No.  band energies     occupation
    164       0.0978      1.00000
    165       0.1715      1.00000
    166       4.6329      0.00000
    167       4.7411      0.00000
 k-point     7 :       0.0000    0.5000    0.5000
  band No.  band energies     occupation
    164       0.0991      1.00000
    165       0.1599      1.00000
    166       4.3749      0.00000
    167       4.7409      0.00000
 k-point     8 :       0.5000    0.5000    0.5000
  band No.  band energies     occupation
    164       0.1390      1.00000
    165       0.2045      1.00000
    166       4.7209      0.00000
    167       4.7507      0.00000
 k-point     9 :       0.2500    0.2500    0.0000
  band No.  band energies     occupation
    164       0.0903      1.00000
    165       0.1422      1.00000
    166       4.2847      0.00000
    167       4.7392      0.00000
```

Its gap is 3.7856 − 0.2045 = 3.581 eV, and its least direct gap among these few points 3.664 eV. The hybrid then took these settings and cycles.

```
ENCUT = 500
NBANDS = 180
ISPIN = 2
GGA = PE
LHFCALC = True
HFSCREEN = 0.20787
PRECFOCK = Fast
```

```
       N       E                     dE             d eps       ncg     rms          rms(c)
DAV:   1    -0.213197403577E+03   -0.21320E+03   -0.50396E+00  9120   0.289E+01    0.259E+01
DAV:   2    -0.213337436668E+03   -0.14003E+00   -0.12555E+00 11560   0.985E+00    0.319E+01
DAV:   3    -0.213382174760E+03   -0.44738E-01   -0.45868E-01 12520   0.398E+00    0.291E+01
DAV:   4    -0.213378321059E+03    0.38537E-02   -0.32054E-02 12340   0.202E+00    0.220E+01
DAV:   5    -0.213375221246E+03    0.30998E-02   -0.12051E-02 11100   0.125E+00    0.166E+01
DAV:   6    -0.213373683982E+03    0.15373E-02   -0.42637E-03  7300   0.914E-01    0.122E+01
DAV:   7    -0.213372829329E+03    0.85465E-03   -0.99248E-04  4440   0.695E-01    0.909E+00
DAV:   8    -0.213372389736E+03    0.43959E-03   -0.77774E-04  4460   0.508E-01    0.681E+00
DAV:   9    -0.213372241145E+03    0.14859E-03   -0.12283E-03  4740   0.399E-01
   1 F= -.21337224E+03 E0= -.21337224E+03  d E =-.778864E-39  mag=     3.0000
```

These are its levels at every point that was run.

```
 spin component 1
 k-point     1 :       0.0000    0.0000    0.0000
  band No.  band energies     occupation
    167      -0.9528      1.00000
    168      -0.9304      1.00000
    169       4.1536      0.00000
    170       5.5424      0.00000
 k-point     2 :       0.5000    0.0000    0.0000
  band No.  band energies     occupation
    167      -0.9805      1.00000
    168      -0.9123      1.00000
    169       4.8447      0.00000
    170       5.2521      0.00000
 k-point     3 :       0.0000    0.5000    0.0000
  band No.  band energies     occupation
    167      -0.9794      1.00000
    168      -0.9344      1.00000
    169       4.5762      0.00000
    170       5.5581      0.00000
 k-point     4 :       0.5000    0.5000    0.0000
  band No.  band energies     occupation
    167      -1.0113      1.00000
    168      -0.9514      1.00000
    169       4.9068      0.00000
    170       5.3183      0.00000
 k-point     5 :       0.0000    0.0000    0.5000
  band No.  band energies     occupation
    167      -0.9600      1.00000
    168      -0.8933      1.00000
    169       4.7605      0.00000
    170       5.2959      0.00000
 k-point     6 :       0.5000    0.0000    0.5000
  band No.  band energies     occupation
    167      -0.9673      1.00000
    168      -0.9016      1.00000
    169       5.0626      0.00000
    170       5.2908      0.00000
 k-point     7 :       0.0000    0.5000    0.5000
  band No.  band energies     occupation
    167      -0.9645      1.00000
    168      -0.9151      1.00000
    169       4.7839      0.00000
    170       5.3712      0.00000
 k-point     8 :       0.5000    0.5000    0.5000
  band No.  band energies     occupation
    167      -0.9428      1.00000
    168      -0.8737      1.00000
    169       5.2687      0.00000
    170       5.3543      0.00000
 k-point     9 :       0.2500    0.2500    0.0000
  band No.  band energies     occupation
    167      -0.9855      1.00000
    168      -0.9152      1.00000
    169       4.6610      0.00000
    170       5.5120      0.00000
 spin component 2
 k-point     1 :       0.0000    0.0000    0.0000
  band No.  band energies     occupation
    164      -0.9210      1.00000
    165      -0.9107      1.00000
    166       4.1572      0.00000
    167       5.4824      0.00000
 k-point     2 :       0.5000    0.0000    0.0000
  band No.  band energies     occupation
    164      -0.9594      1.00000
    165      -0.8857      1.00000
    166       4.8473      0.00000
    167       5.2495      0.00000
 k-point     3 :       0.0000    0.5000    0.0000
  band No.  band energies     occupation
    164      -0.9559      1.00000
    165      -0.9209      1.00000
    166       4.5809      0.00000
    167       5.4969      0.00000
 k-point     4 :       0.5000    0.5000    0.0000
  band No.  band energies     occupation
    164      -0.9775      1.00000
    165      -0.9331      1.00000
    166       4.9076      0.00000
    167       5.3046      0.00000
 k-point     5 :       0.0000    0.0000    0.5000
  band No.  band energies     occupation
    164      -0.9400      1.00000
    165      -0.8716      1.00000
    166       4.7720      0.00000
    167       5.2796      0.00000
 k-point     6 :       0.5000    0.0000    0.5000
  band No.  band energies     occupation
    164      -0.9403      1.00000
    165      -0.8789      1.00000
    166       5.0589      0.00000
    167       5.2907      0.00000
 k-point     7 :       0.0000    0.5000    0.5000
  band No.  band energies     occupation
    164      -0.9494      1.00000
    165      -0.8889      1.00000
    166       4.7718      0.00000
    167       5.3413      0.00000
 k-point     8 :       0.5000    0.5000    0.5000
  band No.  band energies     occupation
    164      -0.9257      1.00000
    165      -0.8501      1.00000
    166       5.2666      0.00000
    167       5.3221      0.00000
 k-point     9 :       0.2500    0.2500    0.0000
  band No.  band energies     occupation
    164      -0.9564      1.00000
    165      -0.8966      1.00000
    166       4.6656      0.00000
    167       5.4597      0.00000
```

The valence top lies at (0.5, 0.5, 0.5) in spin 2 and the conduction bottom at Γ in spin 1, so the gap is 4.1536 − (-0.8501) = 5.004 eV. Among these points the least direct gap is 5.068 eV, at Γ. At the same settings the hybrid thus changes the gap by +1.423 eV. Those settings, with no rVV10, a lower cutoff and fewer points, take the gap from r²SCAN+rVV10+U's 3.564 to 3.581 eV, which no error bar here covers. Against the gap of the spectrum's own bands, HSE06's lies 5.0037 − 3.5643 = 1.4394 eV higher. Moving all their empty levels up by that puts their least direct gap at 3.637 + 1.439 = 5.08 eV.

These are the gaps within each spin, from the levels of those two runs.

| Spin | r²SCAN+U (eV) | HSE06 (eV) | Change |
| --- | --- | --- | --- |
| 1 | 3.594 | 5.028 | +1.434 |
| 2 | 3.586 | 5.007 | +1.421 |

For an error bar both were run again on a 1×1×1 mesh. First r²SCAN+U, then HSE06:

```
 spin component 2
 k-point     3 :       0.5000    0.5000   -0.5000
  band No.  band energies     occupation
    164       0.1477      1.00000
    165       0.2131      1.00000
    166       4.7038      0.00000
    167       4.7599      0.00000
 spin component 1
 k-point     1 :       0.0000    0.0000    0.0000
  band No.  band energies     occupation
    167       0.1028      1.00000
    168       0.1234      1.00000
    169       3.7832      0.00000
    170       4.7771      0.00000
```

```
 spin component 2
 k-point     3 :       0.5000    0.5000   -0.5000
  band No.  band energies     occupation
    164      -0.8739      1.00000
    165      -0.7954      1.00000
    166       5.2618      0.00000
    167       5.2792      0.00000
 spin component 1
 k-point     1 :       0.0000    0.0000    0.0000
  band No.  band energies     occupation
    167      -0.9752      1.00000
    168      -0.9433      1.00000
    169       4.2008      0.00000
    170       5.5297      0.00000
```

Here the gaps are 3.7832 − 0.2131 = 3.570 eV and 4.2008 − (-0.7954) = 4.996 eV, so the hybrid's change is +1.426 eV. HSE06's gaps on the two meshes differ by |5.0037 − 4.9962| = 0.0075 eV.

Heavy atoms' orbitals make up part of the band edges, so r²SCAN+U was also run with spinors and spin–orbit coupling, self-consistently on a 2×2×2 mesh with the points where the band edges lay without a U added, and with the spins along z. These are the edges without the coupling, and then with it, where each level holds one electron.

```
 spin component 2
 k-point     8 :       0.5000    0.5000    0.5000
  band No.  band energies     occupation
    164       0.1383      1.00000
    165       0.2042      1.00000
    166       4.7151      0.00000
    167       4.7544      0.00000
 spin component 1
 k-point     1 :       0.0000    0.0000    0.0000
  band No.  band energies     occupation
    167       0.0894      1.00000
    168       0.1095      1.00000
    169       3.7855      0.00000
    170       4.7805      0.00000
```

```
 k-point     8 :       0.5000    0.5000    0.5000
  band No.  band energies     occupation
    330       0.1275      1.00000
    331       0.1317      1.00000
    332       0.1927      1.00000
    333       0.2013      1.00000
    334       4.7402      0.00000
    335       4.7691      0.00000
    336       4.7796      0.00000
    337       4.7920      0.00000
 k-point     1 :       0.0000    0.0000    0.0000
  band No.  band energies     occupation
    330       0.1009      1.00000
    331       0.1030      1.00000
    332       0.1286      1.00000
    333       0.1431      1.00000
    334       3.7855      0.00000
    335       3.7869      0.00000
    336       4.7321      0.00000
    337       4.7631      0.00000
```

The gap goes from 3.7855 − 0.2042 = 3.581 eV to 3.7855 − 0.2013 = 3.584 eV, a change of +0.003 eV. Added to HSE06's gap, that gives 5.01 eV. The spectrum below leaves the coupling out.

#### Which transitions are allowed

A transition's oscillator strength along an axis is f = ΔE |r|² / (ħ²/2m), with r the dipole between its two states, read from VASP's file WAVEDER. It is added up over degenerate levels, for one spin. ħ²/2m is 3.810 eV Å². Here and below, physical constants are CODATA's. V1 is the highest filled band and C1 the lowest empty one. Here a transition counts as allowed if f reaches 0.05 along some axis, as forbidden if it stays under 0.001, and as weak in between. These are the lowest at the points of the further run, among those from at most the 11 highest filled bands to at most the 7 lowest empty ones, with r²SCAN+rVV10+U's own energies.

At Γ:

| ΔE (eV) | Spin | From | To | r² along x, y, z (Å²) | f along x | f along y | f along z | Kind |
| --- | --- | --- | --- | --- | --- | --- | --- | --- |
| 3.637 | 2 | V1 (F p 93%) | C1 (Tl s 61% and F p 27%) | 0.0001, 0.0049, 0.1731 | 0.0001 | 0.0047 | 0.1652 | allowed |
| 3.657 | 1 | V1 (F p 98%) | C1 (Tl s 61% and F p 27%) | 0.0003, 0.0029, 0.2975 | 0.0003 | 0.0028 | 0.2855 | allowed |
| 3.669 | 1 | V2 (F p 95%) | C1 (Tl s 61% and F p 27%) | 0.1143, 0.2493, 0.0537 | 0.1100 | 0.2401 | 0.0517 | allowed |
| 3.675 | 2 | V2 (F p 95%) | C1 (Tl s 61% and F p 27%) | 0.0950, 0.1679, 0.1119 | 0.0916 | 0.1619 | 0.1079 | allowed |
| 3.680 | 2 | V3 (F p 94%) | C1 (Tl s 61% and F p 27%) | 0.0684, 0.1930, 0.0466 | 0.0661 | 0.1864 | 0.0450 | allowed |
| 3.692 | 1 | V3 (F p 98%) | C1 (Tl s 61% and F p 27%) | 0.0290, 0.0703, 0.0159 | 0.0281 | 0.0681 | 0.0154 | allowed |
| 3.711 | 2 | V4 (F p 94%) | C1 (Tl s 61% and F p 27%) | 0.0485, 0.0812, 0.2234 | 0.0473 | 0.0791 | 0.2175 | allowed |
| 3.727 | 1 | V4 (F p 97%) | C1 (Tl s 61% and F p 27%) | 0.0674, 0.1385, 0.2277 | 0.0659 | 0.1355 | 0.2227 | allowed |
| 3.811 | 2 | V5 (F p 89%) | C1 (Tl s 61% and F p 27%) | 0.0193, 0.0002, 0.0436 | 0.0193 | 0.0002 | 0.0436 | weak |
| 3.825 | 2 | V6 (F p 93%) | C1 (Tl s 61% and F p 27%) | 0.0089, 0.0004, 0.0996 | 0.0089 | 0.0004 | 0.1000 | allowed |
| 3.837 | 1 | V5 (F p 97%) | C1 (Tl s 61% and F p 27%) | 0.0135, 0.0032, 0.0014 | 0.0135 | 0.0032 | 0.0014 | weak |
| 3.843 | 2 | V7 (F p 92%) | C1 (Tl s 61% and F p 27%) | 0.0093, 0.0001, 0.0140 | 0.0094 | 0.0001 | 0.0141 | weak |

At (0.25, 0.25, 0):

| ΔE (eV) | Spin | From | To | r² along x, y, z (Å²) | f along x | f along y | f along z | Kind |
| --- | --- | --- | --- | --- | --- | --- | --- | --- |
| 4.132 | 2 | V1 (F p 95%) | C1 (Tl s 58% and F p 34%) | 0.0027, 0.0066, 0.0380 | 0.0029 | 0.0072 | 0.0412 | weak |
| 4.145 | 1 | V1 (F p 98%) | C1 (Tl s 58% and F p 34%) | 0.0040, 0.0078, 0.0442 | 0.0044 | 0.0085 | 0.0481 | weak |
| 4.182 | 2 | V2 (F p 94%) | C1 (Tl s 58% and F p 34%) | 0.0016, 0.0016, 0.0014 | 0.0018 | 0.0017 | 0.0016 | weak |
| 4.194 | 1 | V2 (F p 97%) | C1 (Tl s 58% and F p 34%) | 0.0006, 0.0022, 0.0016 | 0.0007 | 0.0024 | 0.0017 | weak |
| 4.203 | 2 | V3 (F p 94%) | C1 (Tl s 58% and F p 34%) | 0.0021, 0.0002, 0.0100 | 0.0023 | 0.0003 | 0.0110 | weak |
| 4.215 | 1 | V3 (F p 98%) | C1 (Tl s 58% and F p 34%) | 0.0018, 0.0003, 0.0117 | 0.0019 | 0.0003 | 0.0129 | weak |
| 4.254 | 2 | V4 (F p 96%) | C1 (Tl s 58% and F p 34%) | 0.0029, 0.0072, 0.0204 | 0.0032 | 0.0081 | 0.0228 | weak |
| 4.256 | 1 | V4 (F p 97%) | C1 (Tl s 58% and F p 34%) | 0.0023, 0.0080, 0.0201 | 0.0025 | 0.0090 | 0.0225 | weak |
| 4.315 | 2 | V5 (F p 93%) | C1 (Tl s 58% and F p 34%) | 0.0020, 0.0071, 0.0429 | 0.0023 | 0.0080 | 0.0486 | weak |
| 4.320 | 1 | V5 (F p 96%) | C1 (Tl s 58% and F p 34%) | 0.0016, 0.0053, 0.0317 | 0.0018 | 0.0060 | 0.0359 | weak |
| 4.350 | 2 | V6 (F p 83% and Yb f 15%) | C1 (Tl s 58% and F p 34%) | 0.0054, 0.0040, 0.0047 | 0.0062 | 0.0046 | 0.0054 | weak |
| 4.386 | 1 | V6 (F p 89%) | C1 (Tl s 58% and F p 34%) | 0.0110, 0.0002, 0.0088 | 0.0126 | 0.0003 | 0.0101 | weak |

At (0.5, 0.5, -0.5):

| ΔE (eV) | Spin | From | To | r² along x, y, z (Å²) | f along x | f along y | f along z | Kind |
| --- | --- | --- | --- | --- | --- | --- | --- | --- |
| 4.540 | 2 | V1 (F p 96%) | C1 (Yb f 92%) | 0.0000, 0.0001, 0.0001 | 0.0000 | 0.0002 | 0.0001 | forbidden |
| 4.562 | 2 | V1 (F p 96%) | C2 (Yb f 91%) | 0.0000, 0.0000, 0.0000 | 0.0000 | 0.0001 | 0.0000 | forbidden |
| 4.586 | 1 | V1 (F p 99%) | C1 (Yb f 84%) | 0.0000, 0.0023, 0.0011 | 0.0000 | 0.0028 | 0.0013 | weak |
| 4.598 | 2 | V1 (F p 96%) | C3 (Yb f 94%) | 0.0017, 0.0003, 0.0014 | 0.0020 | 0.0004 | 0.0016 | weak |
| 4.609 | 2 | V2 (F p 97%) | C1 (Yb f 92%) | 0.0005, 0.0023, 0.0000 | 0.0006 | 0.0028 | 0.0000 | weak |
| 4.615 | 2 | V1 (F p 96%) | C4 (Yb f 61%, Tl s 22% and F p 15%) | 0.0011, 0.0043, 0.0056 | 0.0013 | 0.0052 | 0.0068 | weak |
| 4.631 | 2 | V2 (F p 97%) | C2 (Yb f 91%) | 0.0001, 0.0003, 0.0035 | 0.0001 | 0.0003 | 0.0043 | weak |
| 4.648 | 1 | V2 (F p 99%) | C1 (Yb f 84%) | 0.0000, 0.0004, 0.0001 | 0.0000 | 0.0005 | 0.0001 | forbidden |
| 4.659 | 1 | V1 (F p 99%) | C2 (Tl s 48%, F p 31% and Yb f 16%) | 0.0000, 0.0030, 0.0121 | 0.0001 | 0.0036 | 0.0148 | weak |
| 4.664 | 2 | V1 (F p 96%) | C5 (Yb f 42%, Tl s 33% and F p 22%) | 0.0000, 0.0006, 0.0048 | 0.0000 | 0.0008 | 0.0059 | weak |
| 4.667 | 2 | V2 (F p 97%) | C3 (Yb f 94%) | 0.0003, 0.0002, 0.0000 | 0.0004 | 0.0003 | 0.0000 | forbidden |
| 4.684 | 2 | V2 (F p 97%) | C4 (Yb f 61%, Tl s 22% and F p 15%) | 0.0006, 0.0002, 0.0002 | 0.0007 | 0.0002 | 0.0002 | forbidden |

The lowest transition, at Γ, goes from F p 93% to Tl s 61% and F p 27%. It is allowed, with f = 0.165 along z.

#### The spectrum

These are rows of VASP's imaginary part, every 0.1 eV and then every 0.5, on the 3×3×3 mesh, from just under the gap, before any shift.

```
  frequency dependent IMAGINARY DIELECTRIC FUNCTION (independent particle, no local field effects) density-density
     E(ev)      X         Y         Z
    3.400000    0.000054    0.000123    0.000375
    3.500000    0.004867    0.010821    0.021028
    3.600000    0.063542    0.138564    0.191240
    3.700000    0.129054    0.269260    0.333646
    3.800000    0.061341    0.095074    0.194152
    3.900000    0.071175    0.080564    0.147233
    4.000000    0.227742    0.245243    0.306227
    4.100000    0.392313    0.473387    0.658421
    4.200000    0.577576    0.724209    0.975385
    4.300000    0.635205    0.762961    0.916003
    4.400000    0.706347    0.869162    0.708719
    4.500000    0.925054    0.948211    0.857947
    4.600000    0.914784    0.732172    0.921911
    4.700000    0.939624    0.631671    0.743835
    4.800000    0.967983    0.753186    0.629964
    4.900000    0.943982    0.897953    0.626566
    5.000000    1.071410    1.111939    0.680834
    5.100000    1.193084    1.225095    0.790594
    5.200000    1.197654    1.180544    0.830549
    5.300000    1.215768    1.148711    0.884421
    5.400000    1.298065    1.243562    1.000973
    5.500000    1.308705    1.253931    1.120472
    5.600000    1.319077    1.239335    1.206550
    5.700000    1.276784    1.180773    1.262998
    5.800000    1.314711    1.118217    1.359140
    5.900000    1.304841    1.111310    1.319467
    6.000000    1.206896    1.095561    1.203249
    6.100000    1.217253    1.069192    1.100555
    6.200000    1.165982    1.053954    1.061872
    6.300000    1.075845    1.052384    1.043809
    6.400000    1.067392    1.055261    1.027125
    6.500000    1.070280    0.986797    0.929288
    6.600000    1.057677    0.976251    0.904820
    6.700000    1.031413    0.945503    0.949603
    6.800000    0.977423    0.872831    0.906319
    6.900000    0.930579    0.854126    0.902065
    7.000000    0.976178    0.903168    0.928065
    7.100000    1.016805    0.870230    0.973234
    7.200000    1.070619    0.848312    1.015238
    7.300000    1.113329    0.883724    0.941948
    7.400000    1.087406    0.921599    0.900126
    7.500000    1.162057    0.964819    0.858982
    7.600000    1.175237    0.913383    0.894659
    7.700000    1.086406    0.924600    0.907244
    7.800000    1.047961    0.925069    0.805648
    7.900000    1.023994    0.831591    0.737335
    8.000000    1.043864    0.781327    0.756681
    8.100000    1.062561    0.851724    0.765876
    8.200000    1.090426    0.990041    0.827906
    8.300000    1.113774    0.913395    0.801577
    8.400000    1.047590    0.763065    0.843373
    8.500000    0.922484    0.642143    0.767335
    8.600000    0.725009    0.491937    0.566104
    8.700000    0.572272    0.373510    0.502488
    8.800000    0.313939    0.283506    0.441583
    8.900000    0.135210    0.160694    0.324237
    9.000000    0.045837    0.065150    0.166320
    9.100000    0.034748    0.033260    0.052356
    9.200000    0.044643    0.025220    0.030427
    9.300000    0.035635    0.027072    0.029394
    9.400000    0.046895    0.045592    0.090705
    9.500000    0.130315    0.075934    0.220800
    9.600000    0.317426    0.159944    0.375870
    9.700000    0.490819    0.304574    0.471849
    9.800000    0.670911    0.529387    0.516537
    9.900000    0.995581    0.874503    0.636421
   10.000000    1.450332    1.268440    0.823299
   10.100000    1.837025    1.607517    0.929145
   10.200000    2.122859    1.843623    0.968017
   10.300000    2.301973    2.061476    1.169838
   10.400000    2.311929    2.276683    1.494611
   10.500000    2.400183    2.363721    1.802640
   10.600000    2.673244    2.521033    2.059720
   10.700000    2.885329    2.681831    2.458817
   10.800000    3.089796    2.958295    2.759313
   10.900000    3.331348    3.307425    2.913727
   11.000000    3.477887    3.465750    3.118762
   11.100000    3.623771    3.506098    3.393567
   11.200000    3.707927    3.457664    3.556171
   11.300000    3.782123    3.406397    3.702176
   11.400000    3.708679    3.524326    3.816037
   11.500000    3.722396    3.616181    3.894665
   11.600000    3.947331    3.636978    3.881874
   11.700000    4.022264    3.681584    3.856164
   11.800000    3.995186    3.671935    3.869418
   11.900000    3.901948    3.645095    3.978307
   12.000000    3.844475    3.666766    3.872025
   12.100000    3.811222    3.646118    3.810587
   12.200000    3.721305    3.597337    3.801666
   12.300000    3.533538    3.475609    3.642288
   12.400000    3.511675    3.417488    3.523300
   12.500000    3.496138    3.404426    3.370036
   12.600000    3.428036    3.340773    3.261582
   12.700000    3.408025    3.216327    3.216797
   12.800000    3.392799    3.139275    3.174231
   12.900000    3.332573    3.113300    3.147143
   13.000000    3.322512    3.027984    3.043512
   13.100000    3.199073    2.855951    2.928762
   13.200000    3.001409    2.625068    2.837539
   13.300000    2.833465    2.540046    2.710772
   13.400000    2.653371    2.498435    2.635772
   13.500000    2.407219    2.318564    2.565122
   13.600000    2.262011    2.152754    2.482405
   14.000000    1.707995    1.679101    1.773775
   14.500000    1.381091    1.451166    1.342839
   15.000000    1.161484    1.209151    1.167039
   15.500000    0.987151    1.021894    0.994976
   16.000000    0.833138    0.902136    0.922112
   16.500000    0.810917    0.832891    0.993863
   17.000000    0.810574    0.835166    0.920199
   17.500000    0.944320    0.889337    0.867041
   18.000000    1.018738    1.019268    1.003152
   18.500000    1.118758    1.260794    1.143696
   19.000000    1.168494    1.303810    1.158123
   19.500000    1.227939    1.347931    1.168633
   20.000000    1.253829    1.391777    1.181448
   20.500000    1.119102    1.233030    1.210033
   21.000000    0.988294    1.104269    1.140406
   21.500000    1.006311    1.032363    1.093751
   22.000000    1.006819    1.009142    1.147034
   22.500000    1.090807    1.047404    1.154903
   23.000000    1.087254    1.052898    1.179753
   23.500000    1.051828    1.096958    1.118146
```

Every transition under 30 eV was moved up by the 1.439 eV that brings the gap to HSE06's, with its dipole kept, and ε₁ was found again. That takes the mean static permittivity from 2.78 to 2.58, with principal values from 2.51 to 2.69.

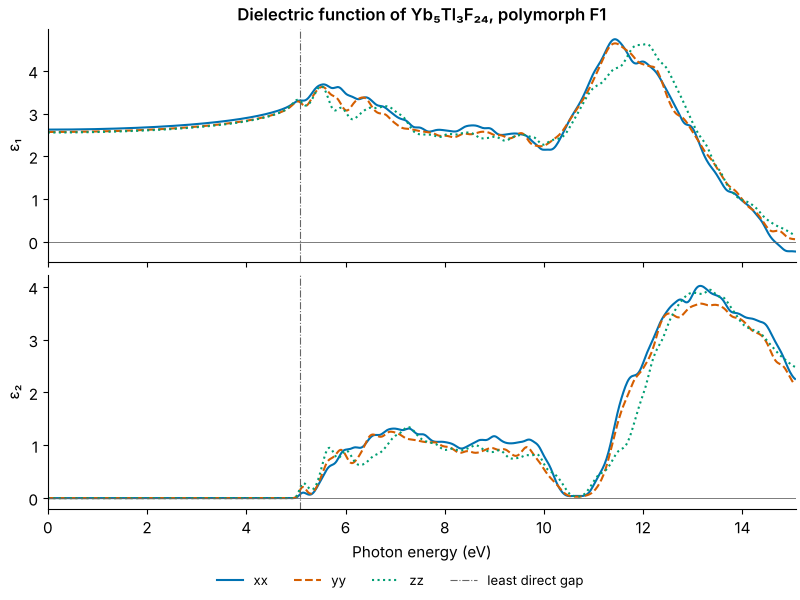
Ordering S521 (P1). The real (top) and imaginary (bottom) diagonal parts of the dielectric tensor from independent transitions in r²SCAN+rVV10+U, moved up by 1.44 eV to HSE06's gap, smoothed by 0.05 eV.

The table gives the tensor that results, in the axes above, each value as a mean over 0.02 eV. The complex index is n + ik = √ε, the absorption coefficient is α = 4πk/λ, and the reflectance face on is |(√ε − 1)/(√ε + 1)|². In the table n, k and α are those of the mean of the tensor's diagonal, and R is the mean over its three principal polarisations.

| Energy (eV) | ε₁ xx | ε₁ yy | ε₁ zz | ε₁ xy | ε₁ xz | ε₁ yz | ε₂ xx | ε₂ yy | ε₂ zz | ε₂ xy | ε₂ xz | ε₂ yz | n | k | α (1/µm) | R (%) |
| --- | --- | --- | --- | --- | --- | --- | --- | --- | --- | --- | --- | --- | --- | --- | --- | --- |
| 0.0 | 2.62 | 2.57 | 2.56 | -0.09 | 0.00 | 0.00 | 0.00 | 0.00 | 0.00 | 0.00 | 0.00 | 0.00 | 1.607 | 0.000 | 0.00 | 5.4 |
| 0.5 | 2.63 | 2.57 | 2.56 | -0.09 | 0.00 | 0.00 | 0.00 | 0.00 | 0.00 | 0.00 | 0.00 | 0.00 | 1.608 | 0.000 | 0.00 | 5.4 |
| 1.0 | 2.64 | 2.58 | 2.57 | -0.09 | 0.00 | 0.00 | 0.00 | 0.00 | 0.00 | 0.00 | 0.00 | 0.00 | 1.611 | 0.000 | 0.00 | 5.5 |
| 1.5 | 2.65 | 2.60 | 2.58 | -0.09 | 0.00 | 0.00 | 0.00 | 0.00 | 0.00 | 0.00 | 0.00 | 0.00 | 1.616 | 0.000 | 0.00 | 5.5 |
| 2.0 | 2.68 | 2.62 | 2.61 | -0.09 | 0.00 | 0.00 | 0.00 | 0.00 | 0.00 | 0.00 | 0.00 | 0.00 | 1.623 | 0.000 | 0.00 | 5.6 |
| 2.5 | 2.71 | 2.65 | 2.64 | -0.09 | 0.00 | 0.00 | 0.00 | 0.00 | 0.00 | 0.00 | 0.00 | 0.00 | 1.633 | 0.000 | 0.00 | 5.8 |
| 3.0 | 2.75 | 2.69 | 2.68 | -0.09 | 0.00 | 0.00 | 0.00 | 0.00 | 0.00 | 0.00 | 0.00 | 0.00 | 1.646 | 0.000 | 0.00 | 6.0 |
| 3.5 | 2.81 | 2.75 | 2.74 | -0.10 | 0.00 | 0.00 | 0.00 | 0.00 | 0.00 | 0.00 | 0.00 | 0.00 | 1.663 | 0.000 | 0.00 | 6.2 |
| 4.0 | 2.89 | 2.83 | 2.82 | -0.10 | 0.00 | 0.00 | 0.00 | 0.00 | 0.00 | 0.00 | 0.00 | 0.00 | 1.688 | 0.000 | 0.00 | 6.5 |
| 4.1 | 2.92 | 2.85 | 2.84 | -0.10 | 0.00 | 0.00 | 0.00 | 0.00 | 0.00 | 0.00 | 0.00 | 0.00 | 1.694 | 0.000 | 0.00 | 6.6 |
| 4.2 | 2.94 | 2.87 | 2.86 | -0.10 | 0.00 | 0.00 | 0.00 | 0.00 | 0.00 | 0.00 | 0.00 | 0.00 | 1.700 | 0.000 | 0.00 | 6.7 |
| 4.3 | 2.96 | 2.90 | 2.89 | -0.10 | 0.00 | 0.00 | 0.00 | 0.00 | 0.00 | 0.00 | 0.00 | 0.00 | 1.708 | 0.000 | 0.00 | 6.8 |
| 4.4 | 2.99 | 2.93 | 2.92 | -0.10 | 0.00 | 0.00 | 0.00 | 0.00 | 0.00 | 0.00 | 0.00 | 0.00 | 1.716 | 0.000 | 0.00 | 6.9 |
| 4.5 | 3.02 | 2.96 | 2.95 | -0.09 | -0.01 | 0.00 | 0.00 | 0.00 | 0.00 | 0.00 | 0.00 | 0.00 | 1.725 | 0.000 | 0.00 | 7.1 |
| 4.6 | 3.05 | 2.99 | 2.99 | -0.09 | -0.01 | 0.00 | 0.00 | 0.00 | 0.00 | 0.00 | 0.00 | 0.00 | 1.735 | 0.000 | 0.00 | 7.2 |
| 4.7 | 3.09 | 3.03 | 3.03 | -0.09 | -0.01 | 0.00 | 0.00 | 0.00 | 0.00 | 0.00 | 0.00 | 0.00 | 1.747 | 0.000 | 0.00 | 7.4 |
| 4.8 | 3.13 | 3.08 | 3.09 | -0.08 | -0.01 | 0.00 | 0.00 | 0.00 | 0.00 | 0.00 | 0.00 | 0.00 | 1.762 | 0.000 | 0.00 | 7.6 |
| 4.9 | 3.19 | 3.16 | 3.18 | -0.05 | -0.01 | 0.00 | 0.00 | 0.00 | 0.00 | 0.00 | 0.00 | 0.00 | 1.783 | 0.000 | 0.00 | 7.9 |
| 5.0 | 3.28 | 3.29 | 3.33 | 0.00 | 0.00 | 0.01 | 0.00 | 0.00 | 0.00 | 0.00 | 0.00 | 0.00 | 1.816 | 0.000 | 0.00 | 8.4 |
| 5.1 | 3.31 | 3.27 | 3.30 | -0.06 | 0.02 | 0.05 | 0.12 | 0.26 | 0.32 | 0.17 | 0.01 | 0.01 | 1.815 | 0.064 | 3.31 | 8.5 |
| 5.2 | 3.30 | 3.14 | 3.15 | -0.20 | -0.03 | -0.02 | 0.09 | 0.17 | 0.26 | 0.12 | 0.04 | 0.06 | 1.788 | 0.048 | 2.54 | 8.0 |
| 5.3 | 3.43 | 3.32 | 3.27 | -0.17 | -0.05 | -0.04 | 0.05 | 0.06 | 0.15 | 0.02 | -0.02 | -0.01 | 1.827 | 0.023 | 1.24 | 8.6 |
| 5.4 | 3.61 | 3.52 | 3.51 | -0.10 | -0.02 | 0.01 | 0.16 | 0.17 | 0.20 | -0.02 | -0.04 | -0.05 | 1.884 | 0.047 | 2.57 | 9.4 |
| 5.5 | 3.68 | 3.63 | 3.68 | 0.05 | 0.05 | 0.09 | 0.33 | 0.38 | 0.51 | 0.09 | -0.04 | -0.01 | 1.916 | 0.106 | 5.90 | 10.0 |
| 5.6 | 3.69 | 3.61 | 3.55 | -0.07 | 0.05 | 0.07 | 0.51 | 0.65 | 0.89 | 0.36 | 0.11 | 0.10 | 1.909 | 0.179 | 10.14 | 10.2 |
| 5.7 | 3.59 | 3.43 | 3.17 | -0.41 | -0.13 | -0.03 | 0.63 | 0.75 | 0.99 | 0.31 | 0.06 | 0.11 | 1.855 | 0.213 | 12.29 | 9.6 |
| 5.8 | 3.61 | 3.41 | 3.04 | -0.44 | -0.05 | -0.09 | 0.65 | 0.81 | 0.76 | 0.05 | -0.05 | 0.08 | 1.842 | 0.201 | 11.82 | 9.2 |
| 5.9 | 3.62 | 3.25 | 3.17 | -0.32 | -0.06 | -0.12 | 0.85 | 0.95 | 0.77 | 0.01 | -0.02 | 0.00 | 1.843 | 0.232 | 13.87 | 9.4 |
| 6.0 | 3.45 | 3.04 | 3.04 | -0.34 | -0.03 | -0.05 | 0.93 | 0.83 | 0.93 | 0.07 | -0.08 | -0.07 | 1.800 | 0.249 | 15.14 | 8.9 |
| 6.1 | 3.41 | 3.13 | 2.86 | -0.44 | 0.02 | 0.01 | 0.92 | 0.64 | 0.83 | 0.01 | -0.03 | -0.03 | 1.784 | 0.223 | 13.81 | 8.5 |
| 6.2 | 3.35 | 3.30 | 2.88 | -0.41 | -0.02 | 0.00 | 0.98 | 0.70 | 0.66 | -0.14 | 0.00 | 0.00 | 1.795 | 0.216 | 13.58 | 8.6 |
| 6.3 | 3.33 | 3.37 | 3.00 | -0.34 | -0.04 | -0.03 | 0.94 | 0.83 | 0.62 | -0.14 | -0.03 | 0.00 | 1.812 | 0.220 | 14.03 | 8.9 |
| 6.4 | 3.40 | 3.39 | 3.09 | -0.34 | 0.01 | -0.04 | 1.02 | 1.03 | 0.65 | -0.17 | -0.07 | -0.04 | 1.831 | 0.245 | 15.92 | 9.3 |
| 6.5 | 3.34 | 3.22 | 3.15 | -0.30 | 0.02 | 0.01 | 1.16 | 1.21 | 0.75 | -0.22 | -0.01 | -0.07 | 1.821 | 0.285 | 18.81 | 9.4 |
| 6.6 | 3.21 | 3.05 | 3.12 | -0.25 | -0.02 | 0.05 | 1.21 | 1.20 | 0.82 | -0.23 | -0.01 | -0.04 | 1.794 | 0.300 | 20.05 | 9.1 |
| 6.7 | 3.18 | 2.99 | 3.15 | -0.19 | -0.01 | 0.07 | 1.18 | 1.15 | 0.85 | -0.23 | -0.04 | 0.01 | 1.787 | 0.297 | 20.15 | 9.0 |
| 6.8 | 3.15 | 3.00 | 3.18 | -0.16 | 0.00 | 0.04 | 1.27 | 1.20 | 0.95 | -0.19 | -0.03 | 0.06 | 1.792 | 0.319 | 21.97 | 9.2 |
| 6.9 | 3.04 | 2.87 | 3.15 | -0.17 | 0.00 | -0.02 | 1.31 | 1.27 | 1.08 | -0.17 | -0.03 | 0.07 | 1.772 | 0.344 | 24.08 | 9.2 |
| 7.0 | 2.95 | 2.77 | 3.05 | -0.16 | 0.00 | -0.05 | 1.32 | 1.24 | 1.19 | -0.18 | -0.03 | 0.02 | 1.748 | 0.358 | 25.41 | 9.0 |
| 7.1 | 2.87 | 2.68 | 2.98 | -0.14 | 0.00 | -0.02 | 1.29 | 1.21 | 1.22 | -0.16 | -0.02 | -0.01 | 1.724 | 0.359 | 25.86 | 8.7 |
| 7.2 | 2.86 | 2.64 | 2.89 | -0.15 | -0.02 | 0.00 | 1.29 | 1.13 | 1.33 | -0.14 | -0.03 | 0.02 | 1.712 | 0.366 | 26.68 | 8.5 |
| 7.3 | 2.75 | 2.64 | 2.68 | -0.18 | 0.00 | -0.03 | 1.34 | 1.11 | 1.35 | -0.12 | -0.06 | 0.01 | 1.683 | 0.376 | 27.84 | 8.3 |
| 7.4 | 2.66 | 2.61 | 2.54 | -0.19 | 0.01 | 0.00 | 1.23 | 1.10 | 1.24 | -0.15 | -0.05 | -0.01 | 1.654 | 0.360 | 27.01 | 7.8 |
| 7.5 | 2.68 | 2.59 | 2.51 | -0.19 | 0.02 | 0.01 | 1.20 | 1.08 | 1.13 | -0.15 | -0.07 | 0.04 | 1.647 | 0.346 | 26.30 | 7.5 |
| 7.6 | 2.61 | 2.57 | 2.51 | -0.20 | 0.06 | -0.03 | 1.21 | 1.06 | 1.08 | -0.19 | -0.06 | 0.05 | 1.638 | 0.341 | 26.29 | 7.4 |
| 7.7 | 2.57 | 2.56 | 2.51 | -0.17 | 0.08 | -0.08 | 1.11 | 1.05 | 1.05 | -0.21 | -0.03 | 0.03 | 1.628 | 0.328 | 25.62 | 7.2 |
| 7.8 | 2.61 | 2.53 | 2.48 | -0.15 | 0.08 | -0.06 | 1.06 | 1.06 | 1.04 | -0.22 | -0.01 | -0.03 | 1.627 | 0.325 | 25.66 | 7.1 |
| 7.9 | 2.62 | 2.46 | 2.44 | -0.12 | 0.08 | -0.01 | 1.07 | 1.01 | 0.97 | -0.21 | 0.02 | -0.02 | 1.615 | 0.315 | 25.21 | 6.9 |
| 8.0 | 2.61 | 2.49 | 2.50 | -0.12 | 0.06 | -0.01 | 1.06 | 0.97 | 0.90 | -0.19 | 0.04 | 0.02 | 1.619 | 0.302 | 24.46 | 6.8 |
| 8.1 | 2.59 | 2.46 | 2.53 | -0.10 | 0.03 | -0.05 | 1.04 | 0.97 | 0.94 | -0.21 | 0.04 | 0.04 | 1.619 | 0.304 | 24.96 | 6.9 |
| 8.2 | 2.57 | 2.44 | 2.50 | -0.07 | 0.01 | -0.08 | 1.01 | 0.90 | 0.93 | -0.15 | 0.05 | 0.01 | 1.609 | 0.294 | 24.43 | 6.6 |
| 8.3 | 2.61 | 2.49 | 2.53 | -0.13 | -0.02 | -0.08 | 0.93 | 0.85 | 0.90 | -0.11 | 0.04 | -0.01 | 1.618 | 0.275 | 23.18 | 6.6 |
| 8.4 | 2.70 | 2.54 | 2.55 | -0.17 | -0.02 | -0.08 | 0.95 | 0.88 | 0.92 | -0.16 | 0.00 | -0.03 | 1.636 | 0.280 | 23.85 | 6.9 |
| 8.5 | 2.72 | 2.51 | 2.56 | -0.16 | -0.01 | -0.08 | 1.00 | 0.89 | 0.95 | -0.17 | 0.00 | -0.03 | 1.637 | 0.290 | 24.96 | 6.9 |
| 8.6 | 2.73 | 2.53 | 2.52 | -0.17 | -0.03 | -0.11 | 1.05 | 0.85 | 1.01 | -0.20 | 0.01 | -0.07 | 1.637 | 0.296 | 25.82 | 7.0 |
| 8.7 | 2.69 | 2.57 | 2.42 | -0.16 | -0.04 | -0.06 | 1.11 | 0.87 | 0.98 | -0.20 | -0.07 | -0.10 | 1.628 | 0.302 | 26.66 | 7.0 |
| 8.8 | 2.64 | 2.58 | 2.42 | -0.20 | 0.06 | -0.08 | 1.09 | 0.91 | 0.90 | -0.21 | -0.08 | -0.08 | 1.624 | 0.298 | 26.61 | 6.9 |
| 8.9 | 2.67 | 2.56 | 2.43 | -0.21 | 0.08 | -0.08 | 1.12 | 0.95 | 0.88 | -0.28 | -0.01 | -0.14 | 1.626 | 0.302 | 27.20 | 6.9 |
| 9.0 | 2.58 | 2.48 | 2.47 | -0.14 | 0.04 | -0.04 | 1.20 | 0.94 | 0.87 | -0.35 | 0.02 | -0.19 | 1.615 | 0.311 | 28.37 | 6.9 |
| 9.1 | 2.49 | 2.50 | 2.43 | -0.06 | 0.02 | 0.04 | 1.11 | 0.90 | 0.92 | -0.34 | 0.02 | -0.22 | 1.603 | 0.305 | 28.15 | 6.8 |
| 9.2 | 2.50 | 2.46 | 2.35 | -0.03 | 0.01 | 0.13 | 1.05 | 0.94 | 0.85 | -0.28 | -0.02 | -0.19 | 1.590 | 0.298 | 27.81 | 6.5 |
| 9.3 | 2.52 | 2.41 | 2.40 | -0.06 | 0.07 | 0.19 | 1.04 | 0.87 | 0.74 | -0.28 | -0.01 | -0.11 | 1.588 | 0.279 | 26.27 | 6.3 |
| 9.4 | 2.53 | 2.45 | 2.47 | -0.04 | 0.03 | 0.15 | 1.04 | 0.79 | 0.75 | -0.29 | 0.02 | -0.01 | 1.599 | 0.269 | 25.65 | 6.4 |
| 9.5 | 2.52 | 2.54 | 2.49 | -0.07 | 0.05 | 0.09 | 1.06 | 0.81 | 0.76 | -0.28 | -0.03 | -0.02 | 1.611 | 0.273 | 26.24 | 6.6 |
| 9.6 | 2.51 | 2.53 | 2.52 | -0.06 | 0.13 | 0.11 | 1.07 | 0.95 | 0.81 | -0.38 | 0.01 | -0.05 | 1.614 | 0.292 | 28.45 | 6.8 |
| 9.7 | 2.43 | 2.33 | 2.45 | 0.09 | 0.10 | 0.15 | 1.13 | 0.97 | 0.81 | -0.40 | 0.12 | -0.03 | 1.580 | 0.306 | 30.11 | 6.6 |
| 9.8 | 2.32 | 2.25 | 2.46 | 0.14 | 0.02 | 0.17 | 1.06 | 0.80 | 0.82 | -0.30 | 0.14 | 0.00 | 1.558 | 0.287 | 28.48 | 6.1 |
| 9.9 | 2.20 | 2.23 | 2.33 | 0.14 | -0.03 | 0.20 | 1.00 | 0.70 | 0.83 | -0.26 | 0.16 | 0.09 | 1.527 | 0.276 | 27.74 | 5.6 |
| 10.0 | 2.14 | 2.24 | 2.25 | 0.12 | -0.15 | 0.13 | 0.78 | 0.55 | 0.64 | -0.24 | 0.09 | 0.17 | 1.502 | 0.218 | 22.12 | 4.9 |
| 10.1 | 2.16 | 2.31 | 2.35 | 0.18 | -0.11 | 0.04 | 0.65 | 0.41 | 0.51 | -0.28 | -0.08 | 0.20 | 1.518 | 0.173 | 17.74 | 4.8 |
| 10.2 | 2.17 | 2.40 | 2.39 | 0.28 | 0.04 | -0.06 | 0.41 | 0.32 | 0.47 | -0.17 | -0.07 | 0.17 | 1.529 | 0.131 | 13.51 | 4.7 |
| 10.3 | 2.35 | 2.48 | 2.41 | 0.23 | 0.05 | -0.10 | 0.19 | 0.21 | 0.37 | -0.03 | 0.05 | 0.10 | 1.556 | 0.084 | 8.75 | 4.9 |
| 10.4 | 2.58 | 2.63 | 2.47 | 0.13 | -0.03 | -0.09 | 0.07 | 0.10 | 0.23 | 0.01 | 0.06 | 0.04 | 1.600 | 0.042 | 4.41 | 5.4 |
| 10.5 | 2.82 | 2.82 | 2.63 | 0.09 | -0.05 | -0.07 | 0.03 | 0.04 | 0.08 | 0.00 | 0.01 | 0.01 | 1.660 | 0.016 | 1.69 | 6.2 |
| 10.6 | 3.02 | 2.99 | 2.85 | 0.06 | -0.03 | -0.05 | 0.04 | 0.03 | 0.04 | -0.01 | -0.01 | 0.00 | 1.718 | 0.010 | 1.11 | 7.0 |
| 10.7 | 3.20 | 3.17 | 3.04 | 0.04 | -0.02 | -0.05 | 0.04 | 0.02 | 0.03 | 0.00 | -0.01 | 0.00 | 1.771 | 0.008 | 0.91 | 7.7 |
| 10.8 | 3.42 | 3.35 | 3.26 | 0.02 | -0.01 | -0.05 | 0.04 | 0.04 | 0.06 | 0.00 | -0.02 | -0.01 | 1.829 | 0.012 | 1.30 | 8.6 |
| 10.9 | 3.69 | 3.55 | 3.47 | -0.01 | 0.01 | -0.04 | 0.09 | 0.06 | 0.16 | 0.01 | -0.02 | -0.02 | 1.889 | 0.027 | 3.02 | 9.5 |
| 11.0 | 3.96 | 3.79 | 3.61 | -0.06 | 0.04 | -0.05 | 0.24 | 0.12 | 0.32 | 0.00 | 0.02 | -0.02 | 1.947 | 0.058 | 6.47 | 10.4 |
| 11.1 | 4.14 | 4.04 | 3.67 | -0.09 | -0.02 | -0.05 | 0.43 | 0.24 | 0.45 | -0.06 | 0.06 | -0.04 | 1.990 | 0.094 | 10.55 | 11.0 |
| 11.2 | 4.34 | 4.30 | 3.75 | -0.06 | -0.06 | -0.04 | 0.58 | 0.43 | 0.49 | -0.10 | 0.00 | -0.06 | 2.037 | 0.123 | 13.93 | 11.8 |
| 11.3 | 4.60 | 4.54 | 3.91 | -0.03 | -0.04 | -0.02 | 0.85 | 0.73 | 0.58 | -0.12 | -0.04 | -0.07 | 2.093 | 0.172 | 19.68 | 12.7 |
| 11.4 | 4.76 | 4.65 | 4.04 | 0.02 | 0.01 | 0.00 | 1.27 | 1.12 | 0.75 | -0.13 | -0.06 | -0.07 | 2.132 | 0.245 | 28.30 | 13.6 |
| 11.5 | 4.71 | 4.63 | 4.07 | 0.09 | 0.06 | 0.02 | 1.70 | 1.48 | 0.91 | -0.06 | -0.02 | -0.05 | 2.138 | 0.318 | 37.07 | 14.0 |
| 11.6 | 4.57 | 4.53 | 4.16 | 0.06 | 0.04 | 0.00 | 2.01 | 1.76 | 0.94 | 0.05 | 0.04 | -0.04 | 2.134 | 0.367 | 43.19 | 14.3 |
| 11.7 | 4.37 | 4.46 | 4.39 | -0.03 | 0.01 | 0.00 | 2.26 | 1.97 | 1.07 | 0.11 | 0.02 | -0.08 | 2.139 | 0.413 | 48.95 | 14.8 |
| 11.8 | 4.17 | 4.34 | 4.57 | -0.15 | 0.04 | 0.02 | 2.32 | 2.21 | 1.36 | 0.10 | 0.03 | -0.07 | 2.138 | 0.460 | 54.96 | 15.1 |
| 11.9 | 4.18 | 4.19 | 4.61 | -0.22 | 0.03 | 0.03 | 2.34 | 2.34 | 1.70 | 0.02 | 0.11 | -0.10 | 2.139 | 0.497 | 60.00 | 15.4 |
| 12.0 | 4.24 | 4.16 | 4.61 | -0.23 | -0.10 | 0.10 | 2.56 | 2.45 | 1.95 | -0.04 | 0.14 | -0.08 | 2.150 | 0.539 | 65.59 | 15.9 |
| 12.1 | 4.14 | 4.11 | 4.64 | -0.27 | -0.17 | 0.09 | 2.81 | 2.62 | 2.29 | -0.10 | 0.01 | -0.02 | 2.157 | 0.596 | 73.15 | 16.5 |
| 12.2 | 4.05 | 4.11 | 4.48 | -0.23 | -0.13 | 0.07 | 3.00 | 2.82 | 2.67 | -0.21 | -0.07 | -0.02 | 2.155 | 0.657 | 81.18 | 17.0 |
| 12.3 | 3.91 | 3.99 | 4.26 | -0.16 | -0.08 | 0.08 | 3.25 | 3.18 | 2.86 | -0.18 | -0.11 | -0.03 | 2.140 | 0.724 | 90.24 | 17.6 |
| 12.4 | 3.70 | 3.67 | 4.16 | -0.23 | -0.01 | 0.10 | 3.43 | 3.43 | 3.02 | -0.21 | -0.13 | 0.00 | 2.110 | 0.780 | 98.06 | 17.9 |
| 12.5 | 3.49 | 3.34 | 4.03 | -0.12 | 0.03 | 0.08 | 3.57 | 3.51 | 3.30 | -0.33 | -0.10 | 0.02 | 2.077 | 0.832 | 105.44 | 18.3 |
| 12.6 | 3.26 | 3.08 | 3.78 | -0.03 | 0.04 | 0.06 | 3.67 | 3.48 | 3.49 | -0.23 | -0.11 | -0.01 | 2.033 | 0.872 | 111.42 | 18.4 |
| 12.7 | 3.06 | 2.95 | 3.55 | -0.07 | 0.14 | 0.14 | 3.75 | 3.40 | 3.65 | -0.20 | -0.10 | -0.01 | 2.000 | 0.900 | 115.91 | 18.5 |
| 12.8 | 2.79 | 2.91 | 3.30 | -0.05 | 0.17 | 0.14 | 3.76 | 3.47 | 3.77 | -0.19 | 0.03 | 0.11 | 1.967 | 0.932 | 120.90 | 18.7 |
| 12.9 | 2.73 | 2.76 | 3.04 | -0.11 | 0.06 | 0.04 | 3.67 | 3.58 | 3.86 | -0.13 | 0.10 | 0.09 | 1.938 | 0.956 | 125.01 | 18.8 |
| 13.0 | 2.68 | 2.56 | 2.77 | -0.19 | 0.01 | 0.09 | 3.87 | 3.64 | 3.90 | -0.22 | 0.04 | 0.07 | 1.912 | 0.994 | 130.95 | 19.2 |
| 13.1 | 2.39 | 2.39 | 2.54 | -0.11 | 0.04 | 0.06 | 4.02 | 3.67 | 3.88 | -0.31 | 0.03 | 0.17 | 1.872 | 1.030 | 136.81 | 19.5 |
| 13.2 | 2.09 | 2.18 | 2.38 | -0.04 | 0.04 | -0.06 | 4.02 | 3.69 | 3.86 | -0.26 | 0.07 | 0.14 | 1.825 | 1.055 | 141.21 | 19.7 |
| 13.3 | 1.85 | 2.02 | 2.22 | -0.06 | -0.02 | -0.05 | 3.93 | 3.64 | 3.93 | -0.21 | 0.10 | 0.04 | 1.785 | 1.075 | 144.89 | 19.9 |
| 13.4 | 1.71 | 1.89 | 1.90 | -0.11 | -0.10 | -0.02 | 3.86 | 3.66 | 3.94 | -0.20 | 0.05 | 0.05 | 1.742 | 1.097 | 148.94 | 20.1 |
| 13.5 | 1.54 | 1.70 | 1.73 | -0.15 | -0.08 | -0.03 | 3.83 | 3.66 | 3.80 | -0.25 | -0.06 | 0.05 | 1.698 | 1.109 | 151.70 | 20.2 |
| 13.6 | 1.33 | 1.51 | 1.55 | -0.17 | 0.02 | -0.04 | 3.77 | 3.62 | 3.83 | -0.32 | -0.09 | 0.05 | 1.656 | 1.129 | 155.67 | 20.5 |
| 13.7 | 1.17 | 1.33 | 1.30 | -0.13 | 0.07 | -0.03 | 3.60 | 3.53 | 3.71 | -0.37 | -0.03 | 0.03 | 1.596 | 1.132 | 157.15 | 20.4 |
| 13.8 | 1.16 | 1.25 | 1.16 | -0.10 | 0.07 | -0.02 | 3.50 | 3.42 | 3.57 | -0.41 | 0.00 | 0.04 | 1.562 | 1.119 | 156.51 | 20.0 |
| 13.9 | 1.07 | 1.15 | 1.03 | -0.05 | 0.08 | -0.04 | 3.51 | 3.42 | 3.43 | -0.44 | 0.05 | 0.03 | 1.533 | 1.126 | 158.61 | 20.1 |
| 14.0 | 0.95 | 0.98 | 0.97 | 0.02 | 0.03 | -0.02 | 3.45 | 3.37 | 3.29 | -0.44 | 0.10 | 0.03 | 1.496 | 1.127 | 159.88 | 20.1 |
| 14.1 | 0.87 | 0.83 | 0.94 | 0.03 | -0.01 | -0.05 | 3.41 | 3.27 | 3.23 | -0.38 | 0.07 | 0.04 | 1.465 | 1.126 | 160.98 | 20.2 |
| 14.2 | 0.75 | 0.76 | 0.86 | -0.05 | -0.03 | -0.06 | 3.40 | 3.16 | 3.19 | -0.44 | 0.07 | 0.02 | 1.438 | 1.130 | 162.64 | 20.3 |
| 14.3 | 0.60 | 0.66 | 0.77 | 0.03 | -0.05 | -0.06 | 3.36 | 3.13 | 3.16 | -0.57 | 0.03 | 0.00 | 1.408 | 1.142 | 165.54 | 20.6 |
| 14.4 | 0.47 | 0.50 | 0.62 | 0.16 | -0.01 | -0.05 | 3.33 | 3.07 | 3.09 | -0.59 | 0.03 | -0.01 | 1.368 | 1.158 | 169.01 | 21.1 |
| 14.5 | 0.23 | 0.32 | 0.51 | 0.28 | -0.02 | -0.06 | 3.27 | 2.94 | 2.97 | -0.56 | 0.06 | -0.03 | 1.310 | 1.167 | 171.53 | 21.6 |
| 14.6 | 0.06 | 0.22 | 0.43 | 0.38 | -0.06 | -0.02 | 3.07 | 2.70 | 2.87 | -0.48 | 0.07 | -0.06 | 1.251 | 1.152 | 170.51 | 21.6 |
| 14.7 | -0.05 | 0.27 | 0.36 | 0.41 | -0.08 | 0.00 | 2.89 | 2.55 | 2.75 | -0.38 | 0.01 | -0.03 | 1.211 | 1.128 | 168.07 | 21.3 |
| 14.8 | -0.15 | 0.23 | 0.32 | 0.42 | -0.05 | -0.01 | 2.74 | 2.53 | 2.67 | -0.34 | 0.00 | -0.03 | 1.179 | 1.122 | 168.35 | 21.5 |
| 14.9 | -0.24 | 0.10 | 0.26 | 0.46 | -0.05 | -0.01 | 2.49 | 2.39 | 2.59 | -0.27 | 0.01 | -0.04 | 1.125 | 1.107 | 167.22 | 21.7 |
| 15.0 | -0.22 | 0.06 | 0.19 | 0.46 | -0.08 | 0.02 | 2.32 | 2.22 | 2.52 | -0.15 | -0.02 | -0.05 | 1.086 | 1.082 | 164.43 | 21.6 |
| 15.5 | 0.00 | 0.21 | 0.03 | 0.23 | 0.00 | 0.02 | 1.66 | 1.60 | 1.71 | -0.08 | -0.08 | 0.03 | 0.932 | 0.889 | 139.58 | 17.7 |
| 16.0 | 0.22 | 0.40 | 0.25 | 0.24 | 0.03 | 0.00 | 1.36 | 1.43 | 1.30 | -0.05 | -0.01 | 0.03 | 0.917 | 0.742 | 120.25 | 13.5 |
| 16.5 | 0.35 | 0.47 | 0.47 | 0.19 | -0.02 | -0.04 | 1.14 | 1.17 | 1.15 | 0.02 | 0.06 | 0.05 | 0.913 | 0.632 | 105.76 | 10.3 |
| 17.0 | 0.48 | 0.57 | 0.57 | 0.14 | -0.02 | -0.03 | 0.95 | 0.99 | 0.96 | -0.01 | -0.05 | 0.01 | 0.908 | 0.533 | 91.87 | 7.6 |
| 17.5 | 0.68 | 0.74 | 0.83 | 0.20 | 0.03 | -0.01 | 0.81 | 0.88 | 0.92 | -0.03 | -0.01 | -0.04 | 0.975 | 0.446 | 79.14 | 5.2 |
| 18.0 | 0.89 | 0.96 | 0.88 | 0.20 | 0.01 | 0.05 | 0.82 | 0.84 | 0.97 | 0.02 | 0.03 | -0.01 | 1.042 | 0.421 | 76.79 | 4.3 |
| 18.5 | 1.04 | 1.04 | 0.98 | 0.13 | -0.02 | 0.01 | 0.82 | 0.82 | 0.91 | 0.01 | 0.02 | 0.01 | 1.083 | 0.392 | 73.53 | 3.7 |
| 19.0 | 1.10 | 1.24 | 1.15 | 0.15 | -0.02 | 0.03 | 0.94 | 0.93 | 0.89 | 0.00 | -0.01 | 0.00 | 1.149 | 0.400 | 76.95 | 3.9 |
| 19.5 | 1.16 | 1.27 | 1.21 | 0.15 | 0.00 | -0.01 | 1.05 | 1.02 | 1.03 | 0.02 | -0.01 | 0.02 | 1.186 | 0.435 | 85.99 | 4.6 |
| 20.0 | 1.15 | 1.30 | 1.15 | 0.18 | 0.03 | 0.02 | 1.15 | 1.29 | 1.14 | 0.05 | 0.00 | 0.01 | 1.203 | 0.496 | 100.60 | 5.7 |
| 20.5 | 1.06 | 1.11 | 1.04 | 0.18 | 0.00 | -0.02 | 1.17 | 1.30 | 1.14 | 0.08 | 0.01 | 0.01 | 1.158 | 0.520 | 108.01 | 6.1 |
| 21.0 | 1.07 | 1.04 | 1.07 | 0.17 | -0.01 | 0.02 | 1.29 | 1.36 | 1.18 | 0.16 | -0.02 | 0.00 | 1.166 | 0.547 | 116.40 | 6.6 |
| 21.5 | 0.85 | 0.82 | 0.96 | 0.08 | -0.02 | 0.00 | 1.27 | 1.38 | 1.17 | 0.22 | -0.01 | 0.01 | 1.100 | 0.577 | 125.83 | 7.3 |
| 22.0 | 0.68 | 0.72 | 0.97 | -0.02 | 0.01 | 0.00 | 1.06 | 1.20 | 1.24 | 0.16 | -0.02 | -0.03 | 1.049 | 0.558 | 124.33 | 7.0 |
| 22.5 | 0.78 | 0.72 | 0.87 | -0.06 | -0.01 | -0.04 | 0.98 | 1.08 | 1.14 | 0.12 | -0.03 | 0.01 | 1.029 | 0.517 | 117.88 | 6.2 |
| 23.0 | 0.87 | 0.78 | 0.84 | -0.05 | 0.02 | -0.01 | 1.02 | 1.03 | 1.06 | 0.07 | 0.01 | 0.03 | 1.039 | 0.501 | 116.70 | 5.7 |
| 23.5 | 0.90 | 0.82 | 0.87 | -0.02 | 0.00 | -0.03 | 1.02 | 1.01 | 1.14 | 0.04 | 0.02 | -0.02 | 1.056 | 0.501 | 119.21 | 5.7 |
| 24.0 | 0.77 | 0.79 | 0.79 | -0.02 | -0.03 | -0.02 | 1.07 | 1.04 | 1.16 | -0.02 | 0.00 | -0.03 | 1.032 | 0.528 | 128.38 | 6.3 |
| 24.5 | 0.77 | 0.81 | 0.72 | 0.02 | -0.01 | 0.04 | 1.09 | 1.05 | 1.19 | -0.01 | 0.00 | 0.00 | 1.029 | 0.540 | 134.19 | 6.7 |
| 25.0 | 0.69 | 0.71 | 0.63 | 0.07 | 0.00 | 0.01 | 1.05 | 1.09 | 1.12 | 0.01 | -0.01 | 0.01 | 0.989 | 0.550 | 139.43 | 7.1 |

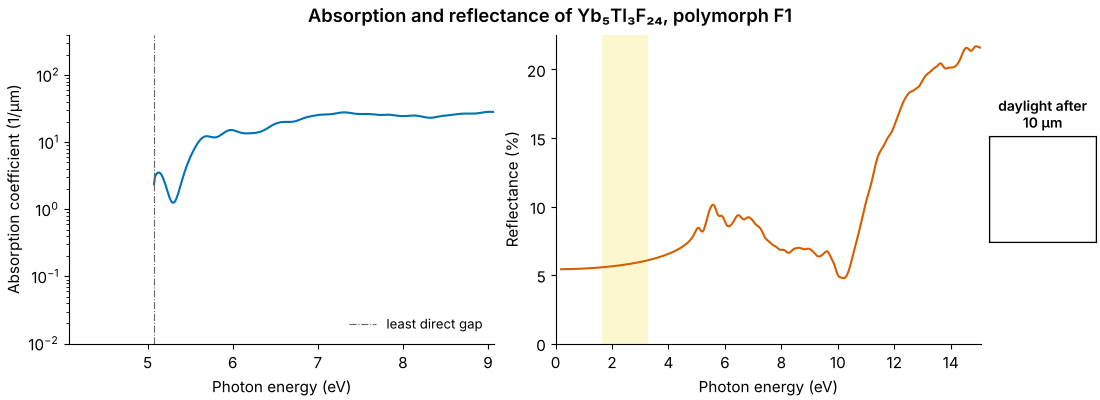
Ordering S521 (P1). The absorption coefficient of the mean permittivity (left), and the reflectance face on as a mean over polarisations, smoothed by 0.05 eV (middle), moved up by 1.44 eV to HSE06's gap. Yellow marks the visible range. The square is the colour of daylight after 10 µm of the crystal, with no loss to reflection.

Daylight that has passed 10 µm of the crystal has the CIELAB coordinates L* 100, a* 0, b* 0, which is colourless. With no shift it has L* 100, a* 0, b* 0, which is colourless. Daylight and the eye are the CIE's standards, D65 and the observer of 1931.

These are the most prominent peaks of the mean ε₂ between bands below 15 eV, after smoothing by 0.1 eV. The shares are those of the transitions within 0.25 eV of each, by the shells on which they start and end.

| Energy (eV) | ε₂ | Largest shares |
| --- | --- | --- |
| 7.20 | 1.25 | F p → Tl s 35%, F p → F p 21% and Yb f → Tl s 13% |
| 13.20 | 3.84 | F p → Yb d 51%, Yb f → Yb d 17% and F p → F p 9% |

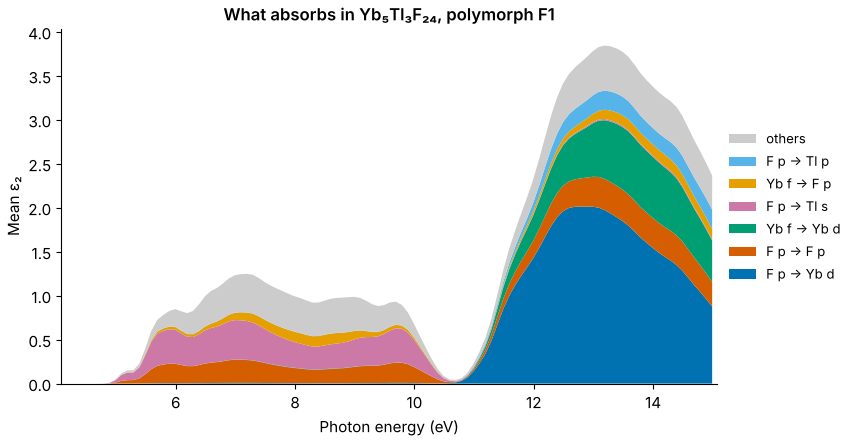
Ordering S521 (P1). The mean ε₂, moved up by 1.44 eV to HSE06's gap, smoothed by 0.1 eV and split by the shells on which its transitions start and end. The shares are those at the coarser mesh's points, by the states' weights in the atoms' spheres.

#### Energy loss and films

A fast electron loses energy in proportion to −Im(1/ε), which peaks at a plasmon, where ε₁ passes through zero. A peak at which ε₁ stays far from zero comes from transitions between bands, and the main plasmon can lie above the range shown. Local fields, which are left out, move such peaks, and transitions above 30 eV count here only by their static part.

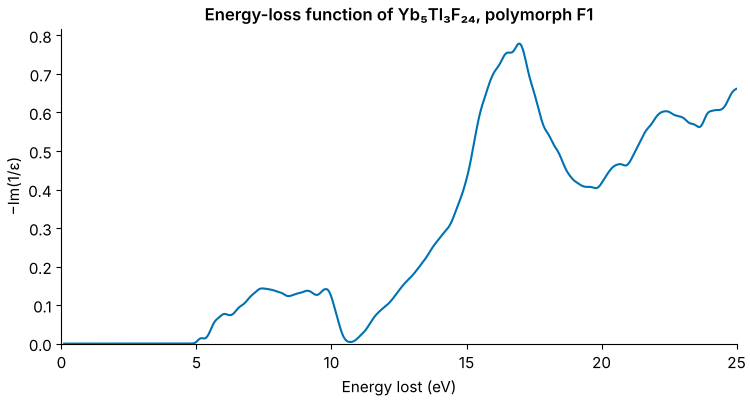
Ordering S521 (P1). The loss function of the mean permittivity, as fast electrons would see it at small angles, moved up by 1.44 eV to HSE06's gap, smoothed by 0.1 eV.

| Peak (eV) | −Im(1/ε) | ε₁ there | ε₂ there |
| --- | --- | --- | --- |
| 7.44 | 0.14 | 2.60 | 1.16 |
| 16.96 | 0.78 | 0.52 | 0.99 |

A free-standing film of thickness d passes the share |(1 − r²) e^(iδ) / (1 − r² e^(2iδ))|² of the light, with r = (√ε − 1)/(√ε + 1) and δ = 2π √ε d/λ. The table gives it in %, for the mean permittivity.

| Wavelength (nm) | 50 nm | 200 nm | 1000 nm |
| --- | --- | --- | --- |
| 193 | 39.6 | 3.0 | 0.0 |
| 248 | 81.8 | 98.1 | 75.7 |
| 355 | 78.2 | 96.0 | 80.9 |
| 405 | 80.1 | 81.3 | 95.6 |
| 486 | 83.5 | 83.1 | 86.8 |
| 589 | 87.1 | 97.5 | 79.8 |
| 656 | 89.0 | 100.0 | 99.2 |
| 1064 | 95.1 | 82.0 | 99.8 |
| 1550 | 97.6 | 81.5 | 98.6 |
| 2500 | 99.0 | 88.7 | 87.0 |

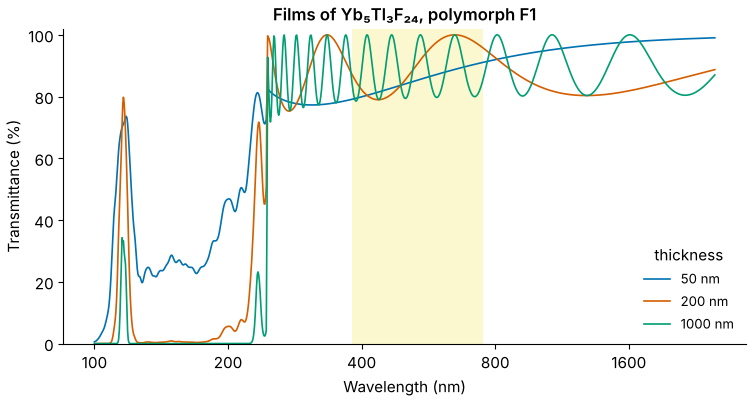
Ordering S521 (P1). The transmittance of free-standing films of fine grains, with their interference fringes, moved up by 1.44 eV to HSE06's gap. Yellow marks the visible range.

#### Refractive index

Under the gap the principal indices are the roots of the tensor's eigenvalues, and the birefringence is the greatest less the least. The lattice's part, which lowers the index in the infrared, is left out.

| Wavelength (nm) | Least | Middle | Greatest | Mean | Birefringence |
| --- | --- | --- | --- | --- | --- |
| 355 | 1.637 | 1.654 | 1.698 | 1.663 | 0.061 |
| 405 | 1.622 | 1.639 | 1.682 | 1.647 | 0.060 |
| 486 | 1.608 | 1.625 | 1.667 | 1.634 | 0.059 |
| 589 | 1.600 | 1.616 | 1.658 | 1.624 | 0.058 |
| 656 | 1.596 | 1.612 | 1.654 | 1.621 | 0.058 |
| 1064 | 1.588 | 1.604 | 1.645 | 1.612 | 0.057 |
| 1550 | 1.585 | 1.601 | 1.642 | 1.609 | 0.057 |
| 2500 | 1.584 | 1.599 | 1.640 | 1.608 | 0.056 |
| 5000 | 1.583 | 1.599 | 1.639 | 1.607 | 0.056 |

The Abbe number is (n₅₈₉ − 1)/(n₄₈₆ − n₆₅₆) = 0.6244/0.01272 = 49. Infrared phonons and excitons, which are missing, would both lower it.

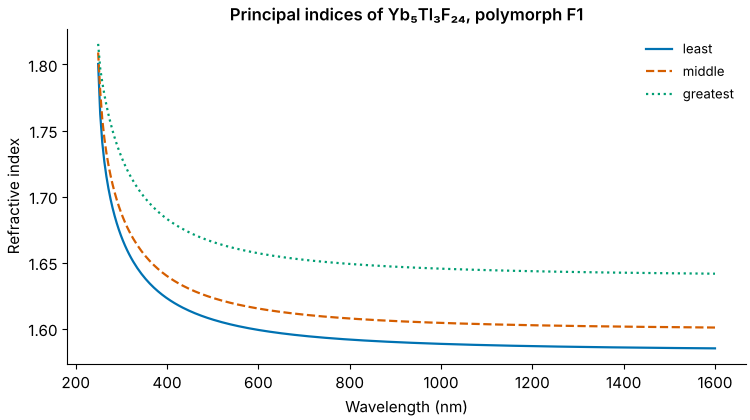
Ordering S521 (P1). The three principal refractive indices where the crystal doesn't absorb by direct transitions, moved up by 1.44 eV to HSE06's gap. The lattice's part is left out.

Up to 3.81 eV the mean permittivity fits Sellmeier's form n² = 1.9407 + 0.6422 λ²/(λ² − 0.02793), with λ in µm, and misses by 1.9e-04 as a root mean square. From it come the group index, n − λ dn/dλ, and the dispersion of the group velocity, λ³/(2πc²) d²n/dλ². The lattice's part, which turns the dispersion negative in the infrared, is left out.

| Wavelength (nm) | Index | Group index | Dispersion (fs²/mm) |
| --- | --- | --- | --- |
| 355 | 1.663 | 1.804 | 360 |
| 405 | 1.648 | 1.744 | 260 |
| 486 | 1.634 | 1.693 | 180 |
| 589 | 1.625 | 1.662 | 131 |
| 656 | 1.621 | 1.650 | 111 |
| 1064 | 1.612 | 1.623 | 60 |
| 1550 | 1.609 | 1.614 | 40 |
| 2500 | 1.608 | 1.610 | 24 |

#### Error bars

Each value was found again from the coarser mesh's spectrum, and with the gap raised by its own error bar. Its error bar is the root of the sum of the two changes' squares. That covers the sampling of the Brillouin zone alone. The last column has each value with r²SCAN+rVV10+U's own gap, and so shows how much it hangs on the functional. Neither covers excitons, local fields or the lattice's motion.

|  | Finer mesh | Coarser mesh | Gap raised by its error bar | ± | With no shift |
| --- | --- | --- | --- | --- | --- |
| Mean electronic permittivity after the shift | 2.583 | 2.589 | 2.582 | 0.007 | 2.784 |
| Least principal permittivity | 2.506 | 2.512 | 2.505 | 0.007 | 2.696 |
| Greatest principal permittivity | 2.687 | 2.694 | 2.686 | 0.007 | 2.900 |
| Mean index at 589 nm | 1.6244 | 1.6269 | 1.6242 | 0.0026 | 1.7008 |
| Birefringence at 589 nm without local fields | 0.0581 | 0.0579 | 0.0581 | 0.0002 | 0.0649 |
| Abbe number | 49.1 | 47.7 | 49.2 | 1.4 | 26.7 |
| Energy at which absorption first reaches 1 per µm (eV) | 5.076 | 5.076 | 5.086 | 0.010 | 3.637 |
| Absorption 0.5 eV above the least direct gap (1/µm) | 9.12 | 3.31 | 9.13 | 5.81 | 6.68 |
| Absorption 1 eV above the least direct gap (1/µm) | 14.10 | 14.82 | 14.12 | 0.72 | 10.62 |
| Reflectance at 589 nm (%) | 5.66 | 5.70 | 5.66 | 0.04 | 6.73 |

The error bar of HSE06's gaps is the 0.0075 eV between its two meshes, and covers the mesh alone.

### Means over the orderings

The weights are scaled to add to one: 0.518, 0.244 and 0.239. The spread is the weighted standard deviation, and the error bar is the weighted mean of the orderings' own.

|  | S6 (Cm) | F1-3 (P1) | S521 (P1) | Weighted mean | Spread |
| --- | --- | --- | --- | --- | --- |
| Gap in r²SCAN+rVV10+U (eV) | 3.68 | 3.60 | 3.56 | 3.63 | 0.05 |
| Least direct gap in r²SCAN+rVV10+U (eV) | 3.70 | 3.65 | 3.64 | 3.67 | 0.03 |
| Gap in HSE06 (eV) | 5.07 | 5.03 | 5.00 | 5.05 | 0.03 |
| Least direct gap after the shift (eV) | 5.10 | 5.07 | 5.08 | 5.09 | 0.01 |
| Change of the gap by spin–orbit coupling (eV) | 0.01 | -0.01 | 0.00 | 0.00 | 0.01 |
| Gap in HSE06 with r²SCAN+U's spin–orbit change (eV) | 5.09 | 5.02 | 5.01 | 5.05 | 0.04 |
| Mean electronic permittivity after the shift | 2.61 | 2.59 | 2.58 | 2.60 ± 0.01 | 0.01 |
| Most that the missing bands could add to it, by the sum rule | 0.78 | 0.78 | 0.79 | 0.78 | 0.01 |
| Least principal permittivity | 2.52 | 2.51 | 2.51 | 2.52 ± 0.01 | 0.01 |
| Greatest principal permittivity | 2.71 | 2.69 | 2.69 | 2.70 ± 0.01 | 0.01 |
| Mean permittivity with no shift | 2.80 | 2.79 | 2.78 | 2.80 | 0.01 |
| Mean index at 589 nm | 1.632 | 1.627 | 1.624 | 1.629 ± 0.004 | 0.003 |
| Birefringence at 589 nm without local fields | 0.059 | 0.059 | 0.058 | 0.059 ± 0.001 | 0.000 |
| Abbe number | 49 | 49 | 49 | 49 ± 2 | 0 |
| Energy at which absorption first reaches 1 per µm (eV) | 5.10 | 5.07 | 5.08 | 5.09 ± 0.06 | 0.01 |
| Absorption 0.5 eV above the least direct gap (1/µm) | 10.9 | 10.2 | 9.1 | 10.3 ± 6.5 | 0.7 |
| Absorption 1 eV above the least direct gap (1/µm) | 14.0 | 13.3 | 14.1 | 13.9 ± 2.6 | 0.3 |
| Reflectance at 589 nm (%) | 5.8 | 5.7 | 5.7 | 5.7 ± 0.1 | 0.0 |

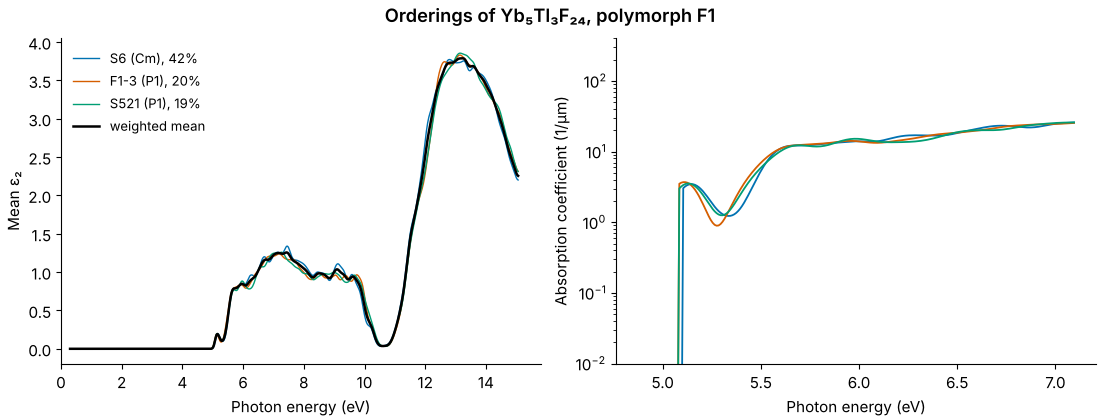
The mean ε₂ of each ordering, with the weight that it stands for at 300 K, and their weighted mean, smoothed by 0.05 eV (left), and each one's absorption near its edge (right). Any shift is each ordering's own.

### Limits

HSE06's gap in ordering F1-3 (P1) rests on a 2×2×2 mesh alone and has no error bar, because on the other mesh its spins ended in another state.

The filling of the f shell comes from one start, and other fillings weren't searched here.

The shift rests on HSE06. Another hybrid can give another gap, which the error bars don't cover.

Local fields differ between the axes, so they can change the birefringence by far more than its error bar here. A self-consistent response to a field includes them, and this spectrum doesn't.

Gaussians at a few k-points give the absorption just above the edge as separate bumps, and what they spill under the least direct gap is cut from ε₂ but kept in ε₁. So the onset and any thin film's efficiency are rough.

Transitions within an open shell (d–d or f–f), which are weak but can set a crystal's colour, aren't described by independent electrons. Nor are the multiplets and the pull of a hole left in such a shell, so an edge that starts on one is rough.



Further known sources of error: the limited number of empty bands; the choice of spin order or orbital filling.

## Carrier masses and polarons

The bands are VASP's, in r²SCAN, with a Hubbard U where the polymorph has one.

### Carrier masses and polarons of Yb5Tl3F24 (F1)

The values are means over the orderings S521 (19%), S6 (42%) and F1-3 (20%), by the shares that they stand for at 300 K. The other 19% of the polymorph is left out, and may differ. Each is treated as a perfect crystal, so the scattering by disorder among them is left out.

### Ordering S521

#### The bands

The cell, in Å, is the one relaxed in r²SCAN+rVV10, with 32 atoms. Tensors below are in its Cartesian frame, directions in square brackets are the nearest short multiples of its vectors, within 8°, and k-points are fractions of its reciprocal vectors.

```
    7.5911     0.0000     0.0000
   -2.1145     7.2963     0.0000
   -2.7396    -3.6379     6.8138
```

The density was found in r²SCAN+U without spin–orbit coupling, in VASP, with plane waves to 500 eV on a 4×4×4 mesh. rVV10, which serves the forces, is left out. The density didn't settle in the first tries, of 100 and 200 steps, which the time below includes. The energy was then minimised directly in 55 steps, and the iterations shown are a restart from those orbitals. The last run stopped on the change in energy, with the density's residual still at 0.028. U − J is 4.5 eV on Yb f, as fixed by matching HSE06's moment in this compound. The moments were started parallel, which needn't be the lowest order, and the cell ended with 5.0 μB. That state is kept at every temperature. That parts the two spins' edges by 9 meV for holes and 3 meV for electrons. Once heat disorders the moments both spins would count alike, which can double a band's effective density of states and add up to (k/e) ln 2 to the size of its Seebeck coefficient.

VASP printed these iterations, with the energy, its change and the residuals:

```
       N       E                     dE             d eps       ncg     rms          rms(c)
DAV:   1    -0.517482095785E+03   -0.51748E+03   -0.12644E-03 40989   0.289E-01    0.553E-01
DAV:   2    -0.517482113764E+03   -0.17979E-04   -0.23618E-04 30465   0.148E-01    0.495E-01
DAV:   3    -0.517482120374E+03   -0.66103E-05   -0.66429E-05 22734   0.530E-02    0.476E-01
DAV:   4    -0.517482123930E+03   -0.35564E-05   -0.18114E-05 20421   0.180E-01    0.283E-01
DAV:   5    -0.517482128504E+03   -0.45738E-05   -0.88906E-06 19080   0.210E-01
   1 F= -.51748213E+03 E0= -.51748213E+03  d E =-.134758E-16  mag=     5.0000
```

Transport needs the bands' slopes within a few kT of each edge, which a uniform mesh smooths over where a valley is narrow. So the levels were found on a 6×6×6 mesh, and its spacing was then halved, up to three times, wherever a band bends sharply near an edge. That gave 183 distinct k-points, 112 of them on the uniform mesh. 74 valence and 9 conduction levels come within 1.2 eV of the edges, and BoltzTraP2 fitted each by a Fourier series that reaches 75 Å in real space. The density, the levels and the fit took 14293 s on 60 CPUs (AMD EPYC).

These are the levels in eV that VASP returned at the 160 k-points that come nearest to either edge, with the nearest first. V1 is the highest valence level and C1 the lowest conduction level.

| k | V3 | V2 | V1 | C1 | C2 | C3 |
| --- | --- | --- | --- | --- | --- | --- |
| (0.5, 0.5, 0.5) | 0.1329 | 0.1888 | 0.1980 | 4.7129 | 4.7471 | 4.7495 |
| (0, 0, 0) | 0.1049 | 0.1091 | 0.1186 | 3.7857 | 3.7889 | 4.7403 |
| (0.333, −0.333, 0.5) | 0.1297 | 0.1845 | 0.1936 | 4.5910 | 4.6495 | 4.7372 |
| (0.5, 0.333, 0.5) | 0.1201 | 0.1826 | 0.1917 | 4.7101 | 4.7387 | 4.7473 |
| (0.5, 0.167, −0.333) | 0.1146 | 0.1798 | 0.1896 | 4.6207 | 4.6367 | 4.7104 |
| (0.5, 0.333, −0.333) | 0.1213 | 0.1785 | 0.1888 | 4.6655 | 4.7044 | 4.7335 |
| (0.333, −0.167, 0.5) | 0.1131 | 0.1796 | 0.1883 | 4.5483 | 4.5976 | 4.7292 |
| (0.333, 0.5, −0.333) | 0.1242 | 0.1776 | 0.1875 | 4.5383 | 4.5641 | 4.7374 |
| (0.333, 0.333, −0.333) | 0.1206 | 0.1770 | 0.1868 | 4.4817 | 4.4974 | 4.7367 |
| (0.333, 0.5, 0.5) | 0.1272 | 0.1776 | 0.1867 | 4.6033 | 4.6497 | 4.7392 |
| (0.167, −0.167, 0.5) | 0.1221 | 0.1761 | 0.1841 | 4.4146 | 4.4567 | 4.7296 |
| (0.333, 0, 0.333) | 0.1156 | 0.1734 | 0.1817 | 4.5236 | 4.5720 | 4.7270 |
| (0.167, −0.333, −0.333) | 0.1223 | 0.1730 | 0.1814 | 4.3765 | 4.4007 | 4.7370 |
| (0.333, −0.167, 0.333) | 0.1177 | 0.1720 | 0.1813 | 4.4986 | 4.5293 | 4.7338 |
| (0.167, 0, 0.5) | 0.1123 | 0.1708 | 0.1787 | 4.3807 | 4.4154 | 4.7242 |
| (0, 0, 0.5) | 0.1154 | 0.1713 | 0.1786 | 4.3416 | 4.3814 | 4.7234 |
| (0.167, 0.5, −0.333) | 0.1268 | 0.1701 | 0.1785 | 4.3822 | 4.4015 | 4.7400 |
| (0.167, −0.333, 0.5) | 0.1282 | 0.1694 | 0.1773 | 4.4399 | 4.4711 | 4.7388 |
| (0.333, −0.333, −0.333) | 0.1031 | 0.1674 | 0.1768 | 4.4894 | 4.5093 | 4.7347 |
| (0.5, 0.5, 0.333) | 0.1090 | 0.1660 | 0.1762 | 4.6663 | 4.7188 | 4.7420 |
| (0.5, 0.167, 0.5) | 0.0938 | 0.1667 | 0.1756 | 4.6787 | 4.6976 | 4.7170 |
| (0.5, 0, 0.333) | 0.1018 | 0.1650 | 0.1742 | 4.5613 | 4.5679 | 4.7033 |
| (0, 0.167, 0.333) | 0.1153 | 0.1676 | 0.1741 | 4.2822 | 4.3076 | 4.7334 |
| (0.333, 0.167, −0.333) | 0.1007 | 0.1638 | 0.1731 | 4.3690 | 4.3751 | 4.7352 |
| (0.167, 0.167, 0.333) | 0.1205 | 0.1663 | 0.1727 | 4.3880 | 4.4243 | 4.7337 |
| (0.167, −0.167, −0.333) | 0.0971 | 0.1640 | 0.1725 | 4.2674 | 4.2821 | 4.7327 |
| (0, 0.167, 0.5) | 0.1204 | 0.1655 | 0.1724 | 4.3435 | 4.3732 | 4.7300 |
| (0.167, 0, 0.333) | 0.1138 | 0.1656 | 0.1724 | 4.3216 | 4.3477 | 4.7305 |
| (0, 0.333, 0.333) | 0.1261 | 0.1654 | 0.1719 | 4.3459 | 4.3728 | 4.7387 |
| (0.333, 0.333, 0.5) | 0.1014 | 0.1625 | 0.1709 | 4.5704 | 4.5983 | 4.7360 |
| (0.333, 0.167, −0.167) | 0.1024 | 0.1584 | 0.1707 | 4.3001 | 4.3047 | 4.7361 |
| (0.333, 0, 0.5) | 0.0981 | 0.1612 | 0.1700 | 4.5058 | 4.5312 | 4.7249 |
| (0.5, 0, 0.167) | 0.1022 | 0.1580 | 0.1690 | 4.4723 | 4.4777 | 4.7017 |
| (0, 0.083, 0) | 0.1017 | 0.1091 | 0.1190 | 3.8153 | 3.8180 | 4.7402 |
| (0.333, −0.333, 0.333) | 0.1120 | 0.1577 | 0.1681 | 4.5042 | 4.5242 | 4.7403 |
| (0, 0, 0.083) | 0.0950 | 0.1123 | 0.1207 | 3.8177 | 3.8204 | 4.7401 |
| (0.333, 0.333, −0.167) | 0.0983 | 0.1531 | 0.1657 | 4.4227 | 4.4317 | 4.7347 |
| (0.5, 0.167, −0.167) | 0.0970 | 0.1533 | 0.1657 | 4.5160 | 4.5233 | 4.7130 |
| (0.333, 0.167, 0.333) | 0.1042 | 0.1575 | 0.1654 | 4.5490 | 4.5997 | 4.7324 |
| (0.167, 0.333, −0.333) | 0.1078 | 0.1555 | 0.1632 | 4.2797 | 4.2883 | 4.7402 |
| (0.5, 0, 0.5) | 0.0836 | 0.1536 | 0.1628 | 4.6449 | 4.6487 | 4.7099 |
| (0.083, 0, 0) | 0.1010 | 0.1114 | 0.1225 | 3.8209 | 3.8236 | 4.7401 |
| (0, 0, 0.333) | 0.0988 | 0.1563 | 0.1626 | 4.1726 | 4.1849 | 4.7314 |
| (0, 0.083, −0.083) | 0.0969 | 0.1113 | 0.1195 | 3.8211 | 3.8238 | 4.7405 |
| (0.167, 0.5, 0.5) | 0.1112 | 0.1540 | 0.1612 | 4.4418 | 4.4649 | 4.7410 |
| (0.167, 0.333, −0.167) | 0.1054 | 0.1501 | 0.1610 | 4.2073 | 4.2129 | 4.7388 |
| (0.333, −0.167, −0.333) | 0.0787 | 0.1509 | 0.1608 | 4.3769 | 4.3843 | 4.7297 |
| (0.333, 0, −0.167) | 0.0987 | 0.1499 | 0.1607 | 4.1906 | 4.1912 | 4.7360 |
| (0.5, 0.333, 0.333) | 0.0819 | 0.1510 | 0.1605 | 4.6337 | 4.6600 | 4.7308 |
| (0.167, 0.167, 0.5) | 0.1048 | 0.1528 | 0.1602 | 4.3706 | 4.3903 | 4.7305 |
| (0.333, 0.167, 0.5) | 0.0816 | 0.1503 | 0.1590 | 4.5158 | 4.5329 | 4.7310 |
| (0.083, −0.083, 0) | 0.1028 | 0.1088 | 0.1190 | 3.8257 | 3.8286 | 4.7402 |
| (0.167, 0.5, −0.167) | 0.1004 | 0.1472 | 0.1579 | 4.2976 | 4.3062 | 4.7377 |
| (0.333, 0.167, 0.167) | 0.1041 | 0.1486 | 0.1573 | 4.4394 | 4.4616 | 4.7298 |
| (0.167, 0.333, 0.333) | 0.1074 | 0.1510 | 0.1572 | 4.4094 | 4.4387 | 4.7399 |
| (0.167, −0.167, 0.333) | 0.1107 | 0.1502 | 0.1572 | 4.2705 | 4.2822 | 4.7355 |
| (0.5, 0.167, 0.333) | 0.0793 | 0.1477 | 0.1569 | 4.5716 | 4.5784 | 4.7097 |
| (0.083, 0, −0.083) | 0.0970 | 0.1166 | 0.1264 | 3.8270 | 3.8298 | 4.7400 |
| (0.333, 0, 0.167) | 0.0983 | 0.1460 | 0.1563 | 4.3635 | 4.3762 | 4.7324 |
| (0, 0.333, 0.5) | 0.1114 | 0.1500 | 0.1561 | 4.3607 | 4.3801 | 4.7410 |
| (0, 0.5, 0.333) | 0.1119 | 0.1499 | 0.1558 | 4.3099 | 4.3255 | 4.7421 |
| (0.25, 0.083, −0.25) | 0.0937 | 0.1454 | 0.1547 | 4.1323 | 4.1331 | 4.7370 |
| (0.5, 0.167, 0.167) | 0.0948 | 0.1448 | 0.1544 | 4.4604 | 4.4654 | 4.7103 |
| (0.333, 0, −0.333) | 0.0855 | 0.1443 | 0.1541 | 4.3138 | 4.3165 | 4.7302 |
| (0.167, 0.167, −0.167) | 0.1001 | 0.1432 | 0.1530 | 4.0319 | 4.0326 | 4.7397 |
| (0.167, 0, −0.333) | 0.0872 | 0.1433 | 0.1524 | 4.1573 | 4.1618 | 4.7319 |
| (0.25, 0.083, −0.083) | 0.0952 | 0.1391 | 0.1524 | 4.0848 | 4.0856 | 4.7383 |
| (0.333, 0.5, 0.333) | 0.0906 | 0.1423 | 0.1521 | 4.5374 | 4.5641 | 4.7429 |
| (0.5, 0.333, −0.167) | 0.0810 | 0.1381 | 0.1510 | 4.5448 | 4.5571 | 4.7334 |
| (0.333, 0.5, −0.167) | 0.0806 | 0.1387 | 0.1506 | 4.4409 | 4.4496 | 4.7352 |
| (0.167, 0.333, 0.5) | 0.0907 | 0.1436 | 0.1502 | 4.4068 | 4.4243 | 4.7389 |
| (0, 0.333, 0.167) | 0.0992 | 0.1430 | 0.1501 | 4.2175 | 4.2281 | 4.7377 |
| (0.333, 0.333, 0.333) | 0.0791 | 0.1412 | 0.1495 | 4.5575 | 4.5988 | 4.7411 |
| (0.25, 0, −0.167) | 0.0955 | 0.1393 | 0.1494 | 4.0483 | 4.0492 | 4.7377 |
| (0, 0.5, 0.167) | 0.1062 | 0.1413 | 0.1491 | 4.2276 | 4.2367 | 4.7391 |
| (0.167, 0.167, 0.167) | 0.0992 | 0.1418 | 0.1485 | 4.2276 | 4.2402 | 4.7358 |
| (0.167, −0.333, −0.167) | 0.0805 | 0.1383 | 0.1478 | 4.2169 | 4.2222 | 4.7371 |
| (0.25, 0, −0.083) | 0.0960 | 0.1355 | 0.1476 | 4.0301 | 4.0309 | 4.7386 |
| (0.5, 0, 0) | 0.0791 | 0.1330 | 0.1474 | 4.4466 | 4.4498 | 4.7011 |
| (0.167, 0.333, 0.167) | 0.1053 | 0.1402 | 0.1471 | 4.3135 | 4.3298 | 4.7373 |
| (0, 0, 0.25) | 0.0823 | 0.1414 | 0.1471 | 4.0336 | 4.0370 | 4.7363 |
| (0, 0.5, 0.5) | 0.0983 | 0.1405 | 0.1456 | 4.3755 | 4.3935 | 4.7432 |
| (0.25, 0, −0.25) | 0.0878 | 0.1355 | 0.1454 | 4.1145 | 4.1146 | 4.7353 |
| (0.333, 0.167, 0) | 0.0782 | 0.1301 | 0.1445 | 4.3380 | 4.3453 | 4.7325 |
| (0.167, 0.083, −0.167) | 0.0963 | 0.1352 | 0.1445 | 3.9661 | 3.9672 | 4.7394 |
| (0.167, 0.083, −0.083) | 0.0973 | 0.1321 | 0.1438 | 3.9482 | 3.9491 | 4.7395 |
| (0, 0.167, 0.167) | 0.0797 | 0.1376 | 0.1434 | 4.0606 | 4.0652 | 4.7374 |
| (0.167, 0.167, −0.333) | 0.0858 | 0.1347 | 0.1432 | 4.1644 | 4.1669 | 4.7370 |
| (0.5, 0.167, 0) | 0.0744 | 0.1302 | 0.1432 | 4.4477 | 4.4520 | 4.7143 |
| (0.083, 0, −0.25) | 0.0792 | 0.1350 | 0.1429 | 4.0072 | 4.0081 | 4.7365 |
| (0.083, 0.25, −0.25) | 0.0965 | 0.1354 | 0.1427 | 4.0790 | 4.0809 | 4.7411 |
| (0.333, 0, 0) | 0.0830 | 0.1271 | 0.1425 | 4.2200 | 4.2224 | 4.7364 |
| (0.333, −0.167, −0.167) | 0.0847 | 0.1313 | 0.1418 | 4.2083 | 4.2089 | 4.7336 |
| (0.333, 0.333, 0.167) | 0.0892 | 0.1323 | 0.1411 | 4.4659 | 4.4891 | 4.7353 |
| (0.333, −0.167, 0.167) | 0.0867 | 0.1285 | 0.1411 | 4.3093 | 4.3143 | 4.7381 |
| (0.25, −0.083, −0.167) | 0.0898 | 0.1305 | 0.1411 | 4.0542 | 4.0556 | 4.7367 |
| (0, 0.167, −0.333) | 0.0957 | 0.1344 | 0.1405 | 4.1295 | 4.1333 | 4.7374 |
| (0.167, −0.167, −0.167) | 0.0765 | 0.1306 | 0.1405 | 4.0405 | 4.0405 | 4.7371 |
| (0.25, −0.083, −0.083) | 0.0951 | 0.1286 | 0.1398 | 4.0162 | 4.0180 | 4.7385 |
| (0.083, 0.25, −0.083) | 0.0955 | 0.1284 | 0.1395 | 4.0295 | 4.0309 | 4.7395 |
| (0.167, −0.333, 0.333) | 0.0987 | 0.1315 | 0.1391 | 4.2950 | 4.3027 | 4.7413 |
| (0.167, 0.083, −0.25) | 0.0880 | 0.1298 | 0.1389 | 4.0354 | 4.0357 | 4.7379 |
| (0.167, 0, −0.25) | 0.0837 | 0.1289 | 0.1388 | 4.0346 | 4.0348 | 4.7362 |
| (0, 0.333, −0.167) | 0.0993 | 0.1311 | 0.1386 | 4.0830 | 4.0857 | 4.7409 |
| (0, 0.083, 0.167) | 0.0761 | 0.1329 | 0.1386 | 3.9714 | 3.9728 | 4.7379 |
| (0.167, 0.5, 0.333) | 0.0884 | 0.1321 | 0.1385 | 4.3677 | 4.3834 | 4.7425 |
| (0.083, −0.083, −0.167) | 0.0785 | 0.1296 | 0.1379 | 3.9426 | 3.9432 | 4.7380 |
| (0.333, −0.333, −0.167) | 0.0686 | 0.1264 | 0.1376 | 4.3367 | 4.3395 | 4.7342 |
| (0.167, 0, −0.083) | 0.0974 | 0.1267 | 0.1376 | 3.9025 | 3.9047 | 4.7395 |
| (0.083, 0.167, −0.167) | 0.0965 | 0.1293 | 0.1374 | 3.9475 | 3.9483 | 4.7406 |
| (0.083, 0.167, −0.083) | 0.0970 | 0.1264 | 0.1370 | 3.9295 | 3.9301 | 4.7400 |
| (0.25, 0, 0) | 0.0878 | 0.1218 | 0.1368 | 4.0604 | 4.0606 | 4.7384 |
| (0.167, 0, −0.167) | 0.0917 | 0.1263 | 0.1362 | 3.9431 | 3.9449 | 4.7386 |
| (0.167, −0.083, −0.167) | 0.0838 | 0.1255 | 0.1361 | 3.9705 | 3.9720 | 4.7377 |
| (0, 0.333, −0.333) | 0.0916 | 0.1296 | 0.1356 | 4.2028 | 4.2083 | 4.7424 |
| (0, 0.083, −0.25) | 0.0829 | 0.1296 | 0.1356 | 4.0004 | 4.0010 | 4.7384 |
| (0.167, 0, 0.167) | 0.0834 | 0.1286 | 0.1350 | 4.0892 | 4.0933 | 4.7372 |
| (0.167, 0.167, 0) | 0.0860 | 0.1200 | 0.1346 | 4.0706 | 4.0729 | 4.7380 |
| (0.333, 0.333, 0) | 0.0677 | 0.1220 | 0.1345 | 4.4162 | 4.4271 | 4.7328 |
| (0.5, 0.333, 0.167) | 0.0710 | 0.1242 | 0.1345 | 4.5106 | 4.5202 | 4.7247 |
| (0.5, 0.5, 0.167) | 0.0639 | 0.1214 | 0.1334 | 4.5523 | 4.5689 | 4.7351 |
| (0.167, 0.083, 0) | 0.0896 | 0.1183 | 0.1330 | 3.9820 | 3.9821 | 4.7387 |
| (0.333, −0.167, 0) | 0.0842 | 0.1203 | 0.1327 | 4.1826 | 4.1828 | 4.7383 |
| (0.083, 0.167, −0.25) | 0.0881 | 0.1247 | 0.1325 | 4.0162 | 4.0163 | 4.7402 |
| (0.167, 0.333, 0) | 0.0787 | 0.1192 | 0.1322 | 4.2316 | 4.2379 | 4.7369 |
| (0.167, 0.5, 0.167) | 0.0921 | 0.1249 | 0.1322 | 4.2686 | 4.2782 | 4.7400 |
| (0.25, −0.083, 0) | 0.0908 | 0.1189 | 0.1321 | 4.0292 | 4.0304 | 4.7390 |
| (0, 0, 0.167) | 0.0784 | 0.1257 | 0.1319 | 3.9070 | 3.9079 | 4.7390 |
| (0.083, 0.083, −0.083) | 0.0981 | 0.1222 | 0.1319 | 3.8541 | 3.8562 | 4.7402 |
| (0.083, 0.083, −0.25) | 0.0841 | 0.1235 | 0.1317 | 3.9892 | 3.9896 | 4.7385 |
| (0.083, 0, 0.167) | 0.0758 | 0.1268 | 0.1316 | 3.9774 | 3.9785 | 4.7383 |
| (0.25, −0.167, −0.083) | 0.0906 | 0.1203 | 0.1316 | 4.0481 | 4.0499 | 4.7379 |
| (0.167, −0.083, −0.083) | 0.0953 | 0.1201 | 0.1312 | 3.9083 | 3.9108 | 4.7392 |
| (0, 0.25, −0.167) | 0.0953 | 0.1231 | 0.1304 | 3.9918 | 3.9919 | 4.7412 |
| (0.083, 0, −0.167) | 0.0852 | 0.1211 | 0.1300 | 3.8934 | 3.8953 | 4.7391 |
| (0.167, 0, 0) | 0.0944 | 0.1162 | 0.1298 | 3.9188 | 3.9204 | 4.7394 |
| (0.083, 0.083, −0.167) | 0.0918 | 0.1203 | 0.1287 | 3.8953 | 3.8972 | 4.7401 |
| (0, 0.25, −0.083) | 0.0951 | 0.1194 | 0.1286 | 3.9730 | 3.9730 | 4.7403 |
| (0.167, −0.167, −0.083) | 0.0899 | 0.1170 | 0.1282 | 3.9637 | 3.9656 | 4.7387 |
| (0, 0.25, −0.25) | 0.0886 | 0.1211 | 0.1279 | 4.0560 | 4.0570 | 4.7416 |
| (0.083, −0.083, 0.083) | 0.0949 | 0.1069 | 0.1141 | 3.8559 | 3.8584 | 4.7403 |
| (0.5, 0.333, 0) | 0.0656 | 0.1156 | 0.1275 | 4.4749 | 4.4829 | 4.7272 |
| (0.083, −0.083, −0.083) | 0.0940 | 0.1162 | 0.1262 | 3.8567 | 3.8592 | 4.7395 |
| (0.333, −0.333, 0.167) | 0.0700 | 0.1140 | 0.1268 | 4.3401 | 4.3450 | 4.7410 |
| (0.083, 0.167, 0) | 0.0904 | 0.1139 | 0.1267 | 3.9622 | 3.9625 | 4.7391 |
| (0.083, −0.167, −0.083) | 0.0890 | 0.1175 | 0.1264 | 3.9340 | 3.9351 | 4.7389 |
| (0, 0.167, −0.25) | 0.0844 | 0.1192 | 0.1259 | 4.0086 | 4.0087 | 4.7405 |
| (0.083, 0.083, 0) | 0.0956 | 0.1131 | 0.1255 | 3.8717 | 3.8733 | 4.7397 |
| (0.25, −0.167, 0) | 0.0915 | 0.1137 | 0.1255 | 4.0415 | 4.0431 | 4.7392 |
| (0.167, −0.083, 0) | 0.0981 | 0.1131 | 0.1249 | 3.9017 | 3.9041 | 4.7398 |
| (0, 0.167, 0.083) | 0.0864 | 0.1176 | 0.1247 | 3.9610 | 3.9615 | 4.7387 |
| (0, 0.167, −0.083) | 0.0967 | 0.1156 | 0.1242 | 3.8787 | 3.8805 | 4.7406 |
| (0.333, 0.5, 0.167) | 0.0674 | 0.1130 | 0.1236 | 4.4213 | 4.4347 | 4.7402 |
| (0, 0.083, 0.083) | 0.0916 | 0.1160 | 0.1235 | 3.8697 | 3.8713 | 4.7394 |
| (0.083, −0.083, 0.167) | 0.0780 | 0.1179 | 0.1230 | 3.9412 | 3.9421 | 4.7397 |
| (0.083, 0.083, 0.083) | 0.0859 | 0.1150 | 0.1228 | 3.9422 | 3.9424 | 4.7388 |
| (0, 0.083, −0.167) | 0.0841 | 0.1156 | 0.1227 | 3.8869 | 3.8888 | 4.7402 |
| (0, 0.167, −0.167) | 0.0907 | 0.1149 | 0.1223 | 3.9186 | 3.9201 | 4.7409 |
| (0.167, 0.5, 0) | 0.0801 | 0.1107 | 0.1222 | 4.2484 | 4.2538 | 4.7374 |
| (0.167, 0, 0.083) | 0.0849 | 0.1112 | 0.1220 | 3.9867 | 3.9868 | 4.7387 |

BoltzTraP2 returned 0.1980 eV for the valence band's top and 3.7857 eV for the conduction band's bottom. Their difference is a gap of 3.588 eV, against 1.082 eV in the run that relaxed the cell, which had rVV10 and other settings, and no Hubbard term. The gap is left as it is, with no hybrid's correction.

A series can swing between its points, so 40 further k-points beside the edges were calculated and kept out of the fit:

| k | V1 calculated | V1 fitted | C1 calculated | C1 fitted |
| --- | --- | --- | --- | --- |
| (0.005, −0.012, −0.007) | 0.1185 | 0.1186 | 3.7867 | 3.7867 |
| (−0.026, −0.009, 0.019) | 0.1200 | 0.1196 | 3.7896 | 3.7896 |
| (−0.016, 0.032, −0.047) | 0.1174 | 0.1182 | 3.7971 | 3.7971 |
| (−0.068, 0.059, 0.038) | 0.1221 | 0.1216 | 3.8153 | 3.8153 |
| (0.005, −0.012, 0.159) | 0.1297 | 0.1294 | 3.8941 | 3.8941 |
| (−0.026, −0.009, 0.185) | 0.1333 | 0.1336 | 3.9172 | 3.9172 |
| (−0.016, 0.032, 0.12) | 0.1273 | 0.1268 | 3.8604 | 3.8604 |
| (−0.068, 0.059, 0.205) | 0.1428 | 0.1432 | 3.9766 | 3.9765 |
| (0.005, 0.155, −0.007) | 0.1203 | 0.1200 | 3.8802 | 3.8802 |
| (−0.026, 0.158, 0.019) | 0.1178 | 0.1183 | 3.8849 | 3.8848 |
| (−0.016, 0.199, −0.047) | 0.1221 | 0.1215 | 3.9093 | 3.9093 |
| (−0.068, 0.226, 0.038) | 0.1181 | 0.1181 | 3.9701 | 3.9702 |
| (0.005, 0.155, −0.174) | 0.1221 | 0.1221 | 3.9171 | 3.9172 |
| (−0.026, 0.158, −0.148) | 0.1189 | 0.1189 | 3.9015 | 3.9015 |
| (−0.016, 0.199, −0.214) | 0.1222 | 0.1225 | 3.9849 | 3.9850 |
| (−0.068, 0.226, −0.129) | 0.1182 | 0.1182 | 3.9531 | 3.9532 |
| (0.171, −0.012, −0.007) | 0.1308 | 0.1307 | 3.9170 | 3.9170 |
| (0.14, −0.009, 0.019) | 0.1242 | 0.1243 | 3.8884 | 3.8883 |
| (0.15, 0.032, −0.047) | 0.1359 | 0.1358 | 3.8958 | 3.8956 |
| (0.099, 0.059, 0.038) | 0.1217 | 0.1222 | 3.8930 | 3.8930 |
| (0.338, −0.345, 0.493) | 0.1935 | 0.1935 | 4.5983 | 4.5985 |
| (0.307, −0.342, −0.481) | 0.1925 | 0.1925 | 4.5646 | 4.5629 |
| (0.317, −0.302, 0.453) | 0.1900 | 0.1903 | 4.5660 | 4.5640 |
| (0.265, −0.274, −0.462) | 0.1903 | 0.1903 | 4.5053 | 4.5021 |
| (−0.495, 0.155, −0.341) | 0.1893 | 0.1893 | 4.6258 | 4.6230 |
| (0.474, 0.158, −0.315) | 0.1878 | 0.1880 | 4.5731 | 4.5862 |
| (0.484, 0.199, −0.38) | 0.1903 | 0.1902 | 4.6441 | 4.6473 |
| (0.432, 0.226, −0.295) | 0.1879 | 0.1879 | 4.5408 | 4.5575 |
| (−0.495, 0.322, 0.493) | 0.1903 | 0.1903 | 4.7073 | 4.7079 |
| (0.474, 0.325, −0.481) | 0.1910 | 0.1910 | 4.7083 | 4.7029 |
| (0.484, 0.365, 0.453) | 0.1863 | 0.1861 | 4.7055 | 4.7054 |
| (0.432, 0.392, −0.462) | 0.1936 | 0.1936 | 4.6826 | 4.6832 |
| (−0.495, 0.322, −0.341) | 0.1900 | 0.1900 | 4.6695 | 4.6681 |
| (0.474, 0.325, −0.315) | 0.1878 | 0.1879 | 4.6408 | 4.6457 |
| (0.484, 0.365, −0.38) | 0.1942 | 0.1940 | 4.6896 | 4.6879 |
| (0.432, 0.392, −0.295) | 0.1835 | 0.1836 | 4.6093 | 4.6168 |
| (−0.495, 0.488, 0.493) | 0.1979 | 0.1979 | 4.7125 | 4.7127 |
| (0.474, 0.491, −0.481) | 0.1976 | 0.1978 | 4.7090 | 4.7087 |
| (0.484, −0.468, 0.453) | 0.1964 | 0.1965 | 4.7094 | 4.7095 |
| (0.432, −0.441, −0.462) | 0.1966 | 0.1965 | 4.6823 | 4.6853 |

Over all the bands, weighted by how near each level is to its edge, the root mean square miss is 0.9 meV. The series doesn't overshoot the calculated edges.

#### Valleys and band edges

A valley is a minimum of a band's distance from the gap. Minima with a barrier of under 15 meV between them count as one valley, which is placed at a point of symmetry if it holds one, and its depth is that of its lowest point. These lie within 0.3 eV of their edge. Copies are those that symmetry makes, less any that are joined in that way, and more copies or bands hold more carriers at the same energy. Each band here holds one electron to a cell, since the two spins are counted apart.

| Carriers | k | Depth (eV) | Copies | Bands |
| --- | --- | --- | --- | --- |
| holes | (0.5, 0.5, 0.5) | 0.000 | 1 | 2 |
| holes | (0.5, 0.5, 0.5) | 0.065 | 1 | 2 |
| holes | (0, 0, 0) | 0.112 | 1 | 2 |
| holes | (0, 0, 0) | 0.154 | 1 | 2 |
| holes | (0.15, −0.283, −0.2) | 0.196 | 1 | 1 |
| holes | (0.167, −0.3, −0.167) | 0.204 | 2 | 1 |
| holes | (0.333, −0.283, −0.233) | 0.217 | 2 | 1 |
| holes | (0, 0.5, 0.5) | 0.232 | 1 | 1 |
| holes | (0.5, 0.5, 0) | 0.275 | 1 | 2 |
| holes | (0, 0, 0) | 0.287 | 1 | 1 |
| electrons | (0, 0, 0) | 0.000 | 1 | 2 |

The highest valence band is 0.09 eV wide among the calculated points, and the lowest conduction band 1.06 eV.

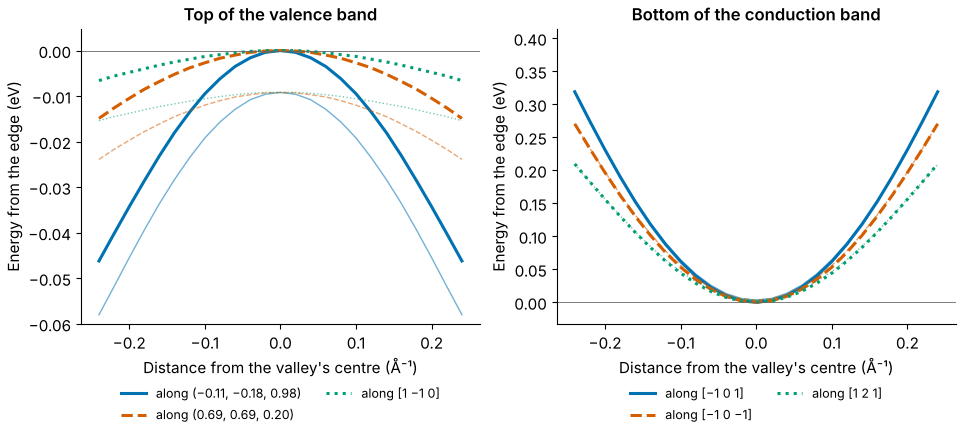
The interpolated bands of ordering S521 of Yb5Tl3F24 (F1) near each edge, in r²SCAN+U, along the three principal axes of that side's conductivity. Thick lines are the band at the edge, and thin ones any of the next three that come into view. The two panels have their own scales.

The band at the holes' edge, in eV from that edge, through k = (0.5, 0.5, 0.5):

| Distance (Å⁻¹) | Along (−0.11, −0.18, 0.98) | Along (0.69, 0.69, 0.20) | Along [1 −1 0] |
| --- | --- | --- | --- |
| −0.24 | −0.0462 | −0.0149 | −0.0066 |
| −0.22 | −0.0402 | −0.0126 | −0.0056 |
| −0.20 | −0.0343 | −0.0105 | −0.0048 |
| −0.18 | −0.0286 | −0.0085 | −0.0040 |
| −0.16 | −0.0231 | −0.0068 | −0.0032 |
| −0.14 | −0.0180 | −0.0052 | −0.0025 |
| −0.12 | −0.0135 | −0.0038 | −0.0019 |
| −0.10 | −0.0095 | −0.0027 | −0.0013 |
| −0.08 | −0.0062 | −0.0017 | −0.0009 |
| −0.06 | −0.0035 | −0.0010 | −0.0005 |
| −0.04 | −0.0016 | −0.0004 | −0.0002 |
| −0.02 | −0.0004 | −0.0001 | 0.0000 |
| 0.00 | 0.0000 | 0.0000 | 0.0000 |
| 0.02 | −0.0004 | −0.0001 | 0.0000 |
| 0.04 | −0.0016 | −0.0004 | −0.0002 |
| 0.06 | −0.0035 | −0.0010 | −0.0005 |
| 0.08 | −0.0062 | −0.0017 | −0.0009 |
| 0.10 | −0.0095 | −0.0027 | −0.0013 |
| 0.12 | −0.0135 | −0.0038 | −0.0019 |
| 0.14 | −0.0180 | −0.0052 | −0.0025 |
| 0.16 | −0.0231 | −0.0068 | −0.0032 |
| 0.18 | −0.0286 | −0.0085 | −0.0040 |
| 0.20 | −0.0343 | −0.0105 | −0.0048 |
| 0.22 | −0.0402 | −0.0126 | −0.0056 |
| 0.24 | −0.0462 | −0.0149 | −0.0066 |

Its rise is its mean move away from the gap at ±0.04 Å⁻¹, and a parabola has m/mₑ = 3.81 eV Å² × k² over that rise. These masses are the fitted series' at this one point, and the next section's average over all the warm carriers. A rise that is smaller than the fit's miss of 0.9 meV gives only a rough one.

| Along | Rise (meV) | Mass (mₑ) |
| --- | --- | --- |
| (−0.11, −0.18, 0.98) | 1.60 | 3.8 |
| (0.69, 0.69, 0.20) | 0.40 | 15 |
| [1 −1 0] | 0.20 | flat |

The band at the electrons' edge, in eV from that edge, through k = (0, 0, 0):

| Distance (Å⁻¹) | Along [−1 0 1] | Along [−1 0 −1] | Along [1 2 1] |
| --- | --- | --- | --- |
| −0.24 | 0.3188 | 0.2702 | 0.2095 |
| −0.22 | 0.2741 | 0.2326 | 0.1825 |
| −0.20 | 0.2310 | 0.1964 | 0.1560 |
| −0.18 | 0.1902 | 0.1621 | 0.1303 |
| −0.16 | 0.1523 | 0.1303 | 0.1058 |
| −0.14 | 0.1181 | 0.1013 | 0.0830 |
| −0.12 | 0.0878 | 0.0755 | 0.0623 |
| −0.10 | 0.0617 | 0.0531 | 0.0440 |
| −0.08 | 0.0399 | 0.0344 | 0.0286 |
| −0.06 | 0.0227 | 0.0195 | 0.0163 |
| −0.04 | 0.0102 | 0.0087 | 0.0073 |
| −0.02 | 0.0026 | 0.0022 | 0.0018 |
| 0.00 | 0.0000 | 0.0000 | 0.0000 |
| 0.02 | 0.0026 | 0.0022 | 0.0018 |
| 0.04 | 0.0102 | 0.0087 | 0.0073 |
| 0.06 | 0.0227 | 0.0195 | 0.0163 |
| 0.08 | 0.0399 | 0.0344 | 0.0286 |
| 0.10 | 0.0617 | 0.0531 | 0.0440 |
| 0.12 | 0.0878 | 0.0755 | 0.0623 |
| 0.14 | 0.1181 | 0.1013 | 0.0830 |
| 0.16 | 0.1523 | 0.1303 | 0.1058 |
| 0.18 | 0.1902 | 0.1621 | 0.1303 |
| 0.20 | 0.2310 | 0.1964 | 0.1560 |
| 0.22 | 0.2741 | 0.2326 | 0.1825 |
| 0.24 | 0.3188 | 0.2702 | 0.2095 |

Its rises and masses are found in the same way.

| Along | Rise (meV) | Mass (mₑ) |
| --- | --- | --- |
| [−1 0 1] | 10.20 | 0.60 |
| [−1 0 −1] | 8.70 | 0.70 |
| [1 2 1] | 7.30 | 0.84 |

#### Effective masses

The mass that counts for conduction averages over every valley and band that the carriers occupy. With one time τ between collisions, σ = ne²τ/m, so the calculated σ/τ and n give the tensor 1/m without any knowledge of τ.

For holes at 300 K, BoltzTraP2 returned these densities and conductivities, with σ/τ in 10¹⁶ S/(m s):

| Fermi level into the band (eV) | Holes per cm³ | xx | xy | xz | yy | yz | zz |
| --- | --- | --- | --- | --- | --- | --- | --- |
| −0.300 | 1.12×10¹⁶ | 0.0007 | 0.0004 | −0.0003 | 0.0007 | −0.0005 | 0.0035 |
| −0.280 | 2.44×10¹⁶ | 0.0015 | 0.0010 | −0.0006 | 0.0016 | −0.0010 | 0.0076 |
| −0.260 | 5.29×10¹⁶ | 0.0032 | 0.0021 | −0.0012 | 0.0035 | −0.0022 | 0.0165 |
| −0.240 | 1.15×10¹⁷ | 0.0069 | 0.0045 | −0.0026 | 0.0075 | −0.0048 | 0.0358 |
| −0.220 | 2.49×10¹⁷ | 0.0150 | 0.0098 | −0.0057 | 0.0163 | −0.0104 | 0.0777 |
| −0.200 | 5.39×10¹⁷ | 0.0324 | 0.0213 | −0.0124 | 0.0353 | −0.0224 | 0.1683 |
| −0.180 | 1.17×10¹⁸ | 0.0703 | 0.0461 | −0.0268 | 0.0766 | −0.0486 | 0.3648 |
| −0.160 | 2.53×10¹⁸ | 0.1524 | 0.1000 | −0.0580 | 0.1660 | −0.1054 | 0.7903 |
| −0.140 | 5.49×10¹⁸ | 0.3299 | 0.2165 | −0.1258 | 0.3595 | −0.2282 | 1.7110 |
| −0.120 | 1.19×10¹⁹ | 0.7132 | 0.4682 | −0.2724 | 0.7776 | −0.4936 | 3.6991 |
| −0.100 | 2.56×10¹⁹ | 1.5375 | 1.0104 | −0.5893 | 1.6778 | −1.0654 | 7.9730 |
| −0.080 | 5.52×10¹⁹ | 3.2936 | 2.1692 | −1.2721 | 3.6013 | −2.2883 | 17.0730 |

Between those rows, the 1.0×10¹⁷ holes per cm³ of a net doping of 10¹⁷ have this σ/τ, in the same unit:

```
    0.006013     0.003945    -0.002292
    0.003945     0.006548    -0.004161
   -0.002292    -0.004161     0.031207
```

Dividing by ne²/mₑ = 0.2818, also in that unit, gives 1/m in 1/mₑ:

```
    0.02134     0.01400    -0.00813
    0.01400     0.02324    -0.01477
   -0.00813    -0.01477     0.11074
```

Its principal masses are 8.7 along (−0.11, −0.18, 0.98), over 30 along (0.69, 0.69, 0.20) and over 30 along [1 −2 0]. The conductivity mass of grains side by side is their harmonic mean, 19.3 mₑ. The Fermi level lies 0.244 eV from the edge, inside the gap, where one parabolic band of free electrons would hold 2.03×10¹⁵ per cm³. The density-of-states mass is therefore (1.00×10¹⁷/2.03×10¹⁵)^(2/3) = 13.4 mₑ.

With four different tenths of the k-points left out of the fit, though never the two at the edges, the conductivity mass is 19.31, 19.23, 19.36 and 19.28. Its largest change, 0.088 mₑ, is taken as the error from the sampling.

For electrons at 300 K, BoltzTraP2 returned these densities and conductivities, with σ/τ in 10¹⁶ S/(m s):

| Fermi level into the band (eV) | Electrons per cm³ | xx | xy | xz | yy | yz | zz |
| --- | --- | --- | --- | --- | --- | --- | --- |
| −0.180 | 1.41×10¹⁶ | 0.0587 | 0.0011 | −0.0046 | 0.0459 | −0.0056 | 0.0529 |
| −0.160 | 3.07×10¹⁶ | 0.1273 | 0.0024 | −0.0099 | 0.0994 | −0.0122 | 0.1145 |
| −0.140 | 6.64×10¹⁶ | 0.2756 | 0.0053 | −0.0215 | 0.2154 | −0.0265 | 0.2481 |
| −0.120 | 1.44×10¹⁷ | 0.5965 | 0.0114 | −0.0465 | 0.4661 | −0.0574 | 0.5369 |
| −0.100 | 3.10×10¹⁷ | 1.2882 | 0.0247 | −0.1004 | 1.0064 | −0.1240 | 1.1594 |
| −0.080 | 6.68×10¹⁷ | 2.7703 | 0.0531 | −0.2159 | 2.1639 | −0.2669 | 2.4931 |
| −0.060 | 1.42×10¹⁸ | 5.9048 | 0.1132 | −0.4604 | 4.6109 | −0.5694 | 5.3132 |
| −0.040 | 2.98×10¹⁸ | 12.3644 | 0.2376 | −0.9651 | 9.6483 | −1.1948 | 11.1218 |
| −0.020 | 6.06×10¹⁸ | 25.0495 | 0.4836 | −1.9595 | 19.5206 | −2.4304 | 22.5171 |
| 0.000 | 1.17×10¹⁹ | 48.0764 | 0.9359 | −3.7760 | 37.3731 | −4.6985 | 43.1642 |
| +0.020 | 2.09×10¹⁹ | 85.6663 | 1.6903 | −6.7725 | 66.3244 | −8.4690 | 76.7621 |
| +0.040 | 3.46×10¹⁹ | 140.3900 | 2.8241 | −11.2038 | 108.0410 | −14.1051 | 125.4340 |
| +0.060 | 5.29×10¹⁹ | 212.4990 | 4.3820 | −17.1681 | 162.2280 | −21.7930 | 189.1330 |
| +0.080 | 7.58×10¹⁹ | 300.7430 | 6.3869 | −24.6599 | 227.3490 | −31.5987 | 266.4110 |

Between those rows, the 1.0×10¹⁷ electrons per cm³ of a net doping of 10¹⁷ have this σ/τ, in the same unit:

```
    0.4151     0.0079    -0.0323
    0.0079     0.3243    -0.0400
   -0.0323    -0.0400     0.3736
```

Dividing by ne²/mₑ = 0.2818, also in that unit, gives 1/m in 1/mₑ:

```
    1.473     0.028    -0.115
    0.028     1.151    -0.142
   -0.115    -0.142     1.326
```

Its principal masses are 0.64 along [1 0 −1], 0.76 along [1 0 1] and 0.94 along [1 2 1]. The conductivity mass of grains side by side is their harmonic mean, 0.760 mₑ. The Fermi level lies 0.129 eV from the edge, inside the gap, where one parabolic band of free electrons would hold 1.68×10¹⁷ per cm³. The density-of-states mass is therefore (1.00×10¹⁷/1.68×10¹⁷)^(2/3) = 0.708 mₑ.

With four different tenths of the k-points left out of the fit, though never the two at the edges, the conductivity mass is 0.7596, 0.7596, 0.7596 and 0.7590. Its largest change, 5.7×10⁻⁴ mₑ, is taken as the error from the sampling. BoltzTraP2's four fits and sums, for both carriers, took 82 s on 4 CPUs (Intel Xeon).

Hotter carriers reach further from the edge, where a band is no longer a parabola and other valleys begin:

| Carriers | T (K) | Lightest | Middle | Heaviest | Conductivity mass | Density-of-states mass |
| --- | --- | --- | --- | --- | --- | --- |
| holes | 300 | 8.75 | over 30 | over 30 | 19.3 | 13.4 |
| holes | 600 | 16.6 | over 30 | over 30 | over 30 | 13.3 |
| holes | 900 | 25.6 | over 30 | over 30 | over 30 | 12.9 |
| electrons | 300 | 0.641 | 0.757 | 0.935 | 0.760 | 0.708 |
| electrons | 600 | 0.685 | 0.824 | 1.07 | 0.831 | 0.758 |
| electrons | 900 | 0.742 | 0.913 | 1.27 | 0.928 | 0.808 |

#### The undoped crystal

A band holds carriers as N = 2(m kT/2πħ²)^(3/2) levels at its edge would, with m the density-of-states mass above. Heat then excites nᵢ = √(N_c N_v) exp(−E_g/2kT) of each kind. The gap is 3.588 eV, as these bands have it, and is kept at its value for atoms at rest.

| T (K) | N_c (per cm³) | N_v (per cm³) | E_g/2kT | nᵢ (per cm³) | Fermi level above the valence top (eV) |
| --- | --- | --- | --- | --- | --- |
| 300 | 1.50×10¹⁹ | 1.24×10²¹ | 69.39 | 9.95×10⁻¹¹ | 1.851 |
| 600 | 4.68×10¹⁹ | 3.43×10²¹ | 34.69 | 3.43×10⁵ | 1.905 |
| 900 | 9.47×10¹⁹ | 6.07×10²¹ | 23.13 | 6.83×10¹⁰ | 1.955 |

#### The Hall effect

With one kind of carrier alone, a Hall measurement gives n/r in place of the carriers' density n. With one time between collisions, the factor r is 1 for a single parabolic band, and departs from it where bands are warped or where light and heavy carriers conduct together. The sums were taken on a mesh of 75×75×75. For each carrier, S is the sum of v²(−∂f/∂E) along an axis, in 1/mₑ, and A is that of the slopes times the band's curvature in the plane of two axes, in 1/mₑ². For a field along axis 3, r₃ = A₁₂/(S₁S₂), and likewise for the others. None is given where the carriers would have to move along an axis with a mass over 3, since they would hop. A time that changes with energy would raise r. The fit and these sums took 79 s on 16 CPUs (AMD EPYC).

For electrons, axes 1, 2 and 3 lie along [−1 0 1], [−1 0 −1] and [1 2 1].

| T (K) | Per cm³ | S₁ | S₂ | S₃ | A₂₃ | A₁₃ | A₁₂ | r₁ | r₂ | r₃ |
| --- | --- | --- | --- | --- | --- | --- | --- | --- | --- | --- |
| 300 | 10¹⁷ | 1.559 | 1.321 | 1.069 | 1.418 | 1.672 | 2.064 | 1.00 | 1.00 | 1.00 |
| 300 | 10¹⁹ | 1.549 | 1.310 | 1.056 | 1.389 | 1.640 | 2.034 | 1.00 | 1.00 | 1.00 |
| 300 | 10²⁰ | 1.474 | 1.228 | 0.9549 | 1.179 | 1.413 | 1.814 | 1.01 | 1.00 | 1.00 |
| 600 | 10¹⁷ | 1.459 | 1.214 | 0.9366 | 1.161 | 1.389 | 1.788 | 1.02 | 1.02 | 1.01 |
| 600 | 10¹⁹ | 1.453 | 1.207 | 0.9278 | 1.143 | 1.370 | 1.770 | 1.02 | 1.02 | 1.01 |
| 600 | 10²⁰ | 1.397 | 1.147 | 0.8533 | 1.005 | 1.216 | 1.620 | 1.03 | 1.02 | 1.01 |
| 900 | 10¹⁷ | 1.347 | 1.096 | 0.7895 | 0.9222 | 1.117 | 1.517 | 1.07 | 1.05 | 1.03 |
| 900 | 10¹⁹ | 1.342 | 1.091 | 0.7827 | 0.9107 | 1.104 | 1.504 | 1.07 | 1.05 | 1.03 |
| 900 | 10²⁰ | 1.297 | 1.044 | 0.7239 | 0.8144 | 0.9951 | 1.395 | 1.08 | 1.06 | 1.03 |

### Ordering S6

#### The bands

The cell, in Å, is the one relaxed in r²SCAN+rVV10, with 32 atoms. Tensors below are in its Cartesian frame, directions in square brackets are the nearest short multiples of its vectors, within 8°, and k-points are fractions of its reciprocal vectors.

```
    4.4763     0.0000    -6.1318
   -4.4996     0.0000    -6.1279
    4.4879     6.7997    -0.0019
```

The density was found in r²SCAN+U without spin–orbit coupling, in VASP, with plane waves to 500 eV on a 4×4×4 mesh. rVV10, which serves the forces, is left out. The density didn't settle in the first tries, of 100 and 200 steps, which the time below includes. The energy was then minimised directly in 220 steps, and the iterations shown are a restart from those orbitals. U − J is 4.5 eV on Yb f, as fixed by matching HSE06's moment in this compound. The moments were started parallel, which needn't be the lowest order, and the cell ended with 5.0 μB. That state is kept at every temperature. That parts the two spins' edges by 13 meV for holes and 2 meV for electrons. Once heat disorders the moments both spins would count alike, which can double a band's effective density of states and add up to (k/e) ln 2 to the size of its Seebeck coefficient.

VASP printed these iterations, with the energy, its change and the residuals:

```
       N       E                     dE             d eps       ncg     rms          rms(c)
DAV:   1    -0.517284981478E+03   -0.51728E+03   -0.35632E-05 14270   0.558E-02    0.231E-02
DAV:   2    -0.517284982394E+03   -0.91541E-06   -0.72032E-06 16840   0.220E-02    0.212E-02
DAV:   3    -0.517284982926E+03   -0.53178E-06   -0.35343E-06 16260   0.122E-02    0.231E-02
DAV:   4    -0.517284983079E+03   -0.15307E-06   -0.26074E-06 15260   0.117E-02    0.249E-02
DAV:   5    -0.517284983482E+03   -0.40304E-06   -0.17132E-06 14070   0.114E-02
   1 F= -.51728498E+03 E0= -.51728498E+03  d E =-.424372E-26  mag=     5.0000
```

Transport needs the bands' slopes within a few kT of each edge, which a uniform mesh smooths over where a valley is narrow. So the levels were found on a 6×6×6 mesh, and its spacing was then halved, up to three times, wherever a band bends sharply near an edge. That gave 110 distinct k-points, 68 of them on the uniform mesh. 75 valence and 10 conduction levels come within 1.2 eV of the edges, and BoltzTraP2 fitted each by a Fourier series that reaches 75 Å in real space. The density, the levels and the fit took 14449 s on 60 CPUs (Intel Xeon).

These are the levels in eV that VASP returned at those k-points, beginning with the nearest to either edge. V1 is the highest valence level and C1 the lowest conduction level.

| k | V3 | V2 | V1 | C1 | C2 | C3 |
| --- | --- | --- | --- | --- | --- | --- |
| (0.5, 0.5, 0.5) | 0.2344 | 0.2636 | 0.2762 | 4.6007 | 4.7937 | 4.8157 |
| (0, 0, 0) | 0.1972 | 0.1986 | 0.2395 | 3.9426 | 3.9443 | 4.5972 |
| (0.333, 0.333, 0.5) | 0.2318 | 0.2582 | 0.2699 | 4.6003 | 4.7870 | 4.8088 |
| (0.5, 0.333, 0.5) | 0.2260 | 0.2536 | 0.2675 | 4.6001 | 4.7640 | 4.8059 |
| (0.333, 0.5, 0.333) | 0.2322 | 0.2540 | 0.2659 | 4.5992 | 4.7696 | 4.8070 |
| (0.5, 0.167, −0.333) | 0.2210 | 0.2503 | 0.2653 | 4.6003 | 4.6627 | 4.6958 |
| (0.333, −0.333, 0.333) | 0.2293 | 0.2461 | 0.2604 | 4.5997 | 4.6529 | 4.6709 |
| (0.333, 0.167, 0.5) | 0.2218 | 0.2469 | 0.2598 | 4.5995 | 4.7171 | 4.7609 |
| (0.167, 0.5, 0.333) | 0.2336 | 0.2506 | 0.2593 | 4.5983 | 4.6676 | 4.6900 |
| (0.167, 0.333, 0.333) | 0.2332 | 0.2504 | 0.2584 | 4.5971 | 4.7276 | 4.7595 |
| (0.5, 0.5, 0.333) | 0.2195 | 0.2449 | 0.2583 | 4.5986 | 4.7196 | 4.7317 |
| (0, 0.333, 0.333) | 0.2346 | 0.2534 | 0.2580 | 4.5971 | 4.6840 | 4.7314 |
| (0.333, 0, −0.333) | 0.2300 | 0.2460 | 0.2577 | 4.5994 | 4.6800 | 4.7387 |
| (0.167, 0.167, 0.5) | 0.2294 | 0.2454 | 0.2535 | 4.5992 | 4.7582 | 4.7800 |
| (0, 0, 0.25) | 0.1983 | 0.2242 | 0.2535 | 4.2490 | 4.2519 | 4.5992 |
| (0.333, 0.333, 0.333) | 0.2216 | 0.2400 | 0.2526 | 4.5956 | 4.6540 | 4.6594 |
| (0, 0, 0.167) | 0.1836 | 0.2174 | 0.2509 | 4.0892 | 4.0893 | 4.5980 |
| (0.083, 0.083, 0.25) | 0.2010 | 0.2223 | 0.2508 | 4.2729 | 4.2759 | 4.5994 |
| (0, 0, 0.333) | 0.2187 | 0.2271 | 0.2505 | 4.4387 | 4.4478 | 4.6012 |
| (0.167, −0.167, −0.333) | 0.2402 | 0.2470 | 0.2499 | 4.5975 | 4.6865 | 4.7548 |
| (0.5, 0.167, 0.5) | 0.2084 | 0.2330 | 0.2490 | 4.5950 | 4.6365 | 4.6537 |
| (0.5, 0, 0.167) | 0.2127 | 0.2336 | 0.2489 | 4.5268 | 4.5439 | 4.6005 |
| (0, 0.083, 0.167) | 0.1916 | 0.2175 | 0.2485 | 4.1845 | 4.1860 | 4.5987 |
| (0.083, 0.083, 0.167) | 0.1868 | 0.2151 | 0.2479 | 4.1180 | 4.1182 | 4.5982 |
| (0.083, 0, 0.25) | 0.1907 | 0.2176 | 0.2472 | 4.1843 | 4.1859 | 4.5987 |
| (0, 0.167, 0.333) | 0.2370 | 0.2412 | 0.2471 | 4.5937 | 4.6660 | 4.6886 |
| (0.167, 0, 0.5) | 0.2313 | 0.2356 | 0.2465 | 4.5955 | 4.6609 | 4.6887 |
| (0.167, 0.167, 0.333) | 0.2238 | 0.2300 | 0.2464 | 4.5069 | 4.5179 | 4.6027 |
| (0.333, −0.333, 0.167) | 0.2198 | 0.2313 | 0.2457 | 4.5936 | 4.6577 | 4.6681 |
| (0.333, −0.167, 0.167) | 0.2106 | 0.2297 | 0.2457 | 4.4548 | 4.4635 | 4.6001 |
| (0, 0, 0.083) | 0.1903 | 0.2065 | 0.2440 | 3.9808 | 3.9821 | 4.5974 |
| (0.167, 0.5, 0.167) | 0.2219 | 0.2338 | 0.2435 | 4.5873 | 4.6523 | 4.6532 |
| (0.083, 0.083, 0) | 0.1941 | 0.2000 | 0.2363 | 3.9763 | 3.9778 | 4.5973 |
| (0, 0, 0.5) | 0.2292 | 0.2352 | 0.2414 | 4.5984 | 4.7424 | 4.7550 |
| (0.083, 0.083, 0.083) | 0.1926 | 0.2044 | 0.2411 | 4.0133 | 4.0144 | 4.5975 |
| (0, 0.167, 0.167) | 0.2064 | 0.2139 | 0.2408 | 4.3196 | 4.3236 | 4.5999 |
| (0, 0.083, 0) | 0.1932 | 0.1992 | 0.2285 | 3.9784 | 3.9797 | 4.5972 |
| (0.083, 0, 0) | 0.1941 | 0.2004 | 0.2273 | 3.9784 | 3.9797 | 4.5974 |
| (0.333, 0, 0.5) | 0.2138 | 0.2269 | 0.2402 | 4.5721 | 4.6027 | 4.6103 |
| (0, 0.083, 0.083) | 0.1886 | 0.2060 | 0.2402 | 4.0514 | 4.0519 | 4.5977 |
| (0.167, 0.167, 0.167) | 0.1949 | 0.2090 | 0.2394 | 4.1957 | 4.1964 | 4.5986 |
| (0.167, −0.333, −0.333) | 0.2250 | 0.2346 | 0.2393 | 4.5836 | 4.6105 | 4.6192 |
| (0.083, 0, 0.167) | 0.1888 | 0.2060 | 0.2388 | 4.0514 | 4.0518 | 4.5979 |
| (0.5, 0.333, 0.333) | 0.2034 | 0.2234 | 0.2387 | 4.5814 | 4.6011 | 4.6118 |
| (0.333, 0.5, 0.167) | 0.2083 | 0.2245 | 0.2384 | 4.5790 | 4.6025 | 4.6164 |
| (0, 0.5, 0.167) | 0.2217 | 0.2315 | 0.2381 | 4.5291 | 4.5425 | 4.6000 |
| (0, 0.333, 0.167) | 0.2238 | 0.2321 | 0.2378 | 4.5670 | 4.6026 | 4.6226 |
| (0.333, −0.167, −0.333) | 0.2274 | 0.2283 | 0.2376 | 4.5863 | 4.6069 | 4.6198 |
| (0.167, 0, 0.333) | 0.2032 | 0.2155 | 0.2372 | 4.3186 | 4.3233 | 4.5999 |
| (0.167, −0.333, 0.167) | 0.2201 | 0.2246 | 0.2361 | 4.4563 | 4.4627 | 4.5993 |
| (0.083, 0.167, 0.083) | 0.1936 | 0.2020 | 0.2359 | 4.1093 | 4.1095 | 4.5979 |
| (0.333, 0, 0.167) | 0.1981 | 0.2193 | 0.2347 | 4.2742 | 4.2778 | 4.5991 |
| (0.5, 0, 0) | 0.1932 | 0.2177 | 0.2341 | 4.5599 | 4.5846 | 4.6058 |
| (0.167, 0.167, 0.083) | 0.1975 | 0.1993 | 0.2326 | 4.1007 | 4.1013 | 4.5979 |
| (0.167, 0.083, 0.167) | 0.1931 | 0.2026 | 0.2324 | 4.1092 | 4.1092 | 4.5982 |
| (0.333, 0.167, 0.333) | 0.2040 | 0.2169 | 0.2321 | 4.4547 | 4.4618 | 4.6011 |
| (0.167, 0.333, 0.167) | 0.2171 | 0.2174 | 0.2319 | 4.4569 | 4.4632 | 4.6018 |
| (0.167, −0.167, 0.5) | 0.2239 | 0.2263 | 0.2301 | 4.5439 | 4.5691 | 4.6097 |
| (0.5, 0.167, 0.167) | 0.2055 | 0.2174 | 0.2301 | 4.4345 | 4.4423 | 4.5994 |
| (0, 0.167, 0.083) | 0.1952 | 0.2000 | 0.2295 | 4.1749 | 4.1759 | 4.5983 |
| (0.083, −0.083, 0.25) | 0.1919 | 0.2026 | 0.2295 | 4.1487 | 4.1497 | 4.5984 |
| (0.333, −0.167, 0) | 0.2029 | 0.2150 | 0.2289 | 4.5498 | 4.5732 | 4.6080 |
| (0.167, 0.5, −0.167) | 0.1962 | 0.2184 | 0.2282 | 4.4371 | 4.4439 | 4.5973 |
| (0.167, −0.167, 0.167) | 0.1985 | 0.2141 | 0.2282 | 4.1931 | 4.1943 | 4.5981 |
| (0.167, 0.167, 0) | 0.1928 | 0.2035 | 0.2280 | 4.0672 | 4.0682 | 4.5977 |
| (0.333, −0.333, 0) | 0.2022 | 0.2152 | 0.2276 | 4.5633 | 4.5833 | 4.6066 |
| (0.5, 0.167, 0) | 0.1954 | 0.2127 | 0.2274 | 4.5027 | 4.5144 | 4.6011 |
| (0.333, −0.333, −0.167) | 0.2032 | 0.2186 | 0.2268 | 4.5154 | 4.5267 | 4.5984 |
| (0.5, 0.5, 0.167) | 0.1912 | 0.2115 | 0.2268 | 4.5118 | 4.5167 | 4.6012 |
| (0.167, 0.5, 0) | 0.1975 | 0.2144 | 0.2265 | 4.5047 | 4.5164 | 4.6024 |
| (0.083, 0.167, 0) | 0.1929 | 0.2017 | 0.2259 | 4.0409 | 4.0420 | 4.5974 |
| (0.167, 0, 0.25) | 0.1948 | 0.2022 | 0.2252 | 4.1742 | 4.1757 | 4.5987 |
| (0.083, 0.25, 0.083) | 0.1975 | 0.2023 | 0.2250 | 4.2453 | 4.2467 | 4.5985 |
| (0, 0.333, −0.167) | 0.1985 | 0.2125 | 0.2245 | 4.2758 | 4.2777 | 4.5971 |
| (0, 0.5, 0) | 0.2107 | 0.2167 | 0.2243 | 4.5549 | 4.5852 | 4.6198 |
| (0.333, 0.333, 0.167) | 0.2015 | 0.2074 | 0.2240 | 4.4063 | 4.4089 | 4.5999 |
| (0.333, 0, 0) | 0.1895 | 0.2085 | 0.2235 | 4.3700 | 4.3767 | 4.6001 |
| (0.167, −0.333, 0) | 0.2142 | 0.2156 | 0.2230 | 4.5484 | 4.5735 | 4.6138 |
| (0.167, 0.083, 0) | 0.1947 | 0.2029 | 0.2224 | 4.0409 | 4.0417 | 4.5978 |
| (0.25, 0, 0.083) | 0.1889 | 0.2076 | 0.2221 | 4.1578 | 4.1589 | 4.5985 |
| (0.25, 0.25, 0.083) | 0.1981 | 0.2018 | 0.2213 | 4.2184 | 4.2186 | 4.5984 |
| (0.25, 0.083, 0.25) | 0.1976 | 0.2015 | 0.2197 | 4.2438 | 4.2461 | 4.5992 |
| (0.333, 0.5, 0) | 0.1878 | 0.2070 | 0.2193 | 4.4452 | 4.4495 | 4.5990 |
| (0.167, −0.083, 0.083) | 0.1899 | 0.2052 | 0.2192 | 4.1076 | 4.1079 | 4.5980 |
| (0.167, 0.25, 0) | 0.1957 | 0.2054 | 0.2186 | 4.1476 | 4.1480 | 4.5977 |
| (0.5, 0.333, 0) | 0.1853 | 0.2056 | 0.2173 | 4.4440 | 4.4480 | 4.5996 |
| (0.083, −0.167, 0.083) | 0.1903 | 0.2027 | 0.2163 | 4.1078 | 4.1078 | 4.5975 |
| (0.167, 0.333, 0) | 0.1988 | 0.2009 | 0.2158 | 4.2627 | 4.2638 | 4.5979 |
| (0, 0.25, −0.167) | 0.1882 | 0.2023 | 0.2158 | 4.1586 | 4.1589 | 4.5973 |
| (0.25, 0.25, 0) | 0.1963 | 0.2072 | 0.2154 | 4.1893 | 4.1896 | 4.5982 |
| (0, 0.333, 0) | 0.1989 | 0.2021 | 0.2148 | 4.3726 | 4.3773 | 4.5995 |
| (0.25, 0, 0) | 0.1894 | 0.2011 | 0.2147 | 4.2167 | 4.2189 | 4.5990 |
| (0.25, 0.167, 0) | 0.1966 | 0.2046 | 0.2147 | 4.1472 | 4.1474 | 4.5983 |
| (0.333, 0.167, 0) | 0.1905 | 0.2012 | 0.2142 | 4.2611 | 4.2627 | 4.5991 |
| (0.167, −0.167, 0) | 0.1970 | 0.2004 | 0.2140 | 4.3025 | 4.3065 | 4.5994 |
| (0.25, 0.083, 0.083) | 0.1896 | 0.2012 | 0.2138 | 4.1245 | 4.1247 | 4.5984 |
| (0.083, 0.25, 0) | 0.1954 | 0.2021 | 0.2133 | 4.1565 | 4.1566 | 4.5976 |
| (0.5, 0.5, 0) | 0.1878 | 0.2029 | 0.2130 | 4.4315 | 4.4338 | 4.5992 |
| (0, 0.167, 0) | 0.1923 | 0.2006 | 0.2123 | 4.0774 | 4.0779 | 4.5975 |
| (0.167, 0, 0.083) | 0.1880 | 0.1998 | 0.2121 | 4.0428 | 4.0434 | 4.5979 |
| (0.25, 0.083, 0) | 0.1962 | 0.1986 | 0.2121 | 4.1556 | 4.1562 | 4.5986 |
| (0.167, −0.083, 0) | 0.1936 | 0.1978 | 0.2112 | 4.1704 | 4.1718 | 4.5986 |
| (0.083, −0.083, 0) | 0.1940 | 0.1994 | 0.2111 | 4.0482 | 4.0487 | 4.5976 |
| (0.083, 0.25, −0.083) | 0.1979 | 0.1981 | 0.2110 | 4.1250 | 4.1254 | 4.5972 |
| (0, 0.25, 0) | 0.1941 | 0.1976 | 0.2103 | 4.2179 | 4.2192 | 4.5980 |
| (0.167, 0, 0) | 0.1962 | 0.1999 | 0.2101 | 4.0774 | 4.0775 | 4.5981 |
| (0.083, −0.083, 0.083) | 0.1874 | 0.1980 | 0.2101 | 4.0125 | 4.0135 | 4.5974 |
| (0.333, 0.333, 0) | 0.1996 | 0.2019 | 0.2100 | 4.3101 | 4.3108 | 4.5987 |
| (0.083, −0.167, 0) | 0.1944 | 0.1960 | 0.2096 | 4.1708 | 4.1718 | 4.5982 |
| (0, 0.167, −0.083) | 0.1930 | 0.1961 | 0.2088 | 4.0428 | 4.0437 | 4.5972 |

BoltzTraP2 returned 0.2762 eV for the valence band's top and 3.9426 eV for the conduction band's bottom. Their difference is a gap of 3.666 eV, against 0.510 eV in the run that relaxed the cell, which had rVV10 and other settings, and no Hubbard term. The gap is left as it is, with no hybrid's correction.

A series can swing between its points, so 40 further k-points beside the edges were calculated and kept out of the fit:

| k | V1 calculated | V1 fitted | C1 calculated | C1 fitted |
| --- | --- | --- | --- | --- |
| (0.005, −0.012, 0.009) | 0.2389 | 0.2390 | 3.9434 | 3.9434 |
| (−0.026, −0.009, 0.001) | 0.2388 | 0.2388 | 3.9455 | 3.9455 |
| (−0.016, 0.032, −0.095) | 0.2394 | 0.2390 | 3.9767 | 3.9768 |
| (−0.068, 0.059, −0.089) | 0.2105 | 0.2158 | 3.9875 | 3.9875 |
| (0.005, −0.012, 0.176) | 0.2507 | 0.2508 | 4.0918 | 4.0918 |
| (−0.026, −0.009, 0.168) | 0.2511 | 0.2510 | 4.1081 | 4.1080 |
| (−0.016, 0.032, 0.072) | 0.2420 | 0.2420 | 3.9986 | 3.9986 |
| (−0.068, 0.059, 0.078) | 0.2336 | 0.2328 | 4.0864 | 4.0864 |
| (0.005, 0.155, 0.009) | 0.2167 | 0.2155 | 4.0641 | 4.0641 |
| (−0.026, 0.158, 0.001) | 0.2106 | 0.2110 | 4.0891 | 4.0892 |
| (−0.016, 0.199, −0.095) | 0.2133 | 0.2119 | 4.0901 | 4.0903 |
| (−0.068, 0.226, −0.089) | 0.2188 | 0.2192 | 4.1796 | 4.1797 |
| (0.171, −0.012, 0.009) | 0.2100 | 0.2090 | 4.0870 | 4.0871 |
| (0.14, −0.009, 0.001) | 0.2116 | 0.2121 | 4.0460 | 4.0460 |
| (0.15, 0.032, −0.095) | 0.2327 | 0.2321 | 4.1341 | 4.1341 |
| (0.099, 0.059, −0.089) | 0.2412 | 0.2415 | 4.0393 | 4.0392 |
| (0.171, 0.155, 0.009) | 0.2277 | 0.2275 | 4.0631 | 4.0631 |
| (0.14, 0.158, 0.001) | 0.2302 | 0.2308 | 4.0460 | 4.0459 |
| (0.15, 0.199, −0.095) | 0.2291 | 0.2287 | 4.1068 | 4.1067 |
| (0.099, 0.226, −0.089) | 0.2123 | 0.2151 | 4.0986 | 4.0985 |
| (0.338, 0.322, −0.491) | 0.2697 | 0.2698 | 4.6003 | 4.6005 |
| (0.307, 0.325, −0.499) | 0.2684 | 0.2685 | 4.6001 | 4.6012 |
| (0.317, 0.365, 0.405) | 0.2667 | 0.2665 | 4.5996 | 4.6049 |
| (0.265, 0.392, 0.411) | 0.2679 | 0.2684 | 4.5995 | 4.6007 |
| (0.338, 0.488, 0.343) | 0.2667 | 0.2666 | 4.5993 | 4.5986 |
| (0.307, 0.491, 0.335) | 0.2658 | 0.2658 | 4.5991 | 4.6000 |
| (0.317, −0.468, 0.238) | 0.2537 | 0.2539 | 4.5966 | 4.6064 |
| (0.265, −0.441, 0.244) | 0.2552 | 0.2554 | 4.5967 | 4.6014 |
| (−0.495, 0.155, −0.324) | 0.2644 | 0.2646 | 4.6003 | 4.5947 |
| (0.474, 0.158, −0.332) | 0.2657 | 0.2659 | 4.6004 | 4.6054 |
| (0.484, 0.199, −0.428) | 0.2639 | 0.2641 | 4.5999 | 4.6085 |
| (0.432, 0.226, −0.423) | 0.2686 | 0.2694 | 4.6005 | 4.6067 |
| (−0.495, 0.322, −0.491) | 0.2671 | 0.2671 | 4.6001 | 4.6013 |
| (0.474, 0.325, −0.499) | 0.2687 | 0.2688 | 4.6003 | 4.5992 |
| (0.484, 0.365, 0.405) | 0.2581 | 0.2582 | 4.5988 | 4.6061 |
| (0.432, 0.392, 0.411) | 0.2660 | 0.2660 | 4.5997 | 4.6045 |
| (−0.495, 0.488, −0.491) | 0.2761 | 0.2762 | 4.6007 | 4.6004 |
| (0.474, 0.491, −0.499) | 0.2761 | 0.2760 | 4.6007 | 4.6000 |
| (0.484, −0.468, 0.405) | 0.2722 | 0.2721 | 4.6003 | 4.5984 |
| (0.432, −0.441, 0.411) | 0.2734 | 0.2734 | 4.6004 | 4.5964 |

Over all the bands, weighted by how near each level is to its edge, the root mean square miss is 1.2 meV. The series doesn't overshoot the calculated edges.

#### Valleys and band edges

A valley is a minimum of a band's distance from the gap. Minima with a barrier of under 15 meV between them count as one valley, which is placed at a point of symmetry if it holds one, and its depth is that of its lowest point. These lie within 0.3 eV of their edge. Copies are those that symmetry makes, less any that are joined in that way, and more copies or bands hold more carriers at the same energy. Each band here holds one electron to a cell, since the two spins are counted apart.

| Carriers | k | Depth (eV) | Copies | Bands |
| --- | --- | --- | --- | --- |
| holes | (0.5, 0.5, 0.5) | 0.000 | 1 | 2 |
| holes | (0.5, 0.5, 0.5) | 0.036 | 1 | 2 |
| holes | (0, 0, 0.5) | 0.053 | 1 | 1 |
| holes | (0.133, −0.15, −0.367) | 0.105 | 1 | 1 |
| holes | (0, 0, 0) | 0.119 | 1 | 2 |
| holes | (0.5, 0.5, 0) | 0.162 | 1 | 1 |
| holes | (0.333, 0.267, −0.117) | 0.181 | 1 | 1 |
| holes | (0.5, 0.5, 0.5) | 0.191 | 1 | 1 |
| holes | (0.5, 0.5, 0.5) | 0.209 | 1 | 1 |
| holes | (0, 0, 0) | 0.229 | 1 | 1 |
| electrons | (0, 0, 0) | 0.000 | 1 | 2 |

The highest valence band is 0.07 eV wide among the calculated points, and the lowest conduction band 1.03 eV.

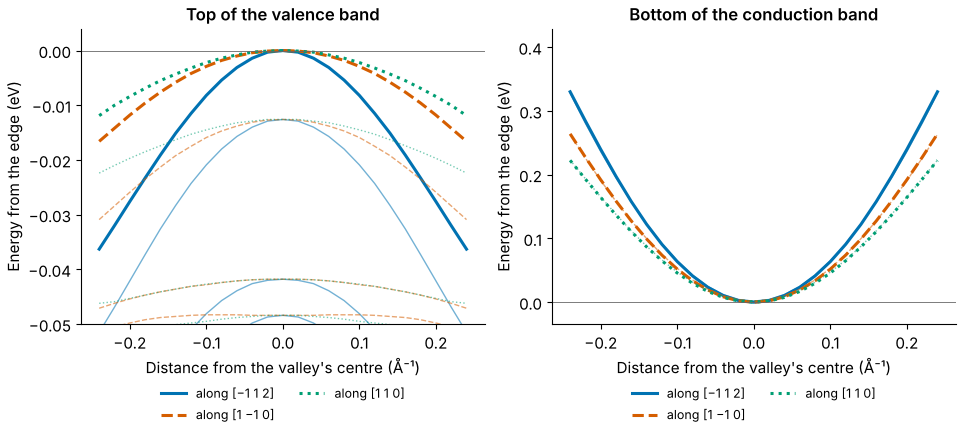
The interpolated bands of ordering S6 of Yb5Tl3F24 (F1) near each edge, in r²SCAN+U, along the three principal axes of that side's conductivity. Thick lines are the band at the edge, and thin ones any of the next three that come into view. The two panels have their own scales.

The band at the holes' edge, in eV from that edge, through k = (0.5, 0.5, 0.5):

| Distance (Å⁻¹) | Along [−1 1 2] | Along [1 −1 0] | Along [1 1 0] |
| --- | --- | --- | --- |
| −0.24 | −0.0363 | −0.0166 | −0.0119 |
| −0.22 | −0.0320 | −0.0142 | −0.0100 |
| −0.20 | −0.0276 | −0.0118 | −0.0084 |
| −0.18 | −0.0233 | −0.0096 | −0.0069 |
| −0.16 | −0.0191 | −0.0076 | −0.0055 |
| −0.14 | −0.0151 | −0.0058 | −0.0043 |
| −0.12 | −0.0115 | −0.0042 | −0.0032 |
| −0.10 | −0.0082 | −0.0029 | −0.0022 |
| −0.08 | −0.0054 | −0.0018 | −0.0014 |
| −0.06 | −0.0031 | −0.0010 | −0.0008 |
| −0.04 | −0.0014 | −0.0004 | −0.0003 |
| −0.02 | −0.0003 | −0.0001 | −0.0001 |
| 0.00 | 0.0000 | 0.0000 | 0.0000 |
| 0.02 | −0.0003 | −0.0001 | −0.0001 |
| 0.04 | −0.0014 | −0.0004 | −0.0003 |
| 0.06 | −0.0031 | −0.0010 | −0.0008 |
| 0.08 | −0.0054 | −0.0018 | −0.0014 |
| 0.10 | −0.0082 | −0.0029 | −0.0022 |
| 0.12 | −0.0115 | −0.0042 | −0.0032 |
| 0.14 | −0.0151 | −0.0058 | −0.0043 |
| 0.16 | −0.0191 | −0.0076 | −0.0055 |
| 0.18 | −0.0233 | −0.0096 | −0.0069 |
| 0.20 | −0.0276 | −0.0118 | −0.0084 |
| 0.22 | −0.0320 | −0.0142 | −0.0100 |
| 0.24 | −0.0363 | −0.0166 | −0.0119 |

Its rise is its mean move away from the gap at ±0.04 Å⁻¹, and a parabola has m/mₑ = 3.81 eV Å² × k² over that rise. These masses are the fitted series' at this one point, and the next section's average over all the warm carriers. A rise that is smaller than the fit's miss of 1.2 meV gives only a rough one.

| Along | Rise (meV) | Mass (mₑ) |
| --- | --- | --- |
| [−1 1 2] | 1.40 | 4.4 |
| [1 −1 0] | 0.40 | 15 |
| [1 1 0] | 0.30 | 20 |

The band at the electrons' edge, in eV from that edge, through k = (0, 0, 0):

| Distance (Å⁻¹) | Along [−1 1 2] | Along [1 −1 0] | Along [1 1 0] |
| --- | --- | --- | --- |
| −0.24 | 0.3301 | 0.2641 | 0.2225 |
| −0.22 | 0.2842 | 0.2273 | 0.1930 |
| −0.20 | 0.2397 | 0.1920 | 0.1643 |
| −0.18 | 0.1973 | 0.1586 | 0.1367 |
| −0.16 | 0.1578 | 0.1274 | 0.1107 |
| −0.14 | 0.1221 | 0.0991 | 0.0867 |
| −0.12 | 0.0907 | 0.0738 | 0.0649 |
| −0.10 | 0.0637 | 0.0519 | 0.0458 |
| −0.08 | 0.0412 | 0.0336 | 0.0296 |
| −0.06 | 0.0234 | 0.0191 | 0.0168 |
| −0.04 | 0.0105 | 0.0085 | 0.0075 |
| −0.02 | 0.0026 | 0.0021 | 0.0019 |
| 0.00 | 0.0000 | 0.0000 | 0.0000 |
| 0.02 | 0.0026 | 0.0021 | 0.0019 |
| 0.04 | 0.0105 | 0.0085 | 0.0075 |
| 0.06 | 0.0234 | 0.0191 | 0.0168 |
| 0.08 | 0.0412 | 0.0336 | 0.0296 |
| 0.10 | 0.0637 | 0.0519 | 0.0458 |
| 0.12 | 0.0907 | 0.0738 | 0.0649 |
| 0.14 | 0.1221 | 0.0991 | 0.0867 |
| 0.16 | 0.1578 | 0.1274 | 0.1107 |
| 0.18 | 0.1973 | 0.1586 | 0.1367 |
| 0.20 | 0.2397 | 0.1920 | 0.1643 |
| 0.22 | 0.2842 | 0.2273 | 0.1930 |
| 0.24 | 0.3301 | 0.2641 | 0.2225 |

Its rises and masses are found in the same way.

| Along | Rise (meV) | Mass (mₑ) |
| --- | --- | --- |
| [−1 1 2] | 10.50 | 0.58 |
| [1 −1 0] | 8.50 | 0.72 |
| [1 1 0] | 7.50 | 0.81 |

#### Effective masses

The mass that counts for conduction averages over every valley and band that the carriers occupy. With one time τ between collisions, σ = ne²τ/m, so the calculated σ/τ and n give the tensor 1/m without any knowledge of τ.

For holes at 300 K, BoltzTraP2 returned these densities and conductivities, with σ/τ in 10¹⁶ S/(m s):

| Fermi level into the band (eV) | Holes per cm³ | xx | xy | xz | yy | yz | zz |
| --- | --- | --- | --- | --- | --- | --- | --- |
| −0.310 | 1.02×10¹⁶ | 0.0011 | 0.0000 | 0.0000 | 0.0021 | 0.0000 | 0.0003 |
| −0.290 | 2.22×10¹⁶ | 0.0024 | 0.0000 | 0.0000 | 0.0046 | 0.0000 | 0.0007 |
| −0.270 | 4.81×10¹⁶ | 0.0052 | 0.0000 | 0.0000 | 0.0100 | 0.0000 | 0.0015 |
| −0.250 | 1.04×10¹⁷ | 0.0113 | 0.0000 | −0.0001 | 0.0218 | 0.0000 | 0.0033 |
| −0.230 | 2.26×10¹⁷ | 0.0246 | 0.0000 | −0.0001 | 0.0473 | 0.0000 | 0.0071 |
| −0.210 | 4.90×10¹⁷ | 0.0532 | 0.0000 | −0.0003 | 0.1024 | 0.0000 | 0.0154 |
| −0.190 | 1.06×10¹⁸ | 0.1154 | 0.0000 | −0.0006 | 0.2220 | 0.0000 | 0.0333 |
| −0.170 | 2.30×10¹⁸ | 0.2501 | 0.0000 | −0.0013 | 0.4811 | 0.0000 | 0.0722 |
| −0.150 | 4.99×10¹⁸ | 0.5418 | 0.0000 | −0.0028 | 1.0421 | 0.0000 | 0.1565 |
| −0.130 | 1.08×10¹⁹ | 1.1729 | 0.0000 | −0.0061 | 2.2555 | 0.0000 | 0.3387 |
| −0.110 | 2.34×10¹⁹ | 2.5354 | 0.0000 | −0.0129 | 4.8729 | 0.0000 | 0.7316 |
| −0.090 | 5.05×10¹⁹ | 5.4636 | 0.0000 | −0.0272 | 10.4877 | 0.0000 | 1.5744 |

Between those rows, the 1.0×10¹⁷ holes per cm³ of a net doping of 10¹⁷ have this σ/τ, in the same unit:

```
    0.010851     0.000000    -0.000056
    0.000000     0.020885     0.000000
   -0.000056     0.000000     0.003132
```

Dividing by ne²/mₑ = 0.2818, also in that unit, gives 1/m in 1/mₑ:

```
    0.03851     0.00000    -0.00020
    0.00000     0.07411     0.00000
   -0.00020     0.00000     0.01111
```

Its principal masses are 13 along [−1 1 2], 26 along [1 −1 0] and over 30 along [−1 −1 0]. The conductivity mass of grains side by side is their harmonic mean, 24.2 mₑ. The Fermi level lies 0.251 eV from the edge, inside the gap, where one parabolic band of free electrons would hold 1.52×10¹⁵ per cm³. The density-of-states mass is therefore (1.00×10¹⁷/1.52×10¹⁵)^(2/3) = 16.3 mₑ.

With four different tenths of the k-points left out of the fit, though never the two at the edges, the conductivity mass is 24.40, 24.19, 24.24 and 24.48. Its largest change, 0.24 mₑ, is taken as the error from the sampling.

For electrons at 300 K, BoltzTraP2 returned these densities and conductivities, with σ/τ in 10¹⁶ S/(m s):

| Fermi level into the band (eV) | Electrons per cm³ | xx | xy | xz | yy | yz | zz |
| --- | --- | --- | --- | --- | --- | --- | --- |
| −0.180 | 1.42×10¹⁶ | 0.0515 | 0.0000 | 0.0001 | 0.0644 | 0.0000 | 0.0449 |
| −0.160 | 3.07×10¹⁶ | 0.1116 | 0.0000 | 0.0002 | 0.1395 | 0.0000 | 0.0973 |
| −0.140 | 6.65×10¹⁶ | 0.2417 | 0.0000 | 0.0005 | 0.3022 | 0.0000 | 0.2109 |
| −0.120 | 1.44×10¹⁷ | 0.5229 | 0.0000 | 0.0010 | 0.6540 | 0.0000 | 0.4562 |
| −0.100 | 3.11×10¹⁷ | 1.1292 | 0.0000 | 0.0022 | 1.4123 | 0.0000 | 0.9851 |
| −0.080 | 6.69×10¹⁷ | 2.4276 | 0.0000 | 0.0046 | 3.0364 | 0.0000 | 2.1177 |
| −0.060 | 1.43×10¹⁸ | 5.1715 | 0.0000 | 0.0099 | 6.4695 | 0.0000 | 4.5103 |
| −0.040 | 2.98×10¹⁸ | 10.8163 | 0.0000 | 0.0210 | 13.5362 | 0.0000 | 9.4295 |
| −0.020 | 6.05×10¹⁸ | 21.8665 | 0.0000 | 0.0435 | 27.3851 | 0.0000 | 19.0473 |
| 0.000 | 1.16×10¹⁹ | 41.8222 | 0.0000 | 0.0863 | 52.4454 | 0.0000 | 36.3759 |
| +0.020 | 2.08×10¹⁹ | 74.1601 | 0.0000 | 0.1617 | 93.1899 | 0.0000 | 64.3450 |
| +0.040 | 3.42×10¹⁹ | 120.8110 | 0.0000 | 0.2808 | 152.2510 | 0.0000 | 104.4450 |
| +0.060 | 5.22×10¹⁹ | 181.6510 | 0.0000 | 0.4485 | 229.7590 | 0.0000 | 156.2900 |
| +0.080 | 7.45×10¹⁹ | 255.2740 | 0.0000 | 0.6636 | 324.2660 | 0.0000 | 218.3270 |

Between those rows, the 1.0×10¹⁷ electrons per cm³ of a net doping of 10¹⁷ have this σ/τ, in the same unit:

```
    0.3632     0.0000     0.0007
    0.0000     0.4543     0.0000
    0.0007     0.0000     0.3169
```

Dividing by ne²/mₑ = 0.2818, also in that unit, gives 1/m in 1/mₑ:

```
    1.289     0.000     0.002
    0.000     1.612     0.000
    0.002     0.000     1.125
```

Its principal masses are 0.62 along [−1 1 2], 0.78 along [1 −1 0] and 0.89 along [−1 −1 0]. The conductivity mass of grains side by side is their harmonic mean, 0.745 mₑ. The Fermi level lies 0.129 eV from the edge, inside the gap, where one parabolic band of free electrons would hold 1.67×10¹⁷ per cm³. The density-of-states mass is therefore (1.00×10¹⁷/1.67×10¹⁷)^(2/3) = 0.709 mₑ.

With four different tenths of the k-points left out of the fit, though never the two at the edges, the conductivity mass is 0.7448, 0.7450, 0.7450 and 0.7447. Its largest change, 5.0×10⁻⁴ mₑ, is taken as the error from the sampling. BoltzTraP2's four fits and sums, for both carriers, took 55 s on 4 CPUs (AMD EPYC).

Hotter carriers reach further from the edge, where a band is no longer a parabola and other valleys begin:

| Carriers | T (K) | Lightest | Middle | Heaviest | Conductivity mass | Density-of-states mass |
| --- | --- | --- | --- | --- | --- | --- |
| holes | 300 | 13.5 | 26.0 | over 30 | 24.2 | 16.3 |
| holes | 600 | 25.7 | over 30 | over 30 | over 30 | 16.6 |
| holes | 900 | over 30 | over 30 | over 30 | over 30 | 15.7 |
| electrons | 300 | 0.620 | 0.776 | 0.889 | 0.745 | 0.709 |
| electrons | 600 | 0.660 | 0.844 | 0.998 | 0.811 | 0.749 |
| electrons | 900 | 0.719 | 0.943 | 1.16 | 0.906 | 0.796 |

#### The undoped crystal

A band holds carriers as N = 2(m kT/2πħ²)^(3/2) levels at its edge would, with m the density-of-states mass above. Heat then excites nᵢ = √(N_c N_v) exp(−E_g/2kT) of each kind. The gap is 3.666 eV, as these bands have it, and is kept at its value for atoms at rest.

| T (K) | N_c (per cm³) | N_v (per cm³) | E_g/2kT | nᵢ (per cm³) | Fermi level above the valence top (eV) |
| --- | --- | --- | --- | --- | --- |
| 300 | 1.50×10¹⁹ | 1.65×10²¹ | 70.91 | 2.51×10⁻¹¹ | 1.894 |
| 600 | 4.60×10¹⁹ | 4.80×10²¹ | 35.46 | 1.88×10⁵ | 1.953 |
| 900 | 9.26×10¹⁹ | 8.15×10²¹ | 23.64 | 4.71×10¹⁰ | 2.007 |

#### The Hall effect

With one kind of carrier alone, a Hall measurement gives n/r in place of the carriers' density n. With one time between collisions, the factor r is 1 for a single parabolic band, and departs from it where bands are warped or where light and heavy carriers conduct together. The sums were taken on a mesh of 75×75×75. For each carrier, S is the sum of v²(−∂f/∂E) along an axis, in 1/mₑ, and A is that of the slopes times the band's curvature in the plane of two axes, in 1/mₑ². For a field along axis 3, r₃ = A₁₂/(S₁S₂), and likewise for the others. None is given where the carriers would have to move along an axis with a mass over 3, since they would hop. A time that changes with energy would raise r. The fit and these sums took 117 s on 16 CPUs (AMD EPYC).

For electrons, axes 1, 2 and 3 lie along [1 −1 −2], [1 −1 0] and [−1 −1 0].

| T (K) | Per cm³ | S₁ | S₂ | S₃ | A₂₃ | A₁₃ | A₁₂ | r₁ | r₂ | r₃ |
| --- | --- | --- | --- | --- | --- | --- | --- | --- | --- | --- |
| 300 | 10¹⁷ | 1.613 | 1.290 | 1.125 | 1.456 | 1.819 | 2.083 | 1.00 | 1.00 | 1.00 |
| 300 | 10¹⁹ | 1.602 | 1.278 | 1.112 | 1.427 | 1.787 | 2.052 | 1.00 | 1.00 | 1.00 |
| 300 | 10²⁰ | 1.524 | 1.194 | 1.015 | 1.217 | 1.552 | 1.825 | 1.00 | 1.00 | 1.00 |
| 600 | 10¹⁷ | 1.514 | 1.184 | 1.002 | 1.207 | 1.537 | 1.809 | 1.02 | 1.01 | 1.01 |
| 600 | 10¹⁹ | 1.507 | 1.177 | 0.9935 | 1.190 | 1.518 | 1.791 | 1.02 | 1.01 | 1.01 |
| 600 | 10²⁰ | 1.450 | 1.116 | 0.9219 | 1.051 | 1.359 | 1.636 | 1.02 | 1.02 | 1.01 |
| 900 | 10¹⁷ | 1.391 | 1.061 | 0.8597 | 0.9714 | 1.258 | 1.531 | 1.06 | 1.05 | 1.04 |
| 900 | 10¹⁹ | 1.385 | 1.055 | 0.8530 | 0.9596 | 1.244 | 1.518 | 1.07 | 1.05 | 1.04 |
| 900 | 10²⁰ | 1.336 | 1.005 | 0.7949 | 0.8621 | 1.129 | 1.404 | 1.08 | 1.06 | 1.05 |

### Ordering F1-3

#### The bands

The cell, in Å, is the one relaxed in r²SCAN+rVV10, with 32 atoms. Tensors below are in its Cartesian frame, directions in square brackets are the nearest short multiples of its vectors, within 8°, and k-points are fractions of its reciprocal vectors.

```
    7.5960     0.0000     0.0000
   -2.1539     7.2846     0.0000
   -2.7226    -3.6342     6.8091
```

The density was found in r²SCAN+U without spin–orbit coupling, in VASP, with plane waves to 500 eV on a 4×4×4 mesh. rVV10, which serves the forces, is left out. The density didn't settle in the first tries, of 100 and 200 steps, which the time below includes. The energy was then minimised directly in 56 steps, and the iterations shown are a restart from those orbitals. U − J is 4.5 eV on Yb f, as fixed by matching HSE06's moment in this compound. The moments were started parallel, which needn't be the lowest order, and the cell ended with 5.0 μB. That state is kept at every temperature. That parts the two spins' edges by 5 meV for holes and 2 meV for electrons. Once heat disorders the moments both spins would count alike, which can double a band's effective density of states and add up to (k/e) ln 2 to the size of its Seebeck coefficient.

VASP printed these iterations, with the energy, its change and the residuals:

```
       N       E                     dE             d eps       ncg     rms          rms(c)
DAV:   1    -0.517479151252E+03   -0.51748E+03   -0.16804E-03 41190   0.237E-01    0.632E-01
DAV:   2    -0.517479162252E+03   -0.11000E-04   -0.16835E-04 28215   0.133E-01    0.560E-01
DAV:   3    -0.517479164744E+03   -0.24918E-05   -0.23867E-05 23355   0.767E-02    0.455E-01
DAV:   4    -0.517479163415E+03    0.13293E-05   -0.11675E-05 21258   0.232E-01    0.142E-01
DAV:   5    -0.517479169208E+03   -0.57933E-05   -0.37656E-05 19746   0.457E-02
   1 F= -.51747917E+03 E0= -.51747917E+03  d E =-.334259E-19  mag=     5.0000
```

Transport needs the bands' slopes within a few kT of each edge, which a uniform mesh smooths over where a valley is narrow. So the levels were found on a 6×6×6 mesh, and its spacing was then halved, up to three times, wherever a band bends sharply near an edge. That gave 183 distinct k-points, 112 of them on the uniform mesh. 75 valence and 9 conduction levels come within 1.2 eV of the edges, and BoltzTraP2 fitted each by a Fourier series that reaches 75 Å in real space. The density, the levels and the fit took 15011 s on 60 CPUs (AMD EPYC).

These are the levels in eV that VASP returned at the 160 k-points that come nearest to either edge, with the nearest first. V1 is the highest valence level and C1 the lowest conduction level.

| k | V3 | V2 | V1 | C1 | C2 | C3 |
| --- | --- | --- | --- | --- | --- | --- |
| (0.5, 0.5, 0.5) | 0.1765 | 0.1904 | 0.1951 | 4.7143 | 4.7422 | 4.7794 |
| (0, 0, 0) | 0.1211 | 0.1246 | 0.1333 | 3.7974 | 3.7992 | 4.7346 |
| (0.333, −0.333, 0.5) | 0.1707 | 0.1887 | 0.1939 | 4.5838 | 4.6500 | 4.7663 |
| (0.167, −0.167, 0.5) | 0.1584 | 0.1835 | 0.1898 | 4.4157 | 4.4690 | 4.7385 |
| (0.333, −0.167, 0.5) | 0.1559 | 0.1846 | 0.1894 | 4.5188 | 4.5768 | 4.7502 |
| (0.5, 0.333, 0.5) | 0.1659 | 0.1846 | 0.1889 | 4.6782 | 4.7351 | 4.7507 |
| (0.5, 0.167, −0.333) | 0.1604 | 0.1831 | 0.1879 | 4.5662 | 4.5952 | 4.7267 |
| (0.167, −0.333, −0.333) | 0.1581 | 0.1805 | 0.1878 | 4.3959 | 4.4268 | 4.7629 |
| (0.333, 0, 0.333) | 0.1552 | 0.1816 | 0.1871 | 4.5152 | 4.5833 | 4.7335 |
| (0.333, 0.5, −0.333) | 0.1669 | 0.1803 | 0.1866 | 4.5436 | 4.5726 | 4.7641 |
| (0, 0.333, 0.333) | 0.1566 | 0.1784 | 0.1862 | 4.3769 | 4.4144 | 4.7557 |
| (0, 0, 0.5) | 0.1511 | 0.1792 | 0.1861 | 4.3451 | 4.3968 | 4.7188 |
| (0.333, 0.5, 0.5) | 0.1693 | 0.1807 | 0.1861 | 4.6013 | 4.6556 | 4.7599 |
| (0.167, 0, 0.5) | 0.1479 | 0.1799 | 0.1858 | 4.3674 | 4.4110 | 4.7230 |
| (0.167, 0.167, 0.333) | 0.1539 | 0.1785 | 0.1853 | 4.4079 | 4.4596 | 4.7363 |
| (0.167, 0.5, −0.333) | 0.1657 | 0.1773 | 0.1850 | 4.4063 | 4.4333 | 4.7647 |
| (0.167, −0.333, 0.5) | 0.1596 | 0.1784 | 0.1849 | 4.4496 | 4.4882 | 4.7475 |
| (0.5, 0.333, −0.333) | 0.1679 | 0.1798 | 0.1847 | 4.6544 | 4.6779 | 4.7356 |
| (0.333, −0.167, 0.333) | 0.1602 | 0.1792 | 0.1844 | 4.5079 | 4.5437 | 4.7398 |
| (0, 0.167, 0.333) | 0.1512 | 0.1767 | 0.1842 | 4.3061 | 4.3399 | 4.7388 |
| (0, 0.167, 0.5) | 0.1490 | 0.1768 | 0.1832 | 4.3449 | 4.3820 | 4.7180 |
| (0.333, 0.333, −0.333) | 0.1691 | 0.1776 | 0.1826 | 4.4758 | 4.4968 | 4.7513 |
| (0.167, 0, 0.333) | 0.1526 | 0.1759 | 0.1822 | 4.3425 | 4.3777 | 4.7281 |
| (0.167, −0.167, −0.333) | 0.1365 | 0.1707 | 0.1767 | 4.2699 | 4.2891 | 4.7411 |
| (0.333, −0.333, −0.333) | 0.1463 | 0.1707 | 0.1762 | 4.4816 | 4.5053 | 4.7567 |
| (0.5, 0.5, 0.333) | 0.1528 | 0.1686 | 0.1738 | 4.6706 | 4.6959 | 4.7354 |
| (0.5, 0.167, 0.5) | 0.1377 | 0.1674 | 0.1730 | 4.5888 | 4.6273 | 4.7207 |
| (0.333, 0.167, −0.333) | 0.1444 | 0.1669 | 0.1728 | 4.3372 | 4.3500 | 4.7366 |
| (0, 0, 0.333) | 0.1331 | 0.1673 | 0.1725 | 4.1828 | 4.1990 | 4.7207 |
| (0.5, 0, 0.333) | 0.1384 | 0.1657 | 0.1720 | 4.4847 | 4.5075 | 4.7158 |
| (0.333, 0, 0.5) | 0.1328 | 0.1650 | 0.1711 | 4.4522 | 4.4850 | 4.7274 |
| (0.333, 0.333, 0.5) | 0.1485 | 0.1649 | 0.1708 | 4.5475 | 4.5843 | 4.7346 |
| (0.333, −0.333, 0.333) | 0.1508 | 0.1643 | 0.1697 | 4.5199 | 4.5360 | 4.7356 |
| (0.333, 0.167, 0.333) | 0.1398 | 0.1623 | 0.1694 | 4.5301 | 4.5945 | 4.7131 |
| (0.167, 0.333, −0.333) | 0.1530 | 0.1629 | 0.1691 | 4.2888 | 4.3036 | 4.7453 |
| (0.167, 0.167, 0.5) | 0.1360 | 0.1619 | 0.1687 | 4.3500 | 4.3757 | 4.7142 |
| (0, 0.5, 0.167) | 0.1436 | 0.1590 | 0.1686 | 4.2756 | 4.2879 | 4.7588 |
| (0.167, 0.5, −0.167) | 0.1421 | 0.1589 | 0.1686 | 4.3373 | 4.3468 | 4.7614 |
| (0.167, 0.333, 0.167) | 0.1360 | 0.1603 | 0.1685 | 4.3597 | 4.3832 | 4.7582 |
| (0.167, −0.167, 0.333) | 0.1402 | 0.1634 | 0.1685 | 4.2854 | 4.2994 | 4.7216 |
| (0.5, 0, 0.167) | 0.1420 | 0.1622 | 0.1682 | 4.4381 | 4.4512 | 4.7246 |
| (0.167, 0.333, 0.333) | 0.1441 | 0.1602 | 0.1681 | 4.4339 | 4.4766 | 4.7404 |
| (0, 0.5, 0.333) | 0.1508 | 0.1597 | 0.1679 | 4.3423 | 4.3667 | 4.7519 |
| (0.333, 0.167, 0.167) | 0.1369 | 0.1614 | 0.1679 | 4.4572 | 4.4904 | 4.7420 |
| (0, 0.333, 0.167) | 0.1390 | 0.1577 | 0.1676 | 4.2637 | 4.2765 | 4.7584 |
| (0, 0.333, 0.5) | 0.1433 | 0.1597 | 0.1672 | 4.3699 | 4.3960 | 4.7233 |
| (0.167, 0.5, 0.5) | 0.1515 | 0.1597 | 0.1669 | 4.4556 | 4.4892 | 4.7437 |
| (0.333, 0.167, −0.167) | 0.1483 | 0.1586 | 0.1645 | 4.2975 | 4.3040 | 4.7432 |
| (0.167, 0.167, 0.167) | 0.1381 | 0.1557 | 0.1643 | 4.2675 | 4.2834 | 4.7466 |
| (0.333, 0, 0.167) | 0.1408 | 0.1562 | 0.1632 | 4.3826 | 4.3979 | 4.7392 |
| (0.167, 0.333, −0.167) | 0.1522 | 0.1552 | 0.1631 | 4.2380 | 4.2451 | 4.7520 |
| (0, 0, 0.083) | 0.1142 | 0.1293 | 0.1351 | 3.8296 | 3.8310 | 4.7332 |
| (0, 0.083, 0) | 0.1199 | 0.1261 | 0.1343 | 3.8299 | 3.8313 | 4.7357 |
| (0.333, 0.333, −0.167) | 0.1481 | 0.1522 | 0.1611 | 4.4400 | 4.4484 | 4.7555 |
| (0.083, 0, 0) | 0.1201 | 0.1252 | 0.1342 | 3.8321 | 3.8336 | 4.7346 |
| (0.333, −0.167, −0.333) | 0.1159 | 0.1542 | 0.1599 | 4.3446 | 4.3575 | 4.7410 |
| (0.5, 0.167, −0.167) | 0.1471 | 0.1531 | 0.1598 | 4.5024 | 4.5099 | 4.7343 |
| (0, 0.083, −0.083) | 0.1185 | 0.1276 | 0.1342 | 3.8334 | 3.8346 | 4.7343 |
| (0, 0, 0.25) | 0.1147 | 0.1554 | 0.1589 | 4.0451 | 4.0502 | 4.7248 |
| (0.167, 0, −0.333) | 0.1128 | 0.1536 | 0.1588 | 4.1419 | 4.1503 | 4.7266 |
| (0.333, 0, −0.167) | 0.1302 | 0.1520 | 0.1585 | 4.1683 | 4.1728 | 4.7349 |
| (0.167, 0.167, −0.167) | 0.1359 | 0.1527 | 0.1580 | 4.0395 | 4.0426 | 4.7402 |
| (0.333, 0.167, 0.5) | 0.1253 | 0.1501 | 0.1578 | 4.4637 | 4.4887 | 4.7192 |
| (0.5, 0.333, 0.333) | 0.1262 | 0.1521 | 0.1578 | 4.5972 | 4.6236 | 4.7263 |
| (0.083, 0, −0.083) | 0.1178 | 0.1288 | 0.1361 | 3.8350 | 3.8362 | 4.7346 |
| (0.167, 0.333, 0.5) | 0.1357 | 0.1486 | 0.1569 | 4.4037 | 4.4295 | 4.7251 |
| (0.25, 0.083, −0.25) | 0.1285 | 0.1502 | 0.1566 | 4.1133 | 4.1183 | 4.7355 |
| (0.5, 0, 0.5) | 0.1188 | 0.1490 | 0.1558 | 4.5374 | 4.5639 | 4.7129 |
| (0.083, 0.25, −0.25) | 0.1339 | 0.1494 | 0.1556 | 4.0909 | 4.0964 | 4.7378 |
| (0.167, −0.333, −0.167) | 0.1229 | 0.1471 | 0.1554 | 4.2449 | 4.2512 | 4.7526 |
| (0.083, −0.083, 0) | 0.1202 | 0.1227 | 0.1321 | 3.8371 | 3.8385 | 4.7354 |
| (0, 0.5, 0.5) | 0.1396 | 0.1463 | 0.1552 | 4.3954 | 4.4238 | 4.7310 |
| (0, 0.167, 0.167) | 0.1219 | 0.1489 | 0.1548 | 4.0899 | 4.0954 | 4.7389 |
| (0, 0.333, −0.167) | 0.1369 | 0.1485 | 0.1548 | 4.1149 | 4.1206 | 4.7463 |
| (0, 0.5, 0) | 0.1198 | 0.1423 | 0.1547 | 4.2540 | 4.2589 | 4.7589 |
| (0.333, 0.5, 0.333) | 0.1315 | 0.1476 | 0.1540 | 4.5546 | 4.5827 | 4.7359 |
| (0.5, 0.167, 0.167) | 0.1260 | 0.1462 | 0.1535 | 4.4185 | 4.4330 | 4.7175 |
| (0, 0.167, −0.333) | 0.1188 | 0.1478 | 0.1522 | 4.1323 | 4.1391 | 4.7183 |
| (0.333, 0.5, −0.167) | 0.1247 | 0.1446 | 0.1522 | 4.4589 | 4.4677 | 4.7547 |
| (0.5, 0.167, 0.333) | 0.1167 | 0.1444 | 0.1520 | 4.4992 | 4.5197 | 4.7168 |
| (0.083, 0, −0.25) | 0.1055 | 0.1482 | 0.1520 | 4.0081 | 4.0114 | 4.7274 |
| (0.167, 0.333, 0) | 0.1179 | 0.1406 | 0.1517 | 4.2775 | 4.2839 | 4.7570 |
| (0.167, 0.5, 0.167) | 0.1277 | 0.1438 | 0.1517 | 4.3098 | 4.3252 | 4.7507 |
| (0.167, 0, 0.167) | 0.1194 | 0.1451 | 0.1515 | 4.1127 | 4.1174 | 4.7300 |
| (0, 0.083, 0.167) | 0.1093 | 0.1472 | 0.1514 | 3.9904 | 3.9927 | 4.7325 |
| (0.167, 0.167, −0.333) | 0.1243 | 0.1434 | 0.1510 | 4.1512 | 4.1585 | 4.7286 |
| (0.167, −0.333, 0.333) | 0.1260 | 0.1444 | 0.1506 | 4.3126 | 4.3227 | 4.7277 |
| (0.167, 0.083, −0.167) | 0.1266 | 0.1444 | 0.1503 | 3.9658 | 3.9673 | 4.7361 |
| (0, 0.333, −0.333) | 0.1285 | 0.1424 | 0.1502 | 4.2190 | 4.2294 | 4.7318 |
| (0.333, 0, −0.333) | 0.1162 | 0.1430 | 0.1501 | 4.2690 | 4.2782 | 4.7325 |
| (0.333, 0.333, 0.333) | 0.1241 | 0.1422 | 0.1499 | 4.5591 | 4.6099 | 4.7209 |
| (0.333, 0.333, 0.167) | 0.1226 | 0.1418 | 0.1497 | 4.4867 | 4.5221 | 4.7327 |
| (0.25, 0, −0.167) | 0.1238 | 0.1431 | 0.1496 | 4.0355 | 4.0377 | 4.7358 |
| (0.083, 0.167, −0.167) | 0.1283 | 0.1439 | 0.1495 | 3.9587 | 3.9604 | 4.7370 |
| (0.25, 0.083, −0.083) | 0.1303 | 0.1421 | 0.1494 | 4.0896 | 4.0918 | 4.7388 |
| (0.167, 0.5, 0.333) | 0.1277 | 0.1413 | 0.1493 | 4.3957 | 4.4197 | 4.7402 |
| (0.083, 0, 0.167) | 0.1083 | 0.1443 | 0.1484 | 3.9957 | 3.9975 | 4.7286 |
| (0.167, 0.5, 0) | 0.1088 | 0.1379 | 0.1482 | 4.2940 | 4.3005 | 4.7560 |
| (0.083, −0.083, −0.167) | 0.1028 | 0.1434 | 0.1478 | 3.9521 | 3.9530 | 4.7338 |
| (0, 0.083, −0.25) | 0.1082 | 0.1449 | 0.1477 | 4.0070 | 4.0096 | 4.7237 |
| (0, 0.25, −0.167) | 0.1277 | 0.1418 | 0.1476 | 4.0126 | 4.0153 | 4.7393 |
| (0.167, 0.083, −0.083) | 0.1265 | 0.1409 | 0.1476 | 3.9569 | 3.9576 | 4.7376 |
| (0.083, 0.25, −0.083) | 0.1344 | 0.1404 | 0.1471 | 4.0594 | 4.0618 | 4.7449 |
| (0.25, 0, −0.083) | 0.1244 | 0.1396 | 0.1470 | 4.0274 | 4.0286 | 4.7361 |
| (0.167, −0.167, −0.167) | 0.1007 | 0.1407 | 0.1465 | 4.0463 | 4.0482 | 4.7392 |
| (0.333, 0.167, 0) | 0.1209 | 0.1372 | 0.1461 | 4.3583 | 4.3663 | 4.7504 |
| (0.083, 0.167, −0.083) | 0.1283 | 0.1402 | 0.1461 | 3.9485 | 3.9493 | 4.7397 |
| (0.5, 0.333, −0.167) | 0.1306 | 0.1380 | 0.1454 | 4.5456 | 4.5513 | 4.7318 |
| (0, 0, 0.167) | 0.1050 | 0.1421 | 0.1452 | 3.9191 | 3.9195 | 4.7295 |
| (0.25, 0, −0.25) | 0.1157 | 0.1381 | 0.1450 | 4.0920 | 4.0960 | 4.7341 |
| (0.333, −0.167, 0.167) | 0.1271 | 0.1370 | 0.1449 | 4.3216 | 4.3257 | 4.7302 |
| (0.167, 0.083, −0.25) | 0.1195 | 0.1382 | 0.1449 | 4.0257 | 4.0288 | 4.7320 |
| (0.083, 0.167, −0.25) | 0.1216 | 0.1380 | 0.1447 | 4.0188 | 4.0220 | 4.7311 |
| (0, 0.25, −0.083) | 0.1280 | 0.1383 | 0.1445 | 4.0002 | 4.0018 | 4.7427 |
| (0, 0.25, −0.25) | 0.1214 | 0.1376 | 0.1443 | 4.0700 | 4.0742 | 4.7327 |
| (0.333, 0.333, 0) | 0.1061 | 0.1362 | 0.1441 | 4.4436 | 4.4578 | 4.7501 |
| (0.167, 0, −0.25) | 0.1060 | 0.1380 | 0.1440 | 4.0241 | 4.0270 | 4.7312 |
| (0.083, 0.083, −0.083) | 0.1235 | 0.1361 | 0.1424 | 3.8654 | 3.8660 | 4.7360 |
| (0, 0.333, 0) | 0.1227 | 0.1295 | 0.1423 | 4.1447 | 4.1477 | 4.7502 |
| (0.167, 0, −0.083) | 0.1218 | 0.1348 | 0.1420 | 3.9060 | 3.9062 | 4.7357 |
| (0.083, 0.083, −0.25) | 0.1099 | 0.1359 | 0.1411 | 3.9882 | 3.9905 | 4.7275 |
| (0.167, −0.083, −0.167) | 0.1024 | 0.1347 | 0.1410 | 3.9697 | 3.9705 | 4.7355 |
| (0.25, −0.083, −0.167) | 0.1125 | 0.1330 | 0.1404 | 4.0418 | 4.0436 | 4.7360 |
| (0.167, 0, −0.167) | 0.1166 | 0.1336 | 0.1402 | 3.9399 | 3.9406 | 4.7345 |
| (0, 0.167, −0.083) | 0.1231 | 0.1339 | 0.1400 | 3.8973 | 3.8974 | 4.7377 |
| (0.083, −0.083, 0.167) | 0.1053 | 0.1368 | 0.1399 | 3.9550 | 3.9553 | 4.7280 |
| (0.25, −0.083, −0.083) | 0.1190 | 0.1314 | 0.1396 | 4.0114 | 4.0123 | 4.7356 |
| (0.083, 0, −0.167) | 0.1065 | 0.1345 | 0.1395 | 3.8987 | 3.8987 | 4.7320 |
| (0.083, 0.083, −0.167) | 0.1190 | 0.1331 | 0.1392 | 3.9011 | 3.9014 | 4.7332 |
| (0.083, −0.167, −0.083) | 0.1092 | 0.1325 | 0.1391 | 3.9524 | 3.9524 | 4.7389 |
| (0.5, 0.167, 0) | 0.1195 | 0.1322 | 0.1389 | 4.4329 | 4.4404 | 4.7276 |
| (0.333, −0.167, −0.167) | 0.1084 | 0.1305 | 0.1387 | 4.1871 | 4.1911 | 4.7350 |
| (0.5, 0, 0) | 0.1313 | 0.1320 | 0.1387 | 4.4333 | 4.4394 | 4.7353 |
| (0, 0.167, −0.25) | 0.1120 | 0.1338 | 0.1387 | 4.0162 | 4.0186 | 4.7266 |
| (0, 0.083, 0.083) | 0.1108 | 0.1330 | 0.1386 | 3.8869 | 3.8876 | 4.7348 |
| (0, 0.167, 0.083) | 0.1131 | 0.1321 | 0.1385 | 3.9872 | 3.9881 | 4.7390 |
| (0, 0.167, −0.167) | 0.1183 | 0.1323 | 0.1382 | 3.9322 | 3.9329 | 4.7336 |
| (0.333, −0.333, −0.167) | 0.0988 | 0.1310 | 0.1382 | 4.3352 | 4.3412 | 4.7426 |
| (0.083, −0.083, −0.083) | 0.1106 | 0.1307 | 0.1375 | 3.8673 | 3.8683 | 4.7355 |
| (0.083, −0.25, 0.083) | 0.1203 | 0.1305 | 0.1371 | 3.9909 | 3.9921 | 4.7404 |
| (0.083, 0.083, 0.083) | 0.1110 | 0.1304 | 0.1370 | 3.9644 | 3.9650 | 4.7348 |
| (0.083, −0.25, 0.167) | 0.1150 | 0.1306 | 0.1370 | 4.0242 | 4.0263 | 4.7360 |
| (0.167, −0.083, −0.083) | 0.1146 | 0.1277 | 0.1360 | 3.9117 | 3.9122 | 4.7361 |
| (0.167, −0.167, −0.083) | 0.1058 | 0.1279 | 0.1359 | 3.9727 | 3.9727 | 4.7385 |
| (0.333, 0, 0) | 0.1249 | 0.1249 | 0.1356 | 4.2241 | 4.2272 | 4.7359 |
| (0, 0.083, −0.167) | 0.1097 | 0.1316 | 0.1355 | 3.8973 | 3.8975 | 4.7301 |
| (0, 0.25, 0) | 0.1223 | 0.1262 | 0.1353 | 4.0328 | 4.0340 | 4.7441 |
| (0.083, 0.083, 0) | 0.1185 | 0.1266 | 0.1352 | 3.8885 | 3.8892 | 4.7362 |
| (0.083, 0, 0.083) | 0.1123 | 0.1293 | 0.1351 | 3.8902 | 3.8910 | 4.7323 |
| (0.167, 0, 0.083) | 0.1117 | 0.1265 | 0.1350 | 4.0036 | 4.0042 | 4.7326 |
| (0, 0.167, 0) | 0.1194 | 0.1268 | 0.1346 | 3.9174 | 3.9178 | 4.7391 |
| (0.167, 0, 0) | 0.1190 | 0.1246 | 0.1346 | 3.9290 | 3.9295 | 4.7348 |
| (0.167, −0.167, 0.167) | 0.1057 | 0.1296 | 0.1346 | 4.0532 | 4.0541 | 4.7293 |
| (0.167, −0.333, 0.167) | 0.1104 | 0.1274 | 0.1345 | 4.1568 | 4.1618 | 4.7392 |
| (0.167, 0.083, 0) | 0.1201 | 0.1245 | 0.1345 | 3.9993 | 4.0000 | 4.7372 |
| (0.25, 0, 0) | 0.1208 | 0.1236 | 0.1345 | 4.0679 | 4.0689 | 4.7353 |
| (0.083, −0.25, 0) | 0.1180 | 0.1262 | 0.1344 | 4.0058 | 4.0065 | 4.7427 |
| (0.167, 0.167, 0) | 0.1216 | 0.1259 | 0.1343 | 4.0990 | 4.1014 | 4.7422 |
| (0.083, 0.167, 0) | 0.1215 | 0.1251 | 0.1339 | 3.9883 | 3.9890 | 4.7402 |
| (0.167, −0.333, 0) | 0.1100 | 0.1246 | 0.1336 | 4.1329 | 4.1355 | 4.7454 |

BoltzTraP2 returned 0.1951 eV for the valence band's top and 3.7974 eV for the conduction band's bottom. Their difference is a gap of 3.602 eV, against 1.095 eV in the run that relaxed the cell, which had rVV10 and other settings, and no Hubbard term. The gap is left as it is, with no hybrid's correction.

A series can swing between its points, so 40 further k-points beside the edges were calculated and kept out of the fit:

| k | V1 calculated | V1 fitted | C1 calculated | C1 fitted |
| --- | --- | --- | --- | --- |
| (0.005, −0.012, −0.007) | 0.1333 | 0.1333 | 3.7984 | 3.7984 |
| (−0.026, −0.009, 0.019) | 0.1339 | 0.1337 | 3.8010 | 3.8010 |
| (−0.016, 0.032, −0.047) | 0.1326 | 0.1330 | 3.8088 | 3.8089 |
| (−0.068, 0.059, 0.038) | 0.1343 | 0.1340 | 3.8260 | 3.8261 |
| (0.005, −0.012, 0.159) | 0.1432 | 0.1430 | 3.9063 | 3.9063 |
| (−0.026, −0.009, 0.185) | 0.1454 | 0.1453 | 3.9264 | 3.9263 |
| (−0.016, 0.032, 0.12) | 0.1408 | 0.1405 | 3.8731 | 3.8731 |
| (−0.068, 0.059, 0.205) | 0.1527 | 0.1530 | 3.9850 | 3.9850 |
| (0.005, 0.155, −0.007) | 0.1352 | 0.1350 | 3.9013 | 3.9013 |
| (−0.026, 0.158, 0.019) | 0.1341 | 0.1343 | 3.9056 | 3.9056 |
| (−0.016, 0.199, −0.047) | 0.1385 | 0.1381 | 3.9325 | 3.9325 |
| (−0.068, 0.226, 0.038) | 0.1345 | 0.1350 | 3.9958 | 3.9959 |
| (0.005, 0.155, −0.174) | 0.1372 | 0.1372 | 3.9295 | 3.9295 |
| (−0.026, 0.158, −0.148) | 0.1350 | 0.1351 | 3.9161 | 3.9160 |
| (−0.016, 0.199, −0.214) | 0.1379 | 0.1381 | 3.9976 | 3.9977 |
| (−0.068, 0.226, −0.129) | 0.1371 | 0.1371 | 3.9729 | 3.9729 |
| (0.171, −0.012, −0.007) | 0.1353 | 0.1350 | 3.9258 | 3.9258 |
| (0.14, −0.009, 0.019) | 0.1324 | 0.1330 | 3.8998 | 3.8998 |
| (0.15, 0.032, −0.047) | 0.1411 | 0.1407 | 3.9045 | 3.9044 |
| (0.099, 0.059, 0.038) | 0.1327 | 0.1336 | 3.9105 | 3.9105 |
| (0.171, −0.178, 0.493) | 0.1897 | 0.1897 | 4.4218 | 4.4215 |
| (0.14, −0.175, −0.481) | 0.1895 | 0.1896 | 4.4025 | 4.4031 |
| (0.15, −0.135, 0.453) | 0.1870 | 0.1870 | 4.3935 | 4.3927 |
| (0.099, −0.108, −0.462) | 0.1879 | 0.1879 | 4.3622 | 4.3626 |
| (0.338, −0.345, 0.493) | 0.1936 | 0.1937 | 4.5923 | 4.5925 |
| (0.307, −0.342, −0.481) | 0.1937 | 0.1937 | 4.5604 | 4.5586 |
| (0.317, −0.302, 0.453) | 0.1913 | 0.1915 | 4.5651 | 4.5625 |
| (0.265, −0.274, −0.462) | 0.1925 | 0.1928 | 4.5005 | 4.4979 |
| (0.338, −0.178, 0.493) | 0.1905 | 0.1905 | 4.5320 | 4.5319 |
| (0.307, −0.175, −0.481) | 0.1892 | 0.1893 | 4.4928 | 4.4922 |
| (0.317, −0.135, 0.453) | 0.1915 | 0.1916 | 4.5198 | 4.5180 |
| (0.265, −0.108, −0.462) | 0.1846 | 0.1846 | 4.4159 | 4.4158 |
| (−0.495, 0.322, 0.493) | 0.1877 | 0.1877 | 4.6714 | 4.6718 |
| (0.474, 0.325, −0.481) | 0.1881 | 0.1881 | 4.6688 | 4.6673 |
| (0.484, 0.365, 0.453) | 0.1836 | 0.1836 | 4.6842 | 4.6792 |
| (0.432, 0.392, −0.462) | 0.1903 | 0.1903 | 4.6621 | 4.6669 |
| (−0.495, 0.488, 0.493) | 0.1951 | 0.1950 | 4.7136 | 4.7139 |
| (0.474, 0.491, −0.481) | 0.1950 | 0.1949 | 4.7069 | 4.7095 |
| (0.484, −0.468, 0.453) | 0.1939 | 0.1936 | 4.7132 | 4.7106 |
| (0.432, −0.441, −0.462) | 0.1943 | 0.1943 | 4.6723 | 4.6823 |

Over all the bands, weighted by how near each level is to its edge, the root mean square miss is 1.1 meV. The series doesn't overshoot the calculated edges.

#### Valleys and band edges

A valley is a minimum of a band's distance from the gap. Minima with a barrier of under 15 meV between them count as one valley, which is placed at a point of symmetry if it holds one, and its depth is that of its lowest point. These lie within 0.3 eV of their edge. Copies are those that symmetry makes, less any that are joined in that way, and more copies or bands hold more carriers at the same energy. Each band here holds one electron to a cell, since the two spins are counted apart.

| Carriers | k | Depth (eV) | Copies | Bands |
| --- | --- | --- | --- | --- |
| holes | (0.5, 0.5, 0.5) | 0.000 | 1 | 4 |
| holes | (0, 0, 0) | 0.094 | 1 | 2 |
| holes | (0, 0, 0) | 0.121 | 1 | 2 |
| holes | (0, 0.5, 0) | 0.141 | 1 | 1 |
| holes | (0.1, −0.15, 0.15) | 0.158 | 2 | 1 |
| holes | (0.1, −0.133, 0.133) | 0.176 | 2 | 1 |
| holes | (0.3, −0.267, 0.233) | 0.204 | 2 | 1 |
| holes | (−0.333, 0.317, −0.217) | 0.221 | 2 | 1 |
| holes | (0.183, −0.467, 0.3) | 0.240 | 2 | 1 |
| holes | (0, 0.5, 0.5) | 0.279 | 1 | 1 |
| electrons | (0, 0, 0) | 0.000 | 1 | 2 |

The highest valence band is 0.08 eV wide among the calculated points, and the lowest conduction band 1.01 eV.

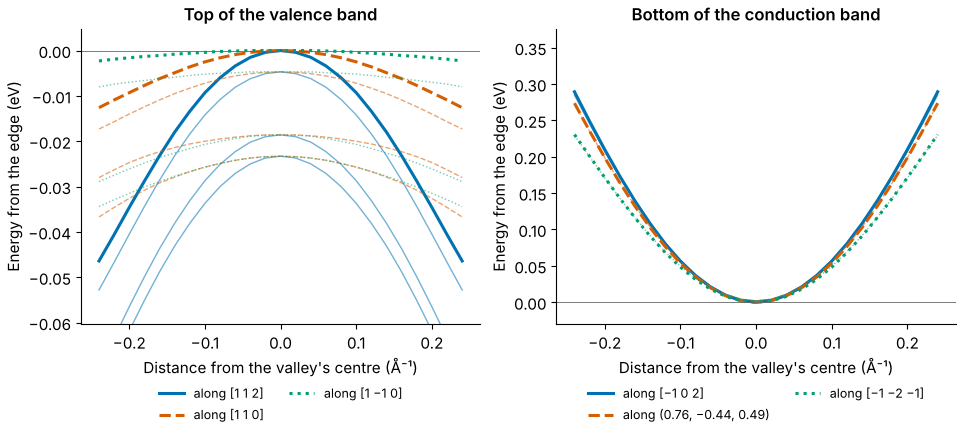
The interpolated bands of ordering F1-3 of Yb5Tl3F24 (F1) near each edge, in r²SCAN+U, along the three principal axes of that side's conductivity. Thick lines are the band at the edge, and thin ones any of the next three that come into view. The two panels have their own scales.

The band at the holes' edge, in eV from that edge, through k = (0.5, 0.5, 0.5):

| Distance (Å⁻¹) | Along [1 1 2] | Along [1 1 0] | Along [1 −1 0] |
| --- | --- | --- | --- |
| −0.24 | −0.0464 | −0.0126 | −0.0023 |
| −0.22 | −0.0406 | −0.0109 | −0.0019 |
| −0.20 | −0.0346 | −0.0093 | −0.0016 |
| −0.18 | −0.0288 | −0.0077 | −0.0013 |
| −0.16 | −0.0232 | −0.0062 | −0.0011 |
| −0.14 | −0.0180 | −0.0049 | −0.0008 |
| −0.12 | −0.0134 | −0.0036 | −0.0006 |
| −0.10 | −0.0093 | −0.0025 | −0.0004 |
| −0.08 | −0.0060 | −0.0016 | −0.0002 |
| −0.06 | −0.0034 | −0.0009 | −0.0001 |
| −0.04 | −0.0015 | −0.0004 | 0.0000 |
| −0.02 | −0.0004 | −0.0001 | 0.0000 |
| 0.00 | 0.0000 | 0.0000 | 0.0000 |
| 0.02 | −0.0004 | −0.0001 | 0.0000 |
| 0.04 | −0.0015 | −0.0004 | 0.0000 |
| 0.06 | −0.0034 | −0.0009 | −0.0001 |
| 0.08 | −0.0060 | −0.0016 | −0.0002 |
| 0.10 | −0.0093 | −0.0025 | −0.0004 |
| 0.12 | −0.0134 | −0.0036 | −0.0006 |
| 0.14 | −0.0180 | −0.0049 | −0.0008 |
| 0.16 | −0.0232 | −0.0062 | −0.0011 |
| 0.18 | −0.0288 | −0.0077 | −0.0013 |
| 0.20 | −0.0346 | −0.0093 | −0.0016 |
| 0.22 | −0.0406 | −0.0109 | −0.0019 |
| 0.24 | −0.0464 | −0.0126 | −0.0023 |

Its rise is its mean move away from the gap at ±0.04 Å⁻¹, and a parabola has m/mₑ = 3.81 eV Å² × k² over that rise. These masses are the fitted series' at this one point, and the next section's average over all the warm carriers. A rise that is smaller than the fit's miss of 1.1 meV gives only a rough one.

| Along | Rise (meV) | Mass (mₑ) |
| --- | --- | --- |
| [1 1 2] | 1.50 | 4.1 |
| [1 1 0] | 0.40 | 15 |
| [1 −1 0] | 0.00 | flat |

The band at the electrons' edge, in eV from that edge, through k = (0, 0, 0):

| Distance (Å⁻¹) | Along [−1 0 2] | Along (0.76, −0.44, 0.49) | Along [−1 −2 −1] |
| --- | --- | --- | --- |
| −0.24 | 0.2893 | 0.2736 | 0.2305 |
| −0.22 | 0.2487 | 0.2354 | 0.2007 |
| −0.20 | 0.2099 | 0.1987 | 0.1713 |
| −0.18 | 0.1732 | 0.1641 | 0.1429 |
| −0.16 | 0.1391 | 0.1319 | 0.1160 |
| −0.14 | 0.1081 | 0.1025 | 0.0909 |
| −0.12 | 0.0804 | 0.0764 | 0.0682 |
| −0.10 | 0.0565 | 0.0537 | 0.0482 |
| −0.08 | 0.0366 | 0.0347 | 0.0312 |
| −0.06 | 0.0208 | 0.0197 | 0.0178 |
| −0.04 | 0.0093 | 0.0088 | 0.0080 |
| −0.02 | 0.0023 | 0.0022 | 0.0020 |
| 0.00 | 0.0000 | 0.0000 | 0.0000 |
| 0.02 | 0.0023 | 0.0022 | 0.0020 |
| 0.04 | 0.0093 | 0.0088 | 0.0080 |
| 0.06 | 0.0208 | 0.0197 | 0.0178 |
| 0.08 | 0.0366 | 0.0347 | 0.0312 |
| 0.10 | 0.0565 | 0.0537 | 0.0482 |
| 0.12 | 0.0804 | 0.0764 | 0.0682 |
| 0.14 | 0.1081 | 0.1025 | 0.0909 |
| 0.16 | 0.1391 | 0.1319 | 0.1160 |
| 0.18 | 0.1732 | 0.1641 | 0.1429 |
| 0.20 | 0.2099 | 0.1987 | 0.1713 |
| 0.22 | 0.2487 | 0.2354 | 0.2007 |
| 0.24 | 0.2893 | 0.2736 | 0.2305 |

Its rises and masses are found in the same way.

| Along | Rise (meV) | Mass (mₑ) |
| --- | --- | --- |
| [−1 0 2] | 9.30 | 0.66 |
| (0.76, −0.44, 0.49) | 8.80 | 0.69 |
| [−1 −2 −1] | 8.00 | 0.76 |

#### Effective masses

The mass that counts for conduction averages over every valley and band that the carriers occupy. With one time τ between collisions, σ = ne²τ/m, so the calculated σ/τ and n give the tensor 1/m without any knowledge of τ.

For holes at 300 K, BoltzTraP2 returned these densities and conductivities, with σ/τ in 10¹⁶ S/(m s):

| Fermi level into the band (eV) | Holes per cm³ | xx | xy | xz | yy | yz | zz |
| --- | --- | --- | --- | --- | --- | --- | --- |
| −0.310 | 1.30×10¹⁶ | 0.0005 | 0.0005 | −0.0002 | 0.0009 | −0.0002 | 0.0040 |
| −0.290 | 2.83×10¹⁶ | 0.0011 | 0.0011 | −0.0005 | 0.0019 | −0.0005 | 0.0086 |
| −0.270 | 6.14×10¹⁶ | 0.0024 | 0.0024 | −0.0010 | 0.0040 | −0.0011 | 0.0186 |
| −0.250 | 1.33×10¹⁷ | 0.0053 | 0.0052 | −0.0022 | 0.0087 | −0.0024 | 0.0404 |
| −0.230 | 2.89×10¹⁷ | 0.0114 | 0.0112 | −0.0047 | 0.0189 | −0.0052 | 0.0876 |
| −0.210 | 6.26×10¹⁷ | 0.0247 | 0.0244 | −0.0102 | 0.0410 | −0.0113 | 0.1898 |
| −0.190 | 1.36×10¹⁸ | 0.0535 | 0.0528 | −0.0220 | 0.0888 | −0.0246 | 0.4114 |
| −0.170 | 2.94×10¹⁸ | 0.1160 | 0.1145 | −0.0477 | 0.1925 | −0.0533 | 0.8914 |
| −0.150 | 6.37×10¹⁸ | 0.2513 | 0.2480 | −0.1034 | 0.4170 | −0.1154 | 1.9304 |
| −0.130 | 1.38×10¹⁹ | 0.5439 | 0.5367 | −0.2239 | 0.9025 | −0.2497 | 4.1759 |
| −0.110 | 2.98×10¹⁹ | 1.1747 | 1.1592 | −0.4839 | 1.9492 | −0.5393 | 9.0122 |
| −0.090 | 6.42×10¹⁹ | 2.5266 | 2.4930 | −1.0423 | 4.1926 | −1.1604 | 19.3522 |

Between those rows, the 1.0×10¹⁷ holes per cm³ of a net doping of 10¹⁷ have this σ/τ, in the same unit:

```
    0.003946     0.003896    -0.001626
    0.003896     0.006549    -0.001813
   -0.001626    -0.001813     0.030346
```

Dividing by ne²/mₑ = 0.2818, also in that unit, gives 1/m in 1/mₑ:

```
    0.01400     0.01383    -0.00577
    0.01383     0.02324    -0.00643
   -0.00577    -0.00643     0.10769
```

Its principal masses are 9.2 along [1 1 2], over 30 along [1 1 0] and over 30 along [1 −1 0]. The conductivity mass of grains side by side is their harmonic mean, 20.7 mₑ. The Fermi level lies 0.257 eV from the edge, inside the gap, where one parabolic band of free electrons would hold 1.19×10¹⁵ per cm³. The density-of-states mass is therefore (1.00×10¹⁷/1.19×10¹⁵)^(2/3) = 19.2 mₑ.

With four different tenths of the k-points left out of the fit, though never the two at the edges, the conductivity mass is 20.56, 20.65, 20.87 and 20.73. Its largest change, 0.17 mₑ, is taken as the error from the sampling.

For electrons at 300 K, BoltzTraP2 returned these densities and conductivities, with σ/τ in 10¹⁶ S/(m s):

| Fermi level into the band (eV) | Electrons per cm³ | xx | xy | xz | yy | yz | zz |
| --- | --- | --- | --- | --- | --- | --- | --- |
| −0.180 | 1.44×10¹⁶ | 0.0555 | −0.0002 | −0.0019 | 0.0503 | −0.0034 | 0.0543 |
| −0.160 | 3.13×10¹⁶ | 0.1203 | −0.0005 | −0.0040 | 0.1090 | −0.0074 | 0.1176 |
| −0.140 | 6.77×10¹⁶ | 0.2606 | −0.0011 | −0.0087 | 0.2360 | −0.0160 | 0.2548 |
| −0.120 | 1.47×10¹⁷ | 0.5639 | −0.0024 | −0.0189 | 0.5107 | −0.0347 | 0.5514 |
| −0.100 | 3.16×10¹⁷ | 1.2176 | −0.0053 | −0.0408 | 1.1027 | −0.0749 | 1.1906 |
| −0.080 | 6.80×10¹⁷ | 2.6180 | −0.0114 | −0.0877 | 2.3705 | −0.1611 | 2.5596 |
| −0.060 | 1.45×10¹⁸ | 5.5777 | −0.0241 | −0.1869 | 5.0493 | −0.3437 | 5.4525 |
| −0.040 | 3.04×10¹⁸ | 11.6694 | −0.0503 | −0.3915 | 10.5586 | −0.7209 | 11.4042 |
| −0.020 | 6.16×10¹⁸ | 23.6046 | −0.1007 | −0.7935 | 21.3372 | −1.4660 | 23.0555 |
| 0.000 | 1.18×10¹⁹ | 45.1918 | −0.1896 | −1.5244 | 40.7791 | −2.8336 | 44.0968 |
| +0.020 | 2.12×10¹⁹ | 80.2621 | −0.3270 | −2.7232 | 72.2155 | −5.1109 | 78.1921 |
| +0.040 | 3.49×10¹⁹ | 131.0440 | −0.5097 | −4.4893 | 117.4030 | −8.5308 | 127.3680 |
| +0.060 | 5.32×10¹⁹ | 197.6000 | −0.7184 | −6.8693 | 176.0190 | −13.2322 | 191.4710 |
| +0.080 | 7.60×10¹⁹ | 278.6240 | −0.9230 | −9.8750 | 246.4440 | −19.2902 | 268.9880 |

Between those rows, the 1.0×10¹⁷ electrons per cm³ of a net doping of 10¹⁷ have this σ/τ, in the same unit:

```
    0.3849    -0.0017    -0.0129
   -0.0017     0.3486    -0.0237
   -0.0129    -0.0237     0.3763
```

Dividing by ne²/mₑ = 0.2818, also in that unit, gives 1/m in 1/mₑ:

```
    1.366    -0.006    -0.046
   -0.006     1.237    -0.084
   -0.046    -0.084     1.336
```

Its principal masses are 0.71 along [−1 0 2], 0.75 along (0.76, −0.44, 0.48) and 0.84 along [1 2 1]. The conductivity mass of grains side by side is their harmonic mean, 0.762 mₑ. The Fermi level lies 0.130 eV from the edge, inside the gap, where one parabolic band of free electrons would hold 1.65×10¹⁷ per cm³. The density-of-states mass is therefore (1.00×10¹⁷/1.65×10¹⁷)^(2/3) = 0.717 mₑ.

With four different tenths of the k-points left out of the fit, though never the two at the edges, the conductivity mass is 0.7617, 0.7618, 0.7617 and 0.7614. Its largest change, 3.1×10⁻⁴ mₑ, is taken as the error from the sampling. BoltzTraP2's four fits and sums, for both carriers, took 73 s on 4 CPUs (AMD EPYC).

Hotter carriers reach further from the edge, where a band is no longer a parabola and other valleys begin:

| Carriers | T (K) | Lightest | Middle | Heaviest | Conductivity mass | Density-of-states mass |
| --- | --- | --- | --- | --- | --- | --- |
| holes | 300 | 9.20 | over 30 | over 30 | 20.7 | 19.2 |
| holes | 600 | 17.6 | over 30 | over 30 | over 30 | 17.1 |
| holes | 900 | 27.3 | over 30 | over 30 | over 30 | 15.6 |
| electrons | 300 | 0.707 | 0.746 | 0.844 | 0.762 | 0.717 |
| electrons | 600 | 0.761 | 0.809 | 0.949 | 0.832 | 0.759 |
| electrons | 900 | 0.831 | 0.894 | 1.10 | 0.929 | 0.805 |

#### Polarons

A carrier in a polar crystal polarises the ions round it, and drags that cloud along. The coupling comes from the gap between the electronic permittivity ε∞ and the static one ε₀, which were calculated with the infrared response:

```
    2.769    -0.089     0.002
   -0.089     2.741     0.001
    0.002     0.001     2.735
```

```
   11.099     3.354     0.041
    3.354    12.723     0.120
    0.041     0.120    10.242
```

For long waves along x, y and z the longitudinal modes are the zeros of ε(ω), and each contributes a part of 1/ε∞ − 1/ε₀, here divided by three for the mean over the directions. The strongest are:

| Wave along | Energy (meV) | Frequency (THz) | Part of 1/ε∞ − 1/ε₀ |
| --- | --- | --- | --- |
| x | 63.3 | 15.32 | 0.0389 |
| z | 59.4 | 14.37 | 0.0388 |
| y | 64.1 | 15.49 | 0.0336 |
| z | 60.0 | 14.50 | 0.0139 |
| z | 31.7 | 7.66 | 0.0102 |
| y | 47.7 | 11.54 | 0.0096 |
| x | 56.6 | 13.70 | 0.0069 |
| x | 44.8 | 10.84 | 0.0062 |
| x | 15.5 | 3.76 | 0.0060 |
| z | 61.3 | 14.82 | 0.0053 |
| z | 60.3 | 14.59 | 0.0051 |
| y | 17.0 | 4.12 | 0.0048 |
| x | 43.6 | 10.54 | 0.0043 |
| y | 64.6 | 15.61 | 0.0039 |
| y | 54.9 | 13.29 | 0.0038 |
| y | 56.0 | 13.55 | 0.0037 |
| y | 16.5 | 3.99 | 0.0036 |
| y | 46.0 | 11.13 | 0.0035 |
| x | 47.4 | 11.47 | 0.0035 |
| z | 60.7 | 14.68 | 0.0034 |
| x | 37.7 | 9.11 | 0.0033 |
| y | 45.7 | 11.05 | 0.0030 |
| x | 64.6 | 15.62 | 0.0027 |
| z | 31.1 | 7.51 | 0.0025 |
| x | 59.0 | 14.26 | 0.0023 |
| y | 52.1 | 12.60 | 0.0021 |
| y | 47.9 | 11.58 | 0.0020 |
| x | 61.0 | 14.75 | 0.0019 |
| y | 37.1 | 8.96 | 0.0018 |
| y | 59.0 | 14.26 | 0.0018 |

All of them add up to 0.2751. They are replaced by the one phonon that a slow carrier would absorb as often, which is 45.8 meV at 300 K.

For holes, with their conductivity mass at 300 K, Fröhlich's coupling is α = (1/ε∞ − 1/ε₀) √(m Ry/ħω) = 0.2751 × √(20.7 × 13.606/0.0458) = 21.57. Feynman's model ties the carrier by a spring to a second particle that stands for the cloud, and chooses its two frequencies v and w, in units of ω, to make the energy least. At 0 K they are 64.07 and 1.03, which binds the polaron by 2390 meV. At 300 K the free energy is least for 66.88 and 1.15. The length √(ħ/mω) is 2.8 Å, so the radius is 2.8 × √(3v/(2(v² − w²))) = 0.42 Å. That is under 5 Å, no more than a few bonds, so the continuum fails: its binding isn't to be believed, and its mass and mobility aren't given. Such a carrier is likely to trap itself on one site and move by hopping.

For electrons, with their conductivity mass at 300 K, Fröhlich's coupling is α = (1/ε∞ − 1/ε₀) √(m Ry/ħω) = 0.2751 × √(0.762 × 13.606/0.0458) = 4.14. Feynman's model ties the carrier by a spring to a second particle that stands for the cloud, and chooses its two frequencies v and w, in units of ω, to make the energy least. At 0 K they are 3.71 and 2.34, which binds the polaron by 202 meV. At 300 K the free energy is least for 6.07 and 3.15. The length √(ħ/mω) is 14.8 Å, so the radius is 14.8 × √(3v/(2(v² − w²))) = 8.6 Å. That is only a few atoms, so the continuum is marginal. The mass rises by a factor of about (v/w)² = 3.72, and Hellwarth and Biaggio's formula gives a mobility of 4.5 cm²/(V s).

| Carriers | T (K) | Phonon (meV) | α | v | w | Radius (Å) | Mobility (cm²/(V s)) |
| --- | --- | --- | --- | --- | --- | --- | --- |
| holes | 300 | 45.8 | 21.57 | 66.88 | 1.15 | 0.42 | none |
| holes | 600 | 46.9 | 21.32 | 67.17 | 1.73 | 0.42 | none |
| holes | 900 | 47.0 | 21.30 | 68.90 | 2.77 | 0.41 | none |
| electrons | 300 | 45.8 | 4.14 | 6.07 | 3.15 | 8.6 | 4.5 |
| electrons | 600 | 46.9 | 4.09 | 9.73 | 6.06 | 7.3 | 2.7 |
| electrons | 900 | 47.0 | 4.09 | 13.54 | 9.26 | 6.7 | 2.3 |

The model takes one round, parabolic band, with its mass at 300 K in every row, and one phonon, and leaves out the short-range pull of the lattice, which can trap a carrier even where the radius is large.

#### The undoped crystal, and its dopants

A band holds carriers as N = 2(m kT/2πħ²)^(3/2) levels at its edge would, with m the density-of-states mass above. Heat then excites nᵢ = √(N_c N_v) exp(−E_g/2kT) of each kind. The gap is 3.602 eV, as these bands have it, and is kept at its value for atoms at rest.

| T (K) | N_c (per cm³) | N_v (per cm³) | E_g/2kT | nᵢ (per cm³) | Fermi level above the valence top (eV) |
| --- | --- | --- | --- | --- | --- |
| 300 | 1.52×10¹⁹ | 2.11×10²¹ | 69.67 | 9.90×10⁻¹¹ | 1.865 |
| 600 | 4.69×10¹⁹ | 5.01×10²¹ | 34.84 | 3.60×10⁵ | 1.922 |
| 900 | 9.42×10¹⁹ | 8.06×10²¹ | 23.22 | 7.15×10¹⁰ | 1.974 |

A singly charged acceptor that kept the band's shape would hold one of its holes as a hydrogen atom does. With the mean static permittivity of 11.35, it is bound by 13.606 eV × 20.7/11.35² = 2180 meV, at a radius of 0.529 Å × 11.35/20.7 = 0.29 Å. That is under 5 Å, too small for this picture, so the real level depends on the dopant and is likely to be deep.

A singly charged donor that kept the band's shape would hold one of its electrons as a hydrogen atom does. With the mean static permittivity of 11.35, it is bound by 13.606 eV × 0.762/11.35² = 80.4 meV, at a radius of 0.529 Å × 11.35/0.762 = 7.9 Å.

Doping fills the band, which moves the absorption edge up once the Fermi level is inside it, and the free carriers reflect light below their plasma energy ħ√((σ/τ)/(ε_vac ε∞)), where ε_vac is the vacuum's permittivity. Carriers with a mass over 3 are left out. With a mean ε∞ of 2.75, at 300 K:

| Carriers | Per cm³ | Fermi level into the band (eV) | Mean σ/τ (10¹⁶ S/(m s)) | Plasma energy (eV) |
| --- | --- | --- | --- | --- |
| electrons | 10¹⁸ | −0.070 | 3.70 | 0.0257 |
| electrons | 10¹⁹ | −0.005 | 36.7 | 0.0808 |
| electrons | 10²⁰ | +0.098 | 342 | 0.247 |
| electrons | 10²¹ | +0.385 | 2230 | 0.630 |

#### The Hall effect

With one kind of carrier alone, a Hall measurement gives n/r in place of the carriers' density n. With one time between collisions, the factor r is 1 for a single parabolic band, and departs from it where bands are warped or where light and heavy carriers conduct together. The sums were taken on a mesh of 75×75×75. For each carrier, S is the sum of v²(−∂f/∂E) along an axis, in 1/mₑ, and A is that of the slopes times the band's curvature in the plane of two axes, in 1/mₑ². For a field along axis 3, r₃ = A₁₂/(S₁S₂), and likewise for the others. None is given where the carriers would have to move along an axis with a mass over 3, since they would hop. A time that changes with energy would raise r. The fit and these sums took 86 s on 16 CPUs (AMD EPYC).

For electrons, axes 1, 2 and 3 lie along [−1 0 2], (0.76, −0.44, 0.48) and [−1 −2 −1].

| T (K) | Per cm³ | S₁ | S₂ | S₃ | A₂₃ | A₁₃ | A₁₂ | r₁ | r₂ | r₃ |
| --- | --- | --- | --- | --- | --- | --- | --- | --- | --- | --- |
| 300 | 10¹⁷ | 1.414 | 1.340 | 1.185 | 1.593 | 1.680 | 1.899 | 1.00 | 1.00 | 1.00 |
| 300 | 10¹⁹ | 1.403 | 1.330 | 1.172 | 1.564 | 1.650 | 1.870 | 1.00 | 1.00 | 1.00 |
| 300 | 10²⁰ | 1.325 | 1.250 | 1.071 | 1.345 | 1.425 | 1.660 | 1.00 | 1.00 | 1.00 |
| 600 | 10¹⁷ | 1.312 | 1.237 | 1.055 | 1.326 | 1.405 | 1.640 | 1.02 | 1.02 | 1.01 |
| 600 | 10¹⁹ | 1.306 | 1.230 | 1.046 | 1.308 | 1.386 | 1.622 | 1.02 | 1.02 | 1.01 |
| 600 | 10²⁰ | 1.248 | 1.172 | 0.9712 | 1.161 | 1.235 | 1.479 | 1.02 | 1.02 | 1.01 |
| 900 | 10¹⁷ | 1.198 | 1.122 | 0.9075 | 1.073 | 1.142 | 1.386 | 1.05 | 1.05 | 1.03 |
| 900 | 10¹⁹ | 1.193 | 1.117 | 0.9005 | 1.061 | 1.129 | 1.373 | 1.06 | 1.05 | 1.03 |
| 900 | 10²⁰ | 1.147 | 1.070 | 0.8406 | 0.9567 | 1.021 | 1.269 | 1.06 | 1.06 | 1.03 |

### The polymorph's means

Each ordering counts by the share that it stands for at 300 K, among those that have the value.

| Ordering | Share | Holes' mass | Electrons' mass |
| --- | --- | --- | --- |
| S521 | 0.194 | 19.3 | 0.760 |
| S6 | 0.420 | 24.2 | 0.745 |
| F1-3 | 0.198 | 20.7 | 0.762 |
| Mean | 0.812 | 22.2 | 0.753 |

#### Limits

A mass's error bar is its largest change when a tenth of the k-points is left out of the fit. That covers the sampling alone, and not the functional or the model. The calculation of S521's vibrations gave no static permittivity, so its carriers' coupling to them isn't given. The calculation of S6's vibrations gave no static permittivity, so its carriers' coupling to them isn't given. Spin–orbit coupling is left out of S521, S6 and F1-3, though heavy elements make up much of a band edge in the run that relaxed the cell, so that side's mass is uncertain. U − J is 4.5 eV on Yb f, as fixed by matching HSE06's moment in this compound. For S521: The moments were started parallel, which needn't be the lowest order, and the cell ended with 5.0 μB. That state is kept at every temperature. That parts the two spins' edges by 9 meV for holes and 3 meV for electrons. For S6: The moments were started parallel, which needn't be the lowest order, and the cell ended with 5.0 μB. That state is kept at every temperature. That parts the two spins' edges by 13 meV for holes and 2 meV for electrons. For F1-3: The moments were started parallel, which needn't be the lowest order, and the cell ended with 5.0 μB. That state is kept at every temperature. That parts the two spins' edges by 5 meV for holes and 2 meV for electrons. Once heat disorders the moments both spins would count alike, which can double a band's effective density of states and add up to (k/e) ln 2 to the size of its Seebeck coefficient. Spin–orbit coupling is left out, though it's strong in the open f shell of Yb. So the moments are of spin alone, and wherever f states carry the current these values may be off by far more than their error bars. Any open shell's filling is the one in which the run settled, and wasn't compared with others. No Boltzmann mobility is given. Moments that heat has disordered would scatter the carriers and change their bands, which this calculation leaves out. Whether the crystal can be doped is a question for its defects.

Further known sources of error: the electrons' incomplete convergence.

## Core-level photoemission of Yb5Tl3F24, polymorph F1

A core electron's binding energy is the cost of taking it out, and has two parts. The first is the depth of its level in the ground state, which follows the electrostatic potential at the atom. The second is the energy that the other electrons gain as they screen the hole. The second's change between crystals can outweigh the first's, so both are calculated. What the hole adds to the depth is E(hole) − E(ground) + the level in that supercell + the images' correction, or in a metal less the Fermi level in place of that correction. Softer PAW files move the zero of all levels, so a supercell's level differs from that in the crystal's own cell.

The depths come from the crystal's own cell, in r²SCAN at a cutoff of 500 eV, on the structure that r²SCAN+rVV10 relaxed. They are repeated in LAK, a meta-GGA of another design, for an error bar. A level includes exchange and correlation, and feels the potential over its own shell, so its shifts differ from shell to shell, and from those of the electrostatic potential at the core. The holes are made one at a time in supercells, in the same functional at 450 eV with the atoms held, and with softer PAW files for the atoms that only screen. They are made on sites that are picked to differ in depth and in neighbours, and each other site takes the screening of the one that is most like it in both.

Every energy with a hole holds a constant of that atom's PAW file, so the sums below aren't binding energies, and only their differences between crystals or sites have meaning. Each crystal's energies are counted from its own valence top, or from its Fermi level if it has no gap. A spectrometer counts from the Fermi level, whose place in a gap depends on the sample, so a measurement would shift all of one insulator's lines together, and their spacings are the safer test. Spin–orbit partners, multiplets and satellites aren't calculated.

Orderings of polymorph F1: S6, Cm, 32 atoms, standing for orderings with 42% of the polymorph's weight at 300 K; F1-3, P1, 32 atoms, standing for orderings with 20% of the polymorph's weight at 300 K. In these runs Yb's 4f shell is frozen in the core, without spin or empty levels, as Yb³⁺ in S6, Yb³⁺ in F1-3 and Yb³⁺ in YbF3.

For reference, YbF3 and TlF3 are relaxed in the same way and put through the same calculation. They made up the lowest mixture of competing phases at 0 K in the learned potential of the structure search. DFT may favour another mixture, so a sample that split could hold other phases, with other spectra.

### Yb5Tl3F24, polymorph F1, ordering S6

Within 0.02 Å its space group is Cm, and its cell of 32 atoms has these vectors in Å, which fix x, y and z: a₁ = (4.4763, 0.0000, -6.1318); a₂ = (-4.4996, 0.0000, -6.1279); a₃ = (4.4879, 6.7997, -0.0019). Each atom's number in VASP's tables for this cell (a supercell has its own), its site and its fractional coordinates are:

```
  1 F1    0.10161 0.73130 0.68174
  2 F2    0.90235 0.12385 0.00000
  3 F3    0.70021 0.96377 0.81710
  4 F1    0.78334 0.04956 0.31826
  5 F4    0.60120 0.23287 0.68805
  6 F3    0.51731 0.14667 0.18290
  7 F5    0.42319 0.61198 0.00000
  8 F6    0.03530 0.94679 0.50054
  9 F7    0.20141 0.46802 0.81602
 10 F4    0.28926 0.54482 0.31195
 11 F6    0.53584 0.44626 0.49946
 12 F8    0.30324 0.22679 0.00000
 13 F9    0.63185 0.83498 0.50139
 14 F9    0.13324 0.33359 0.49861
 15 F10   0.33513 0.82766 0.81276
 16 F11   0.42249 0.90959 0.31085
 17 F12   0.23541 0.09971 0.68951
 18 F10   0.14788 0.01491 0.18724
 19 F13   0.80236 0.71503 0.00000
 20 F7    0.01743 0.65200 0.18398
 21 F14   0.84045 0.32609 0.81096
 22 F12   0.92493 0.41020 0.31049
 23 F11   0.73334 0.59874 0.68915
 24 F14   0.65141 0.51513 0.18904
 25 Yb1   0.55446 0.31455 0.00000
 26 Yb2   0.50067 0.86362 0.00000
 27 Yb3   0.88148 0.24992 0.50182
 28 Yb4   0.00285 0.36845 0.00000
 29 Yb3   0.38331 0.74809 0.49818
 30 Tl1   0.04272 0.82209 0.00000
 31 Tl2   0.43159 0.20274 0.50043
 32 Tl2   0.93202 0.70231 0.49957
```

| Site | Atoms in the cell | Neighbours (within 1.2 times either atom's nearest, as they are or scaled by covalent radii, with no atom but hydrogen between; a cation among anions lists only those) |
| --- | --- | --- |
| F1 | 2 | 1 Yb at 2.24 Å; 2 Tl at 2.26–2.30 Å; 5 F at 2.51–2.63 Å |
| F2 | 1 | 1 Yb at 2.21 Å; 1 Tl at 2.22 Å; 2 F at 2.56 Å; 1 Yb at 2.60 Å |
| F3 | 2 | 2 Yb at 2.25–2.26 Å; 1 Tl at 2.31 Å; 5 F at 2.49–2.63 Å |
| F4 | 2 | 2 Yb at 2.25–2.29 Å; 1 Tl at 2.30 Å; 6 F at 2.51–2.69 Å |
| F5 | 1 | 2 Yb at 2.16–2.18 Å; 4 F at 2.66–2.69 Å |
| F6 | 2 | 1 Tl at 2.22 Å; 1 Yb at 2.24 Å; 4 F at 2.58–2.69 Å; 1 Yb at 2.61 Å |
| F7 | 2 | 1 Yb at 2.25 Å; 2 Tl at 2.28–2.30 Å; 5 F at 2.50–2.64 Å |
| F8 | 1 | 2 Yb at 2.20–2.21 Å; 4 F at 2.61–2.67 Å |
| F9 | 2 | 1 Yb at 2.18 Å; 1 Tl at 2.19 Å; 2 F at 2.61–2.63 Å |
| F10 | 2 | 1 Tl at 2.27 Å; 2 Yb at 2.27–2.31 Å; 6 F at 2.51–2.69 Å |
| F11 | 2 | 2 Yb at 2.25–2.28 Å; 1 Tl at 2.30 Å; 6 F at 2.52–2.67 Å |
| F12 | 2 | 2 Yb at 2.27–2.29 Å; 1 Tl at 2.28 Å; 6 F at 2.55–2.67 Å |
| F13 | 1 | 1 Tl at 2.21 Å; 1 Yb at 2.23 Å; 4 F at 2.59–2.67 Å; 1 Yb at 2.61 Å |
| F14 | 2 | 3 Yb at 2.26–2.28 Å; 6 F at 2.51–2.67 Å |
| Yb1 | 1 | 9 F at 2.18–2.60 Å |
| Yb2 | 1 | 8 F at 2.16–2.28 Å |
| Yb3 | 2 | 9 F at 2.18–2.61 Å |
| Yb4 | 1 | 9 F at 2.21–2.61 Å |
| Tl1 | 1 | 8 F at 2.21–2.30 Å |
| Tl2 | 2 | 8 F at 2.19–2.31 Å |

The ground state in r²SCAN, on a 4×4×4 mesh, where the highest filled level is at -0.8031 and the lowest empty one at 2.8827 eV. Its core levels, by atom, are:

```
       N       E                     dE             d eps       ncg     rms          rms(c)
DAV:  10    -0.531104141771E+03    0.10102E-05   -0.37731E-06  5072   0.204E-02
   1 F= -.53110414E+03 E0= -.53110414E+03  d E =-.115561E-19

the core state eigenenergies are
   1-  1s   -667.4490
   2-  1s   -667.1982
   3-  1s   -667.1719
   4-  1s   -667.4490
   5-  1s   -667.2304
   6-  1s   -667.1719
   7-  1s   -666.7099
   8-  1s   -667.0991
   9-  1s   -667.3547
  10-  1s   -667.2304
  11-  1s   -667.0991
  12-  1s   -666.7609
  13-  1s   -667.0574
  14-  1s   -667.0574
  15-  1s   -667.3268
  16-  1s   -667.2398
  17-  1s   -667.2726
  18-  1s   -667.3268
  19-  1s   -667.1620
  20-  1s   -667.3547
  21-  1s   -667.0538
  22-  1s   -667.2726
  23-  1s   -667.2398
  24-  1s   -667.0539
  25-  1s -61400.1358  2s -10439.5719  2p  -9208.5261  3s  -2369.8576  3p  -1997.4640
       3d  -1545.2041  4s   -475.7519  4p   -352.5648  4d   -189.9030  4f    -10.1599
       5s    -55.2452
  26-  1s -61400.2108  2s -10439.6463  2p  -9208.6006  3s  -2369.9311  3p  -1997.5375
       3d  -1545.2778  4s   -475.8239  4p   -352.6366  4d   -189.9746  4f    -10.2302
       5s    -55.3132
  27-  1s -61400.2638  2s -10439.6987  2p  -9208.6531  3s  -2369.9824  3p  -1997.5888
       3d  -1545.3291  4s   -475.8733  4p   -352.6858  4d   -190.0236  4f    -10.2777
       5s    -55.3577
  28-  1s -61400.2617  2s -10439.6965  2p  -9208.6509  3s  -2369.9800  3p  -1997.5864
       3d  -1545.3268  4s   -475.8707  4p   -352.6831  4d   -190.0208  4f    -10.2747
       5s    -55.3543
  29-  1s -61400.2638  2s -10439.6987  2p  -9208.6531  3s  -2369.9824  3p  -1997.5888
       3d  -1545.3292  4s   -475.8734  4p   -352.6859  4d   -190.0236  4f    -10.2777
       5s    -55.3577
  30-  1s -85808.3529  2s -15316.5739  2p -13180.4926  3s  -3671.6408  3p  -3055.2231
       3d  -2418.7002  4s   -826.9009  4p   -623.7801  4d   -385.5136  4f   -121.7534
       5p    -75.5860
  31-  1s -85808.3054  2s -15316.5257  2p -13180.4445  3s  -3671.5921  3p  -3055.1745
       3d  -2418.6516  4s   -826.8517  4p   -623.7308  4d   -385.4642  4f   -121.7039
       5p    -75.5351
  32-  1s -85808.3054  2s -15316.5257  2p -13180.4445  3s  -3671.5921  3p  -3055.1745
       3d  -2418.6516  4s   -826.8517  4p   -623.7307  4d   -385.4642  4f   -121.7039
       5p    -75.5351
```

The ground state in LAK, on a 4×4×4 mesh, where the highest filled level is at -0.7175 and the lowest empty one at 3.1429 eV. Its core levels, by atom, are:

```
       N       E                     dE             d eps       ncg     rms          rms(c)
DAV:  12     0.288254186943E+03    0.13720E-05   -0.14573E-06  5056   0.100E-02
   1 F= 0.28825419E+03 E0= 0.28825419E+03  d E =-.261849E-20

the core state eigenenergies are
   1-  1s   -668.2569
   2-  1s   -668.0274
   3-  1s   -667.9973
   4-  1s   -668.2569
   5-  1s   -668.0520
   6-  1s   -667.9973
   7-  1s   -667.5723
   8-  1s   -667.9308
   9-  1s   -668.1617
  10-  1s   -668.0520
  11-  1s   -667.9308
  12-  1s   -667.6245
  13-  1s   -667.8897
  14-  1s   -667.8897
  15-  1s   -668.1400
  16-  1s   -668.0531
  17-  1s   -668.0834
  18-  1s   -668.1400
  19-  1s   -667.9935
  20-  1s   -668.1617
  21-  1s   -667.8803
  22-  1s   -668.0834
  23-  1s   -668.0530
  24-  1s   -667.8803
  25-  1s -61431.6828  2s -10458.5300  2p  -9229.1763  3s  -2377.9517  3p  -2005.9830
       3d  -1554.9812  4s   -479.6858  4p   -356.4632  4d   -193.6764  4f    -12.7011
       5s    -55.9718
  26-  1s -61431.7552  2s -10458.6017  2p  -9229.2481  3s  -2378.0224  3p  -2006.0537
       3d  -1555.0520  4s   -479.7548  4p   -356.5321  4d   -193.7450  4f    -12.7683
       5s    -56.0359
  27-  1s -61431.8089  2s -10458.6547  2p  -9229.3012  3s  -2378.0741  3p  -2006.1054
       3d  -1555.1038  4s   -479.8044  4p   -356.5814  4d   -193.7941  4f    -12.8155
       5s    -56.0793
  28-  1s -61431.8082  2s -10458.6540  2p  -9229.3005  3s  -2378.0732  3p  -2006.1045
       3d  -1555.1030  4s   -479.8033  4p   -356.5804  4d   -193.7930  4f    -12.8141
       5s    -56.0775
  29-  1s -61431.8090  2s -10458.6548  2p  -9229.3013  3s  -2378.0742  3p  -2006.1054
       3d  -1555.1039  4s   -479.8045  4p   -356.5815  4d   -193.7942  4f    -12.8155
       5s    -56.0793
  30-  1s -85843.0820  2s -15338.6918  2p -13204.9396  3s  -3681.5963  3p  -3065.7885
       3d  -2430.5941  4s   -831.6073  4p   -628.4232  4d   -390.2272  4f   -125.9208
       5p    -77.0988
  31-  1s -85843.0365  2s -15338.6457  2p -13204.8935  3s  -3681.5497  3p  -3065.7420
       3d  -2430.5476  4s   -831.5601  4p   -628.3758  4d   -390.1797  4f   -125.8732
       5p    -77.0495
  32-  1s -85843.0365  2s -15338.6457  2p -13204.8935  3s  -3681.5497  3p  -3065.7419
       3d  -2430.5475  4s   -831.5600  4p   -628.3757  4d   -390.1796  4f   -125.8731
       5p    -77.0494
```

A level's depth is the highest filled level less its own energy:

| Site | Shell | Depth in r²SCAN (eV) | Depth in LAK (eV) |
| --- | --- | --- | --- |
| F1 | 1s | 666.646 | 667.539 |
| F2 | 1s | 666.395 | 667.310 |
| F3 | 1s | 666.369 | 667.280 |
| F4 | 1s | 666.427 | 667.335 |
| F5 | 1s | 665.907 | 666.855 |
| F6 | 1s | 666.296 | 667.213 |
| F7 | 1s | 666.552 | 667.444 |
| F8 | 1s | 665.958 | 666.907 |
| F9 | 1s | 666.254 | 667.172 |
| F10 | 1s | 666.524 | 667.423 |
| F11 | 1s | 666.437 | 667.336 |
| F12 | 1s | 666.470 | 667.366 |
| F13 | 1s | 666.359 | 667.276 |
| F14 | 1s | 666.251 | 667.163 |
| Yb1 | 3d | 1544.401 | 1554.264 |
| Yb2 | 3d | 1544.475 | 1554.334 |
| Yb3 | 3d | 1544.526 | 1554.386 |
| Yb4 | 3d | 1544.524 | 1554.386 |
| Tl1 | 4f | 120.950 | 125.203 |
| Tl2 | 4f | 120.901 | 125.156 |

Its holes are made in a supercell of 64 atoms, in which a hole's images lie at least 9.0 Å away. The electron leaves the cell, whose charge a uniform background cancels.

The charge's images are screened by the electrons' permittivity, which r²SCAN gives, for independent particles and at zero frequency, as:

```
  frequency dependent      REAL DIELECTRIC FUNCTION (independent particle, no local field effects) density-density
     E(ev)        X           Y           Z
  ------------------------------------------------
    0.000000    2.701751    2.789717    2.934709
```

Only the diagonal is shown and used.

With it, Ewald's sum for a point charge in this supercell gives 0.802 eV, which the images have taken off the hole's energy and is added back.

A hole in F1's 1s shell, on a 3×3×3 mesh. The settings with the hole are below, and then the last cycles without it and with it.

```
ENCUT = 450
LREAL = Auto
NBANDS = 232
ISMEAR = 0
SIGMA = 0.03
METAGGA = R2SCAN
ICORELEVEL = 2
CLNT = 1
CLN = 1
CLL = 0
CLZ = 1
NELECT = 444.0

       N       E                     dE             d eps       ncg     rms          rms(c)
DAV:   8    -0.106281123723E+04   -0.79290E-04   -0.44683E-04  6480   0.685E-02    0.678E-02
DAV:   9    -0.106281119843E+04    0.38808E-04   -0.11797E-04  3681   0.362E-02
   1 F= -.10628112E+04 E0= -.10628112E+04  d E =-.127601E-18
the core state eigenenergies are
   1-  1s   -667.9460

       N       E                     dE             d eps       ncg     rms          rms(c)
DAV:  13    -0.124113717837E+04    0.62286E-04   -0.82883E-04  7173   0.115E-01    0.488E-02
DAV:  14    -0.124113717913E+04   -0.75921E-06   -0.26638E-04  5031   0.453E-02
   1 F= -.12411372E+04 E0= -.12411372E+04  d E =-.128825E-17
```

VASP's list of core levels for the supercell without the hole has it at -667.9460 eV. So the hole adds (-1241.137) − (-1062.811) + (-667.946) + 0.802 = -845.470 eV to the level's depth.

A hole in F3's 1s shell, on a 3×3×3 mesh. The settings with the hole are below, and then the last cycles without it and with it.

```
ENCUT = 450
LREAL = Auto
NBANDS = 232
ISMEAR = 0
SIGMA = 0.03
METAGGA = R2SCAN
ICORELEVEL = 2
CLNT = 1
CLN = 1
CLL = 0
CLZ = 1
NELECT = 444.0

       N       E                     dE             d eps       ncg     rms          rms(c)
DAV:   7    -0.106281117655E+04   -0.11154E-02   -0.13444E-02  8955   0.319E-01    0.133E-01
DAV:   8    -0.106281123637E+04   -0.59818E-04   -0.33661E-04  5274   0.636E-02
   1 F= -.10628112E+04 E0= -.10628112E+04  d E =-.113866E-18
the core state eigenenergies are
   1-  1s   -667.6600

       N       E                     dE             d eps       ncg     rms          rms(c)
DAV:  12    -0.124107134618E+04   -0.84928E-04   -0.20868E-03  6912   0.153E-01    0.680E-02
DAV:  13    -0.124107132020E+04    0.25971E-04   -0.15798E-04  4446   0.503E-02
   1 F= -.12410713E+04 E0= -.12410713E+04  d E =-.921812E-16
```

VASP's list of core levels for the supercell without the hole has it at -667.6600 eV. So the hole adds (-1241.071) − (-1062.811) + (-667.660) + 0.802 = -845.118 eV to the level's depth.

A hole in F5's 1s shell, on a 3×3×3 mesh. The settings with the hole are below, and then the last cycles without it and with it.

```
ENCUT = 450
LREAL = Auto
NBANDS = 232
ISMEAR = 0
SIGMA = 0.03
METAGGA = R2SCAN
ICORELEVEL = 2
CLNT = 1
CLN = 1
CLL = 0
CLZ = 1
NELECT = 444.0

       N       E                     dE             d eps       ncg     rms          rms(c)
DAV:   7    -0.106281395865E+04   -0.94479E-03   -0.12666E-02  6480   0.305E-01    0.166E-01
DAV:   8    -0.106281399804E+04   -0.39384E-04   -0.37486E-04  4290   0.831E-02
   1 F= -.10628140E+04 E0= -.10628140E+04  d E =-.161218E-11
the core state eigenenergies are
   1-  1s   -667.2333

       N       E                     dE             d eps       ncg     rms          rms(c)
DAV:  12    -0.124129531867E+04    0.16794E-04   -0.12429E-03  5220   0.126E-01    0.613E-02
DAV:  13    -0.124129532094E+04   -0.22711E-05   -0.19501E-04  3300   0.592E-02
   1 F= -.12412953E+04 E0= -.12412953E+04  d E =-.542424E-22
```

VASP's list of core levels for the supercell without the hole has it at -667.2333 eV. So the hole adds (-1241.295) − (-1062.814) + (-667.233) + 0.802 = -844.912 eV to the level's depth.

A hole in F6's 1s shell, on a 3×3×3 mesh. The settings with the hole are below, and then the last cycles without it and with it.

```
ENCUT = 450
LREAL = Auto
NBANDS = 232
ISMEAR = 0
SIGMA = 0.03
METAGGA = R2SCAN
ICORELEVEL = 2
CLNT = 1
CLN = 1
CLL = 0
CLZ = 1
NELECT = 444.0

       N       E                     dE             d eps       ncg     rms          rms(c)
DAV:   8    -0.106281053838E+04   -0.77473E-04   -0.35761E-04  5589   0.590E-02    0.745E-02
DAV:   9    -0.106281047764E+04    0.60734E-04   -0.15674E-04  3654   0.436E-02
   1 F= -.10628105E+04 E0= -.10628105E+04  d E =-.296626E-19
the core state eigenenergies are
   1-  1s   -667.6133

       N       E                     dE             d eps       ncg     rms          rms(c)
DAV:  12    -0.124132156754E+04    0.40478E-04   -0.13417E-03  6822   0.184E-01    0.693E-02
DAV:  13    -0.124132153917E+04    0.28369E-04   -0.29612E-04  5670   0.700E-02
   1 F= -.12413215E+04 E0= -.12413215E+04  d E =-.146400E-12
```

VASP's list of core levels for the supercell without the hole has it at -667.6133 eV. So the hole adds (-1241.322) − (-1062.810) + (-667.613) + 0.802 = -845.322 eV to the level's depth.

A hole in F9's 1s shell, on a 3×3×3 mesh. The settings with the hole are below, and then the last cycles without it and with it.

```
ENCUT = 450
LREAL = Auto
NBANDS = 232
ISMEAR = 0
SIGMA = 0.03
METAGGA = R2SCAN
ICORELEVEL = 2
CLNT = 1
CLN = 1
CLL = 0
CLZ = 1
NELECT = 444.0

       N       E                     dE             d eps       ncg     rms          rms(c)
DAV:   7    -0.106281163159E+04   -0.12104E-02   -0.15533E-02  9045   0.349E-01    0.185E-01
DAV:   8    -0.106281166004E+04   -0.28457E-04   -0.32913E-04  4896   0.653E-02
   1 F= -.10628117E+04 E0= -.10628117E+04  d E =-.834809E-20
the core state eigenenergies are
   1-  1s   -667.5726

       N       E                     dE             d eps       ncg     rms          rms(c)
DAV:  12    -0.124141413772E+04    0.80123E-04   -0.16526E-03  6921   0.198E-01    0.652E-02
DAV:  13    -0.124141412944E+04    0.82779E-05   -0.37449E-04  6327   0.783E-02
   1 F= -.12414141E+04 E0= -.12414141E+04  d E =-.431311E-22
```

VASP's list of core levels for the supercell without the hole has it at -667.5726 eV. So the hole adds (-1241.414) − (-1062.812) + (-667.573) + 0.802 = -845.373 eV to the level's depth.

A hole in F14's 1s shell, on a 3×3×3 mesh. The settings with the hole are below, and then the last cycles without it and with it.

```
ENCUT = 450
LREAL = Auto
NBANDS = 232
ISMEAR = 0
SIGMA = 0.03
METAGGA = R2SCAN
ICORELEVEL = 2
CLNT = 1
CLN = 1
CLL = 0
CLZ = 1
NELECT = 444.0

       N       E                     dE             d eps       ncg     rms          rms(c)
DAV:   7    -0.106281087524E+04   -0.10665E-02   -0.12221E-02  8928   0.301E-01    0.151E-01
DAV:   8    -0.106281090979E+04   -0.34545E-04   -0.31858E-04  5229   0.840E-02
   1 F= -.10628109E+04 E0= -.10628109E+04  d E =-.640108E-22
the core state eigenenergies are
   1-  1s   -667.5760

       N       E                     dE             d eps       ncg     rms          rms(c)
DAV:  13    -0.124090162467E+04    0.80577E-04   -0.34021E-04  5994   0.776E-02    0.646E-02
DAV:  14    -0.124090159875E+04    0.25920E-04   -0.32112E-04  5760   0.634E-02
   1 F= -.12409016E+04 E0= -.12409016E+04  d E =-.517177E-33
```

VASP's list of core levels for the supercell without the hole has it at -667.5760 eV. So the hole adds (-1240.902) − (-1062.811) + (-667.576) + 0.802 = -844.864 eV to the level's depth.

A hole in Yb1's 3d shell, on a 3×3×3 mesh. The settings with the hole are below, and then the last cycles without it and with it.

```
ENCUT = 450
LREAL = Auto
NBANDS = 232
ISMEAR = 0
SIGMA = 0.03
METAGGA = R2SCAN
ICORELEVEL = 2
CLNT = 2
CLN = 3
CLL = 2
CLZ = 1
NELECT = 444.0

       N       E                     dE             d eps       ncg     rms          rms(c)
DAV:   7    -0.106284248821E+04   -0.60738E-04   -0.18667E-03  5200   0.122E-01    0.151E-01
DAV:   8    -0.106284253679E+04   -0.48581E-04   -0.29028E-04  3648   0.517E-02
   1 F= -.10628425E+04 E0= -.10628425E+04  d E =-.724979E-15
the core state eigenenergies are
  49-  1s -61400.3835  2s -10439.8197  2p  -9208.7740  3s  -2370.1057  3p  -1997.7121
       3d  -1545.4522  4s   -476.0003  4p   -352.8132  4d   -190.1515  4f    -10.4088
       5s    -55.4945

       N       E                     dE             d eps       ncg     rms          rms(c)
DAV:  10    -0.104749970633E+04    0.18843E-02   -0.40137E-03  5936   0.224E-01    0.533E-01
DAV:  11    -0.104749970782E+04   -0.14858E-05   -0.52931E-04  4896   0.762E-02
   1 F= -.10474997E+04 E0= -.10474997E+04  d E =-.172648E-27
```

VASP's list of core levels for the supercell without the hole has it at -1545.4522 eV. So the hole adds (-1047.500) − (-1062.843) + (-1545.452) + 0.802 = -1529.307 eV to the level's depth.

A hole in Yb2's 3d shell, on a 3×3×3 mesh. The settings with the hole are below, and then the last cycles without it and with it.

```
ENCUT = 450
LREAL = Auto
NBANDS = 232
ISMEAR = 0
SIGMA = 0.03
METAGGA = R2SCAN
ICORELEVEL = 2
CLNT = 2
CLN = 3
CLL = 2
CLZ = 1
NELECT = 444.0

       N       E                     dE             d eps       ncg     rms          rms(c)
DAV:   7    -0.106284248821E+04   -0.60737E-04   -0.18667E-03  5200   0.122E-01    0.151E-01
DAV:   8    -0.106284253679E+04   -0.48581E-04   -0.29028E-04  3648   0.517E-02
   1 F= -.10628425E+04 E0= -.10628425E+04  d E =-.724979E-15
the core state eigenenergies are
  49-  1s -61400.4566  2s -10439.8922  2p  -9208.8465  3s  -2370.1773  3p  -1997.7837
       3d  -1545.5239  4s   -476.0704  4p   -352.8831  4d   -190.2212  4f    -10.4771
       5s    -55.5605

       N       E                     dE             d eps       ncg     rms          rms(c)
DAV:  13    -0.104742219053E+04   -0.12435E-03   -0.14233E-03  4808   0.105E-01    0.112E-01
DAV:  14    -0.104742216934E+04    0.21189E-04   -0.56749E-05  2480   0.294E-02
   1 F= -.10474222E+04 E0= -.10474222E+04  d E =-.592426E-34
```

VASP's list of core levels for the supercell without the hole has it at -1545.5239 eV. So the hole adds (-1047.422) − (-1062.843) + (-1545.524) + 0.802 = -1529.301 eV to the level's depth.

A hole in Yb3's 3d shell, on a 3×3×3 mesh. The settings with the hole are below, and then the last cycles without it and with it.

```
ENCUT = 450
LREAL = Auto
NBANDS = 232
ISMEAR = 0
SIGMA = 0.03
METAGGA = R2SCAN
ICORELEVEL = 2
CLNT = 2
CLN = 3
CLL = 2
CLZ = 1
NELECT = 444.0

       N       E                     dE             d eps       ncg     rms          rms(c)
DAV:   7    -0.106283988236E+04   -0.93020E-04   -0.18464E-03  7256   0.121E-01    0.151E-01
DAV:   8    -0.106283993177E+04   -0.49410E-04   -0.28882E-04  5128   0.515E-02
   1 F= -.10628399E+04 E0= -.10628399E+04  d E =-.722715E-15
the core state eigenenergies are
  49-  1s -61400.5121  2s -10439.9470  2p  -9208.9014  3s  -2370.2308  3p  -1997.8372
       3d  -1545.5776  4s   -476.1221  4p   -352.9346  4d   -190.2724  4f    -10.5267
       5s    -55.6069

       N       E                     dE             d eps       ncg     rms          rms(c)
DAV:  10    -0.104738646372E+04    0.13926E-02   -0.45357E-03  7728   0.239E-01    0.381E-01
DAV:  11    -0.104738642462E+04    0.39101E-04   -0.50507E-04  6704   0.789E-02
   1 F= -.10473864E+04 E0= -.10473864E+04  d E =-.168926E-21
```

VASP's list of core levels for the supercell without the hole has it at -1545.5776 eV. So the hole adds (-1047.386) − (-1062.840) + (-1545.578) + 0.802 = -1529.322 eV to the level's depth.

A hole in Tl2's 4f shell, on a 3×3×3 mesh. The settings with the hole are below, and then the last cycles without it and with it.

```
ENCUT = 450
LREAL = Auto
NBANDS = 238
ISMEAR = 0
SIGMA = 0.03
NELECT = 456.0
METAGGA = R2SCAN
ICORELEVEL = 2
CLNT = 3
CLN = 4
CLL = 3
CLZ = 1

       N       E                     dE             d eps       ncg     rms          rms(c)
DAV:   8    -0.106272840124E+04    0.79487E-04   -0.19781E-04  4344   0.657E-02    0.615E-02
DAV:   9    -0.106272835072E+04    0.50517E-04   -0.34476E-04  5908   0.610E-02
   1 F= -.10627284E+04 E0= -.10627284E+04  d E =-.163821E-31
the core state eigenenergies are
  59-  1s -85808.5983  2s -15316.8218  2p -13180.7403  3s  -3671.8922  3p  -3055.4747
       3d  -2418.9513  4s   -827.1579  4p   -624.0377  4d   -385.7717  4f   -122.0119
       5p    -75.8509

       N       E                     dE             d eps       ncg     rms          rms(c)
DAV:  14    -0.130904307834E+04    0.10321E-03   -0.65571E-04  7752   0.132E-01    0.289E-02
DAV:  15    -0.130904307721E+04    0.11348E-05   -0.82118E-05  3888   0.363E-02
   1 F= -.13090431E+04 E0= -.13090431E+04  d E =-.960293E-19
```

VASP's list of core levels for the supercell without the hole has it at -122.0119 eV. So the hole adds (-1309.043) − (-1062.728) + (-122.012) + 0.802 = -367.524 eV to the level's depth.

| Site | Depth (eV) | Hole taken from | What it adds (eV) | Sum (eV) |
| --- | --- | --- | --- | --- |
| F1 | 666.646 | F1 | -845.470 | -178.824 |
| F2 | 666.395 | F3 | -845.118 | -178.723 |
| F3 | 666.369 | F3 | -845.118 | -178.749 |
| F4 | 666.427 | F3 | -845.118 | -178.690 |
| F5 | 665.907 | F5 | -844.912 | -179.006 |
| F6 | 666.296 | F6 | -845.322 | -179.026 |
| F7 | 666.552 | F1 | -845.470 | -178.918 |
| F8 | 665.958 | F5 | -844.912 | -178.955 |
| F9 | 666.254 | F9 | -845.373 | -179.118 |
| F10 | 666.524 | F3 | -845.118 | -178.594 |
| F11 | 666.437 | F3 | -845.118 | -178.681 |
| F12 | 666.470 | F3 | -845.118 | -178.648 |
| F13 | 666.359 | F3 | -845.118 | -178.759 |
| F14 | 666.251 | F14 | -844.864 | -178.614 |
| Yb1 | 1544.401 | Yb1 | -1529.307 | 15.094 |
| Yb2 | 1544.475 | Yb2 | -1529.301 | 15.173 |
| Yb3 | 1544.526 | Yb3 | -1529.322 | 15.204 |
| Yb4 | 1544.524 | Yb3 | -1529.322 | 15.202 |
| Tl1 | 120.950 | Tl2 | -367.524 | -246.574 |
| Tl2 | 120.901 | Tl2 | -367.524 | -246.624 |

### Yb5Tl3F24, polymorph F1, ordering F1-3

Within 0.02 Å its space group is P1, and its cell of 32 atoms has these vectors in Å, which fix x, y and z: a₁ = (7.5960, 0.0000, 0.0000); a₂ = (-2.1539, 7.2846, 0.0000); a₃ = (-2.7226, -3.6342, 6.8091). Each atom's number in VASP's tables for this cell (a supercell has its own), its site and its fractional coordinates are:

```
  1 F1    0.94932 0.78852 0.68804
  2 F2    0.88484 0.90806 0.00143
  3 F3    0.84421 0.51290 0.81182
  4 F4    0.26357 0.09664 0.31396
  5 F5    0.45067 0.28435 0.69056
  6 F6    0.02865 0.69651 0.18465
  7 F7    0.38458 0.41591 0.00059
  8 F8    0.54717 0.51170 0.50065
  9 F9    0.34796 0.01344 0.81922
 10 F10   0.76072 0.60190 0.31398
 11 F11   0.05871 0.03856 0.50186
 12 F12   0.77872 0.30782 0.00172
 13 F13   0.66669 0.14024 0.50065
 14 F14   0.15795 0.63247 0.50206
 15 F15   0.99118 0.15591 0.82019
 16 F16   0.40052 0.73441 0.31128
 17 F17   0.58953 0.92308 0.68439
 18 F18   0.17501 0.33937 0.19082
 19 F19   0.26028 0.79853 0.00141
 20 F20   0.53541 0.20386 0.18974
 21 F21   0.48545 0.65203 0.81103
 22 F22   0.90514 0.24323 0.31913
 23 F23   0.08985 0.42774 0.69106
 24 F24   0.67096 0.84008 0.18255
 25 Yb1   0.18528 0.05323 0.00463
 26 Yb2   0.68120 0.55303 0.99829
 27 Yb3   0.80412 0.43985 0.50344
 28 Yb4   0.13349 0.50312 0.00035
 29 Yb5   0.25342 0.38443 0.50229
 30 Tl1   0.29884 0.93032 0.49973
 31 Tl2   0.64173 0.01006 0.00264
 32 Tl3   0.75750 0.89427 0.50077
```

| Site | Atoms in the cell | Neighbours (within 1.2 times either atom's nearest, as they are or scaled by covalent radii, with no atom but hydrogen between; a cation among anions lists only those) |
| --- | --- | --- |
| F1 | 1 | 2 Yb at 2.26–2.32 Å; 1 Tl at 2.26 Å; 6 F at 2.52–2.68 Å |
| F2 | 1 | 1 Tl at 2.20 Å; 1 Yb at 2.22 Å; 4 F at 2.60–2.68 Å |
| F3 | 1 | 3 Yb at 2.26–2.29 Å; 6 F at 2.52–2.66 Å |
| F4 | 1 | 2 Yb at 2.26–2.28 Å; 1 Tl at 2.27 Å; 6 F at 2.52–2.68 Å |
| F5 | 1 | 2 Yb at 2.25–2.28 Å; 1 Tl at 2.29 Å; 6 F at 2.53–2.67 Å |
| F6 | 1 | 2 Yb at 2.25 Å; 1 Tl at 2.32 Å; 5 F at 2.54–2.66 Å |
| F7 | 1 | 2 Yb at 2.19–2.21 Å; 4 F at 2.61–2.68 Å |
| F8 | 1 | 2 Yb at 2.17–2.17 Å; 4 F at 2.66–2.68 Å |
| F9 | 1 | 2 Tl at 2.25–2.34 Å; 1 Yb at 2.25 Å; 5 F at 2.52–2.65 Å |
| F10 | 1 | 1 Tl at 2.25 Å; 2 Yb at 2.28–2.32 Å; 6 F at 2.53–2.68 Å |
| F11 | 1 | 2 Tl at 2.21–2.23 Å; 2 F at 2.57 Å; 1 Yb at 2.62 Å |
| F12 | 1 | 1 Yb at 2.20 Å; 1 Tl at 2.21 Å; 2 F at 2.56–2.60 Å |
| F13 | 1 | 1 Tl at 2.17 Å; 1 Yb at 2.21 Å; 4 F at 2.65–2.68 Å |
| F14 | 1 | 1 Yb at 2.20 Å; 1 Tl at 2.22 Å; 2 F at 2.57–2.60 Å |
| F15 | 1 | 2 Yb at 2.24–2.25 Å; 1 Tl at 2.32 Å; 5 F at 2.52–2.66 Å |
| F16 | 1 | 2 Tl at 2.26–2.31 Å; 1 Yb at 2.29 Å; 6 F at 2.54–2.68 Å |
| F17 | 1 | 3 Tl at 2.25–2.32 Å; 5 F at 2.54–2.66 Å |
| F18 | 1 | 3 Yb at 2.24–2.29 Å; 6 F at 2.52–2.66 Å |
| F19 | 1 | 2 Yb at 2.16–2.17 Å; 4 F at 2.64–2.70 Å |
| F20 | 1 | 2 Yb at 2.26–2.31 Å; 1 Tl at 2.27 Å; 6 F at 2.52–2.70 Å |
| F21 | 1 | 2 Yb at 2.24–2.29 Å; 1 Tl at 2.32 Å; 6 F at 2.53–2.66 Å |
| F22 | 1 | 2 Yb at 2.24–2.25 Å; 1 Tl at 2.31 Å; 5 F at 2.53–2.67 Å |
| F23 | 1 | 3 Yb at 2.25–2.28 Å; 6 F at 2.52–2.66 Å |
| F24 | 1 | 1 Yb at 2.24 Å; 2 Tl at 2.26–2.32 Å; 5 F at 2.53–2.67 Å |
| Yb1 | 1 | 8 F at 2.16–2.32 Å |
| Yb2 | 1 | 8 F at 2.20–2.32 Å |
| Yb3 | 1 | 8 F at 2.17–2.31 Å |
| Yb4 | 1 | 8 F at 2.17–2.29 Å |
| Yb5 | 1 | 9 F at 2.17–2.62 Å |
| Tl1 | 1 | 8 F at 2.21–2.34 Å |
| Tl2 | 1 | 8 F at 2.20–2.32 Å |
| Tl3 | 1 | 8 F at 2.17–2.32 Å |

The ground state in r²SCAN, on a 4×4×4 mesh, where the highest filled level is at -0.8592 and the lowest empty one at 2.7414 eV. Its core levels, by atom, are:

```
       N       E                     dE             d eps       ncg     rms          rms(c)
DAV:  10    -0.531126490598E+03    0.19447E-05   -0.48367E-06  7592   0.142E-02
   1 F= -.53112649E+03 E0= -.53112649E+03  d E =-.172681E-39

the core state eigenenergies are
   1-  1s   -667.4324
   2-  1s   -667.2156
   3-  1s   -667.1214
   4-  1s   -667.3329
   5-  1s   -667.3114
   6-  1s   -667.2349
   7-  1s   -666.8392
   8-  1s   -666.7432
   9-  1s   -667.5079
  10-  1s   -667.4584
  11-  1s   -667.4785
  12-  1s   -667.1863
  13-  1s   -667.1457
  14-  1s   -667.1456
  15-  1s   -667.2819
  16-  1s   -667.4971
  17-  1s   -667.6822
  18-  1s   -667.1525
  19-  1s   -666.7596
  20-  1s   -667.3468
  21-  1s   -667.2921
  22-  1s   -667.2569
  23-  1s   -667.1183
  24-  1s   -667.4950
  25-  1s -61400.2643  2s -10439.7007  2p  -9208.6549  3s  -2369.9870  3p  -1997.5934
       3d  -1545.3334  4s   -475.8822  4p   -352.6951  4d   -190.0335  4f    -10.2911
       5s    -55.3780
  26-  1s -61400.2940  2s -10439.7298  2p  -9208.6841  3s  -2370.0153  3p  -1997.6217
       3d  -1545.3618  4s   -475.9091  4p   -352.7219  4d   -190.0600  4f    -10.3165
       5s    -55.4011
  27-  1s -61400.2431  2s -10439.6791  2p  -9208.6333  3s  -2369.9646  3p  -1997.5710
       3d  -1545.3111  4s   -475.8585  4p   -352.6713  4d   -190.0095  4f    -10.2661
       5s    -55.3508
  28-  1s -61400.2012  2s -10439.6376  2p  -9208.5918  3s  -2369.9239  3p  -1997.5303
       3d  -1545.2703  4s   -475.8192  4p   -352.6321  4d   -189.9705  4f    -10.2283
       5s    -55.3152
  29-  1s -61400.2428  2s -10439.6787  2p  -9208.6330  3s  -2369.9643  3p  -1997.5707
       3d  -1545.3108  4s   -475.8584  4p   -352.6712  4d   -190.0093  4f    -10.2661
       5s    -55.3510
  30-  1s -85808.4273  2s -15316.6474  2p -13180.5662  3s  -3671.7136  3p  -3055.2959
       3d  -2418.7731  4s   -826.9726  4p   -623.8516  4d   -385.5850  4f   -121.8246
       5p    -75.6547
  31-  1s -85808.3959  2s -15316.6169  2p -13180.5356  3s  -3671.6840  3p  -3055.2663
       3d  -2418.7433  4s   -826.9445  4p   -623.8236  4d   -385.5572  4f   -121.7970
       5p    -75.6304
  32-  1s -85808.4102  2s -15316.6314  2p -13180.5501  3s  -3671.6987  3p  -3055.2810
       3d  -2418.7580  4s   -826.9594  4p   -623.8386  4d   -385.5722  4f   -121.8120
       5p    -75.6459
```

The ground state in LAK, on a 4×4×4 mesh, where the highest filled level is at -0.7767 and the lowest empty one at 2.9988 eV. Its core levels, by atom, are:

```
       N       E                     dE             d eps       ncg     rms          rms(c)
DAV:  11     0.288237471138E+03   -0.53015E-05   -0.24735E-06  7616   0.199E-02
   1 F= 0.28823747E+03 E0= 0.28823747E+03  d E =-.742715E-36

the core state eigenenergies are
   1-  1s   -668.2496
   2-  1s   -668.0480
   3-  1s   -667.9536
   4-  1s   -668.1504
   5-  1s   -668.1287
   6-  1s   -668.0587
   7-  1s   -667.7033
   8-  1s   -667.6110
   9-  1s   -668.3161
  10-  1s   -668.2754
  11-  1s   -668.2883
  12-  1s   -668.0219
  13-  1s   -667.9781
  14-  1s   -667.9828
  15-  1s   -668.1107
  16-  1s   -668.3022
  17-  1s   -668.4762
  18-  1s   -667.9931
  19-  1s   -667.6297
  20-  1s   -668.1646
  21-  1s   -668.1162
  22-  1s   -668.0827
  23-  1s   -667.9543
  24-  1s   -668.3054
  25-  1s -61431.8107  2s -10458.6581  2p  -9229.3044  3s  -2378.0803  3p  -2006.1116
       3d  -1555.1097  4s   -479.8151  4p   -356.5926  4d   -193.8059  4f    -12.8313
       5s    -56.1034
  26-  1s -61431.8400  2s -10458.6869  2p  -9229.3332  3s  -2378.1082  3p  -2006.1395
       3d  -1555.1377  4s   -479.8416  4p   -356.6189  4d   -193.8320  4f    -12.8561
       5s    -56.1255
  27-  1s -61431.7882  2s -10458.6353  2p  -9229.2816  3s  -2378.0567  3p  -2006.0879
       3d  -1555.0862  4s   -479.7902  4p   -356.5676  4d   -193.7807  4f    -12.8049
       5s    -56.0747
  28-  1s -61431.7491  2s -10458.5967  2p  -9229.2430  3s  -2378.0191  3p  -2006.0504
       3d  -1555.0484  4s   -479.7542  4p   -356.5318  4d   -193.7451  4f    -12.7707
       5s    -56.0434
  29-  1s -61431.7898  2s -10458.6369  2p  -9229.2832  3s  -2378.0585  3p  -2006.0898
       3d  -1555.0879  4s   -479.7923  4p   -356.5697  4d   -193.7829  4f    -12.8073
       5s    -56.0777
  30-  1s -85843.1599  2s -15338.7690  2p -13205.0168  3s  -3681.6726  3p  -3065.8648
       3d  -2430.6704  4s   -831.6822  4p   -628.4978  4d   -390.3017  4f   -125.9951
       5p    -77.1695
  31-  1s -85843.1268  2s -15338.7367  2p -13204.9844  3s  -3681.6414  3p  -3065.8336
       3d  -2430.6391  4s   -831.6527  4p   -628.4685  4d   -390.2725  4f   -125.9662
       5p    -77.1447
  32-  1s -85843.1389  2s -15338.7490  2p -13204.9968  3s  -3681.6539  3p  -3065.8461
       3d  -2430.6517  4s   -831.6655  4p   -628.4814  4d   -390.2855  4f   -125.9792
       5p    -77.1585
```

A level's depth is the highest filled level less its own energy:

| Site | Shell | Depth in r²SCAN (eV) | Depth in LAK (eV) |
| --- | --- | --- | --- |
| F1 | 1s | 666.573 | 667.473 |
| F2 | 1s | 666.356 | 667.271 |
| F3 | 1s | 666.262 | 667.177 |
| F4 | 1s | 666.474 | 667.374 |
| F5 | 1s | 666.452 | 667.352 |
| F6 | 1s | 666.376 | 667.282 |
| F7 | 1s | 665.980 | 666.927 |
| F8 | 1s | 665.884 | 666.834 |
| F9 | 1s | 666.649 | 667.539 |
| F10 | 1s | 666.599 | 667.499 |
| F11 | 1s | 666.619 | 667.512 |
| F12 | 1s | 666.327 | 667.245 |
| F13 | 1s | 666.287 | 667.201 |
| F14 | 1s | 666.286 | 667.206 |
| F15 | 1s | 666.423 | 667.334 |
| F16 | 1s | 666.638 | 667.525 |
| F17 | 1s | 666.823 | 667.699 |
| F18 | 1s | 666.293 | 667.216 |
| F19 | 1s | 665.900 | 666.853 |
| F20 | 1s | 666.488 | 667.388 |
| F21 | 1s | 666.433 | 667.340 |
| F22 | 1s | 666.398 | 667.306 |
| F23 | 1s | 666.259 | 667.178 |
| F24 | 1s | 666.636 | 667.529 |
| Yb1 | 3d | 1544.474 | 1554.333 |
| Yb2 | 3d | 1544.503 | 1554.361 |
| Yb3 | 3d | 1544.452 | 1554.310 |
| Yb4 | 3d | 1544.411 | 1554.272 |
| Yb5 | 3d | 1544.452 | 1554.311 |
| Tl1 | 4f | 120.965 | 125.218 |
| Tl2 | 4f | 120.938 | 125.189 |
| Tl3 | 4f | 120.953 | 125.203 |

Its holes are made in a supercell of 64 atoms, in which a hole's images lie at least 9.1 Å away. The electron leaves the cell, whose charge a uniform background cancels.

The charge's images are screened by the electrons' permittivity, which r²SCAN gives, for independent particles and at zero frequency, as:

```
  frequency dependent      REAL DIELECTRIC FUNCTION (independent particle, no local field effects) density-density
     E(ev)        X           Y           Z
  ------------------------------------------------
    0.000000    2.821216    2.800141    2.764646
```

Only the diagonal is shown and used.

With it, Ewald's sum for a point charge in this supercell gives 0.804 eV, which the images have taken off the hole's energy and is added back.

A hole in F2's 1s shell, on a 3×3×3 mesh. The settings with the hole are below, and then the last cycles without it and with it.

```
ENCUT = 450
LREAL = Auto
NBANDS = 232
ISMEAR = 0
SIGMA = 0.03
METAGGA = R2SCAN
ICORELEVEL = 2
CLNT = 1
CLN = 1
CLL = 0
CLZ = 1
NELECT = 444.0

       N       E                     dE             d eps       ncg     rms          rms(c)
DAV:   8    -0.106277487666E+04   -0.66988E-04   -0.25633E-04  4905   0.611E-02    0.696E-02
DAV:   9    -0.106277482240E+04    0.54256E-04   -0.22532E-04  5085   0.447E-02
   1 F= -.10627748E+04 E0= -.10627748E+04  d E =-.392402E-19
the core state eigenenergies are
   1-  1s   -667.7380

       N       E                     dE             d eps       ncg     rms          rms(c)
DAV:  12    -0.124119017671E+04    0.35109E-04   -0.11149E-03  6660   0.164E-01    0.621E-02
DAV:  13    -0.124119015838E+04    0.18322E-04   -0.26539E-04  5355   0.683E-02
   1 F= -.12411902E+04 E0= -.12411902E+04  d E =-.530535E-18
```

VASP's list of core levels for the supercell without the hole has it at -667.7380 eV. So the hole adds (-1241.190) − (-1062.775) + (-667.738) + 0.804 = -845.350 eV to the level's depth.

A hole in F8's 1s shell, on a 3×3×3 mesh. The settings with the hole are below, and then the last cycles without it and with it.

```
ENCUT = 450
LREAL = Auto
NBANDS = 232
ISMEAR = 0
SIGMA = 0.03
METAGGA = R2SCAN
ICORELEVEL = 2
CLNT = 1
CLN = 1
CLL = 0
CLZ = 1
NELECT = 444.0

       N       E                     dE             d eps       ncg     rms          rms(c)
DAV:   7    -0.106277416758E+04   -0.10743E-02   -0.91679E-03  8901   0.264E-01    0.173E-01
DAV:   8    -0.106277420096E+04   -0.33386E-04   -0.28576E-04  5220   0.881E-02
   1 F= -.10627742E+04 E0= -.10627742E+04  d E =-.190178E-19
the core state eigenenergies are
   1-  1s   -667.2690

       N       E                     dE             d eps       ncg     rms          rms(c)
DAV:  12    -0.124120281405E+04    0.23010E-04   -0.22655E-03  7056   0.169E-01    0.807E-02
DAV:  13    -0.124120278575E+04    0.28297E-04   -0.54996E-04  6300   0.927E-02
   1 F= -.12412028E+04 E0= -.12412028E+04  d E =-.395715E-27
```

VASP's list of core levels for the supercell without the hole has it at -667.2690 eV. So the hole adds (-1241.203) − (-1062.774) + (-667.269) + 0.804 = -844.894 eV to the level's depth.

A hole in F9's 1s shell, on a 3×3×3 mesh. The settings with the hole are below, and then the last cycles without it and with it.

```
ENCUT = 450
LREAL = Auto
NBANDS = 232
ISMEAR = 0
SIGMA = 0.03
METAGGA = R2SCAN
ICORELEVEL = 2
CLNT = 1
CLN = 1
CLL = 0
CLZ = 1
NELECT = 444.0

       N       E                     dE             d eps       ncg     rms          rms(c)
DAV:   8    -0.106277352894E+04   -0.82040E-04   -0.28239E-04  5274   0.600E-02    0.690E-02
DAV:   9    -0.106277347849E+04    0.50448E-04   -0.16101E-04  3654   0.406E-02
   1 F= -.10627735E+04 E0= -.10627735E+04  d E =-.115625E-19
the core state eigenenergies are
   1-  1s   -668.0135

       N       E                     dE             d eps       ncg     rms          rms(c)
DAV:  13    -0.124107360228E+04    0.30454E-04   -0.87060E-04  6930   0.112E-01    0.510E-02
DAV:  14    -0.124107360958E+04   -0.73029E-05   -0.36705E-04  5589   0.547E-02
   1 F= -.12410736E+04 E0= -.12410736E+04  d E =-.159717E-14
```

VASP's list of core levels for the supercell without the hole has it at -668.0135 eV. So the hole adds (-1241.074) − (-1062.773) + (-668.014) + 0.804 = -845.510 eV to the level's depth.

A hole in F10's 1s shell, on a 3×3×3 mesh. The settings with the hole are below, and then the last cycles without it and with it.

```
ENCUT = 450
LREAL = Auto
NBANDS = 232
ISMEAR = 0
SIGMA = 0.03
METAGGA = R2SCAN
ICORELEVEL = 2
CLNT = 1
CLN = 1
CLL = 0
CLZ = 1
NELECT = 444.0

       N       E                     dE             d eps       ncg     rms          rms(c)
DAV:   7    -0.106277439198E+04   -0.14966E-02   -0.15353E-02  8883   0.354E-01    0.229E-01
DAV:   8    -0.106277442969E+04   -0.37714E-04   -0.30677E-04  5004   0.656E-02
   1 F= -.10627744E+04 E0= -.10627744E+04  d E =-.757432E-18
the core state eigenenergies are
   1-  1s   -667.9805

       N       E                     dE             d eps       ncg     rms          rms(c)
DAV:  12    -0.124087906533E+04   -0.12058E-03   -0.22731E-03  6921   0.160E-01    0.701E-02
DAV:  13    -0.124087904611E+04    0.19222E-04   -0.16023E-04  4410   0.510E-02
   1 F= -.12408790E+04 E0= -.12408790E+04  d E =-.151685E-12
```

VASP's list of core levels for the supercell without the hole has it at -667.9805 eV. So the hole adds (-1240.879) − (-1062.774) + (-667.981) + 0.804 = -845.281 eV to the level's depth.

A hole in F15's 1s shell, on a 3×3×3 mesh. The settings with the hole are below, and then the last cycles without it and with it.

```
ENCUT = 450
LREAL = Auto
NBANDS = 232
ISMEAR = 0
SIGMA = 0.03
METAGGA = R2SCAN
ICORELEVEL = 2
CLNT = 1
CLN = 1
CLL = 0
CLZ = 1
NELECT = 444.0

       N       E                     dE             d eps       ncg     rms          rms(c)
DAV:   7    -0.106277420334E+04   -0.11302E-02   -0.97631E-03  8883   0.271E-01    0.151E-01
DAV:   8    -0.106277426506E+04   -0.61721E-04   -0.26128E-04  4815   0.703E-02
   1 F= -.10627743E+04 E0= -.10627743E+04  d E =-.192759E-19
the core state eigenenergies are
   1-  1s   -667.7766

       N       E                     dE             d eps       ncg     rms          rms(c)
DAV:  12    -0.124089380971E+04   -0.12984E-03   -0.12741E-03  6930   0.933E-02    0.680E-02
DAV:  13    -0.124089378854E+04    0.21161E-04   -0.10547E-04  3906   0.344E-02
   1 F= -.12408938E+04 E0= -.12408938E+04  d E =-.141204E-17
```

VASP's list of core levels for the supercell without the hole has it at -667.7766 eV. So the hole adds (-1240.894) − (-1062.774) + (-667.777) + 0.804 = -845.092 eV to the level's depth.

A hole in F17's 1s shell, on a 3×3×3 mesh. The settings with the hole are below, and then the last cycles without it and with it.

```
ENCUT = 450
LREAL = Auto
NBANDS = 232
ISMEAR = 0
SIGMA = 0.03
METAGGA = R2SCAN
ICORELEVEL = 2
CLNT = 1
CLN = 1
CLL = 0
CLZ = 1
NELECT = 444.0

       N       E                     dE             d eps       ncg     rms          rms(c)
DAV:   8    -0.106277517594E+04   -0.90195E-04   -0.36940E-04  6111   0.641E-02    0.708E-02
DAV:   9    -0.106277512344E+04    0.52500E-04   -0.14882E-04  3654   0.384E-02
   1 F= -.10627751E+04 E0= -.10627751E+04  d E =-.938650E-20
the core state eigenenergies are
   1-  1s   -668.1732

       N       E                     dE             d eps       ncg     rms          rms(c)
DAV:  12    -0.124120835951E+04    0.32542E-03   -0.26139E-03  6300   0.232E-01    0.497E-02
DAV:  13    -0.124120839895E+04   -0.39446E-04   -0.52452E-04  6489   0.708E-02
   1 F= -.12412084E+04 E0= -.12412084E+04  d E =-.671900E-26
```

VASP's list of core levels for the supercell without the hole has it at -668.1732 eV. So the hole adds (-1241.208) − (-1062.775) + (-668.173) + 0.804 = -845.803 eV to the level's depth.

A hole in F18's 1s shell, on a 3×3×3 mesh. The settings with the hole are below, and then the last cycles without it and with it.

```
ENCUT = 450
LREAL = Auto
NBANDS = 232
ISMEAR = 0
SIGMA = 0.03
METAGGA = R2SCAN
ICORELEVEL = 2
CLNT = 1
CLN = 1
CLL = 0
CLZ = 1
NELECT = 444.0

       N       E                     dE             d eps       ncg     rms          rms(c)
DAV:   7    -0.106277489965E+04   -0.96248E-03   -0.82685E-03  8856   0.249E-01    0.171E-01
DAV:   8    -0.106277492187E+04   -0.22225E-04   -0.28686E-04  5067   0.944E-02
   1 F= -.10627749E+04 E0= -.10627749E+04  d E =-.593129E-20
the core state eigenenergies are
   1-  1s   -667.6744

       N       E                     dE             d eps       ncg     rms          rms(c)
DAV:  13    -0.124076342833E+04    0.84948E-04   -0.32183E-04  5652   0.772E-02    0.608E-02
DAV:  14    -0.124076340063E+04    0.27701E-04   -0.24766E-04  5211   0.534E-02
   1 F= -.12407634E+04 E0= -.12407634E+04  d E =-.218133E-27
```

VASP's list of core levels for the supercell without the hole has it at -667.6744 eV. So the hole adds (-1240.763) − (-1062.775) + (-667.674) + 0.804 = -844.859 eV to the level's depth.

A hole in Yb3's 3d shell, on a 3×3×3 mesh. The settings with the hole are below, and then the last cycles without it and with it.

```
ENCUT = 450
LREAL = Auto
NBANDS = 232
ISMEAR = 0
SIGMA = 0.03
METAGGA = R2SCAN
ICORELEVEL = 2
CLNT = 2
CLN = 3
CLL = 2
CLZ = 1
NELECT = 444.0

       N       E                     dE             d eps       ncg     rms          rms(c)
DAV:   7    -0.106280429843E+04   -0.12645E-04   -0.73189E-04  6544   0.919E-02    0.181E-01
DAV:   8    -0.106280435190E+04   -0.53471E-04   -0.33826E-04  5776   0.545E-02
   1 F= -.10628044E+04 E0= -.10628044E+04  d E =-.377003E-22
the core state eigenenergies are
  49-  1s -61400.4896  2s -10439.9257  2p  -9208.8800  3s  -2370.2115  3p  -1997.8179
       3d  -1545.5580  4s   -476.1059  4p   -352.9188  4d   -190.2570  4f    -10.5140
       5s    -55.5994

       N       E                     dE             d eps       ncg     rms          rms(c)
DAV:  13    -0.104734488602E+04   -0.88397E-04   -0.12081E-03  6600   0.101E-01    0.971E-02
DAV:  14    -0.104734487282E+04    0.13201E-04   -0.54247E-05  3248   0.269E-02
   1 F= -.10473449E+04 E0= -.10473449E+04  d E =-.439522E-14
```

VASP's list of core levels for the supercell without the hole has it at -1545.5580 eV. So the hole adds (-1047.345) − (-1062.804) + (-1545.558) + 0.804 = -1529.295 eV to the level's depth.

A hole in Yb5's 3d shell, on a 3×3×3 mesh. The settings with the hole are below, and then the last cycles without it and with it.

```
ENCUT = 450
LREAL = Auto
NBANDS = 232
ISMEAR = 0
SIGMA = 0.03
METAGGA = R2SCAN
ICORELEVEL = 2
CLNT = 2
CLN = 3
CLL = 2
CLZ = 1
NELECT = 444.0

       N       E                     dE             d eps       ncg     rms          rms(c)
DAV:   7    -0.106280429843E+04   -0.12645E-04   -0.73189E-04  6544   0.919E-02    0.181E-01
DAV:   8    -0.106280435190E+04   -0.53471E-04   -0.33826E-04  5776   0.545E-02
   1 F= -.10628044E+04 E0= -.10628044E+04  d E =-.377003E-22
the core state eigenenergies are
  49-  1s -61400.4886  2s -10439.9246  2p  -9208.8789  3s  -2370.2105  3p  -1997.8169
       3d  -1545.5570  4s   -476.1049  4p   -352.9178  4d   -190.2560  4f    -10.5131
       5s    -55.5985

       N       E                     dE             d eps       ncg     rms          rms(c)
DAV:  13    -0.104735568566E+04   -0.95096E-04   -0.13412E-03  6712   0.109E-01    0.757E-02
DAV:  14    -0.104735567980E+04    0.58574E-05   -0.51760E-05  3304   0.244E-02
   1 F= -.10473557E+04 E0= -.10473557E+04  d E =-.401130E-14
```

VASP's list of core levels for the supercell without the hole has it at -1545.5570 eV. So the hole adds (-1047.356) − (-1062.804) + (-1545.557) + 0.804 = -1529.305 eV to the level's depth.

A hole in Tl3's 4f shell, on a 3×3×3 mesh. The settings with the hole are below, and then the last cycles without it and with it.

```
ENCUT = 450
LREAL = Auto
NBANDS = 238
ISMEAR = 0
SIGMA = 0.03
NELECT = 456.0
METAGGA = R2SCAN
ICORELEVEL = 2
CLNT = 3
CLN = 4
CLL = 3
CLZ = 1

       N       E                     dE             d eps       ncg     rms          rms(c)
DAV:   8    -0.106271941818E+04    0.94641E-04   -0.30109E-04  5488   0.761E-02    0.491E-02
DAV:   9    -0.106271936434E+04    0.53832E-04   -0.20093E-04  4462   0.509E-02
   1 F= -.10627194E+04 E0= -.10627194E+04  d E =-.120629E-18
the core state eigenenergies are
  59-  1s -85808.7049  2s -15316.9293  2p -13180.8478  3s  -3672.0005  3p  -3055.5830
       3d  -2419.0595  4s   -827.2674  4p   -624.1473  4d   -385.8814  4f   -122.1218
       5p    -75.9632

       N       E                     dE             d eps       ncg     rms          rms(c)
DAV:  14    -0.130892921818E+04    0.90948E-04   -0.17369E-04  4192   0.988E-02    0.541E-02
DAV:  15    -0.130892923450E+04   -0.16319E-04   -0.47130E-04  6322   0.739E-02
   1 F= -.13089292E+04 E0= -.13089292E+04  d E =-.571644E-29
```

VASP's list of core levels for the supercell without the hole has it at -122.1218 eV. So the hole adds (-1308.929) − (-1062.719) + (-122.122) + 0.804 = -367.528 eV to the level's depth.

| Site | Depth (eV) | Hole taken from | What it adds (eV) | Sum (eV) |
| --- | --- | --- | --- | --- |
| F1 | 666.573 | F10 | -845.281 | -178.708 |
| F2 | 666.356 | F2 | -845.350 | -178.993 |
| F3 | 666.262 | F18 | -844.859 | -178.597 |
| F4 | 666.474 | F15 | -845.092 | -178.619 |
| F5 | 666.452 | F15 | -845.092 | -178.640 |
| F6 | 666.376 | F15 | -845.092 | -178.717 |
| F7 | 665.980 | F8 | -844.894 | -178.914 |
| F8 | 665.884 | F8 | -844.894 | -179.010 |
| F9 | 666.649 | F9 | -845.510 | -178.861 |
| F10 | 666.599 | F10 | -845.281 | -178.682 |
| F11 | 666.619 | F9 | -845.510 | -178.891 |
| F12 | 666.327 | F2 | -845.350 | -179.022 |
| F13 | 666.287 | F2 | -845.350 | -179.063 |
| F14 | 666.286 | F2 | -845.350 | -179.063 |
| F15 | 666.423 | F15 | -845.092 | -178.670 |
| F16 | 666.638 | F9 | -845.510 | -178.872 |
| F17 | 666.823 | F17 | -845.803 | -178.980 |
| F18 | 666.293 | F18 | -844.859 | -178.566 |
| F19 | 665.900 | F8 | -844.894 | -178.993 |
| F20 | 666.488 | F15 | -845.092 | -178.605 |
| F21 | 666.433 | F15 | -845.092 | -178.659 |
| F22 | 666.398 | F15 | -845.092 | -178.695 |
| F23 | 666.259 | F18 | -844.859 | -178.600 |
| F24 | 666.636 | F9 | -845.510 | -178.874 |
| Yb1 | 1544.474 | Yb3 | -1529.295 | 15.179 |
| Yb2 | 1544.503 | Yb3 | -1529.295 | 15.208 |
| Yb3 | 1544.452 | Yb3 | -1529.295 | 15.157 |
| Yb4 | 1544.411 | Yb3 | -1529.295 | 15.116 |
| Yb5 | 1544.452 | Yb5 | -1529.305 | 15.147 |
| Tl1 | 120.965 | Tl3 | -367.528 | -246.563 |
| Tl2 | 120.938 | Tl3 | -367.528 | -246.590 |
| Tl3 | 120.953 | Tl3 | -367.528 | -246.575 |

### YbF3, a competing phase

Within 0.02 Å its space group is Pnma, and its cell of 16 atoms has these vectors in Å, which fix x, y and z: a₁ = (0.0000, 0.0000, 4.3396); a₂ = (6.2182, 0.0000, 0.0000); a₃ = (0.0000, 6.7615, 0.0000). Each atom's number in VASP's tables for this cell (a supercell has its own), its site and its fractional coordinates are:

```
  1 F1    0.09003 0.47792 0.25000
  2 F1    0.59003 0.02208 0.75000
  3 F1    0.40997 0.97792 0.25000
  4 F1    0.90997 0.52208 0.75000
  5 F2    0.37524 0.66580 0.56209
  6 F2    0.87524 0.83420 0.43791
  7 F2    0.12477 0.16580 0.93791
  8 F2    0.62476 0.33420 0.06209
  9 F2    0.62476 0.33420 0.43791
 10 F2    0.12477 0.16580 0.56209
 11 F2    0.87524 0.83420 0.06209
 12 F2    0.37524 0.66580 0.93791
 13 Yb1   0.93839 0.13243 0.25000
 14 Yb1   0.43839 0.36757 0.75000
 15 Yb1   0.56161 0.63243 0.25000
 16 Yb1   0.06161 0.86757 0.75000
```

| Site | Atoms in the cell | Neighbours (within 1.2 times either atom's nearest, as they are or scaled by covalent radii, with no atom but hydrogen between; a cation among anions lists only those) |
| --- | --- | --- |
| F1 | 4 | 3 Yb at 2.25–2.49 Å; 2 F at 2.55 Å |
| F2 | 8 | 3 Yb at 2.25–2.27 Å; 5 F at 2.48–2.55 Å |
| Yb1 | 4 | 9 F at 2.25–2.49 Å |

The ground state in r²SCAN, on a 5×4×4 mesh, where the highest filled level is at -0.8817 and the lowest empty one at 7.8628 eV. Its core levels, by atom, are:

```
       N       E                     dE             d eps       ncg     rms          rms(c)
DAV:   8    -0.255957232040E+03    0.10142E-05   -0.97550E-06  4364   0.243E-02
   1 F= -.25595723E+03 E0= -.25595723E+03  d E =-.289631E-25

the core state eigenenergies are
   1-  1s   -667.0008
   2-  1s   -667.0008
   3-  1s   -667.0008
   4-  1s   -667.0008
   5-  1s   -667.1981
   6-  1s   -667.1981
   7-  1s   -667.1981
   8-  1s   -667.1981
   9-  1s   -667.1981
  10-  1s   -667.1981
  11-  1s   -667.1981
  12-  1s   -667.1981
  13-  1s -61400.3701  2s -10439.8045  2p  -9208.7590  3s  -2370.0867  3p  -1997.6931
       3d  -1545.4337  4s   -475.9754  4p   -352.7877  4d   -190.1252  4f    -10.3774
       5s    -55.4537
  14-  1s -61400.3701  2s -10439.8045  2p  -9208.7590  3s  -2370.0867  3p  -1997.6931
       3d  -1545.4337  4s   -475.9754  4p   -352.7877  4d   -190.1252  4f    -10.3774
       5s    -55.4537
  15-  1s -61400.3701  2s -10439.8045  2p  -9208.7590  3s  -2370.0867  3p  -1997.6931
       3d  -1545.4337  4s   -475.9754  4p   -352.7877  4d   -190.1252  4f    -10.3774
       5s    -55.4537
  16-  1s -61400.3701  2s -10439.8045  2p  -9208.7590  3s  -2370.0867  3p  -1997.6931
       3d  -1545.4337  4s   -475.9754  4p   -352.7877  4d   -190.1252  4f    -10.3774
       5s    -55.4537
```

The ground state in LAK, on a 5×4×4 mesh, where the highest filled level is at -0.8075 and the lowest empty one at 7.8972 eV. Its core levels, by atom, are:

```
       N       E                     dE             d eps       ncg     rms          rms(c)
DAV:  11     0.126576584490E+03   -0.13753E-05   -0.92540E-07  2916   0.583E-03
   1 F= 0.12657658E+03 E0= 0.12657658E+03  d E =-.187036E-18

the core state eigenenergies are
   1-  1s   -667.8672
   2-  1s   -667.8672
   3-  1s   -667.8672
   4-  1s   -667.8672
   5-  1s   -668.0360
   6-  1s   -668.0360
   7-  1s   -668.0360
   8-  1s   -668.0360
   9-  1s   -668.0360
  10-  1s   -668.0360
  11-  1s   -668.0360
  12-  1s   -668.0360
  13-  1s -61431.9336  2s -10458.7788  2p  -9229.4254  3s  -2378.1968  3p  -2006.2280
       3d  -1555.2267  4s   -479.9249  4p   -356.7017  4d   -193.9140  4f    -12.9334
       5s    -56.1929
  14-  1s -61431.9336  2s -10458.7788  2p  -9229.4254  3s  -2378.1968  3p  -2006.2280
       3d  -1555.2267  4s   -479.9249  4p   -356.7017  4d   -193.9140  4f    -12.9334
       5s    -56.1929
  15-  1s -61431.9336  2s -10458.7788  2p  -9229.4254  3s  -2378.1968  3p  -2006.2280
       3d  -1555.2267  4s   -479.9249  4p   -356.7017  4d   -193.9140  4f    -12.9334
       5s    -56.1929
  16-  1s -61431.9336  2s -10458.7788  2p  -9229.4254  3s  -2378.1968  3p  -2006.2280
       3d  -1555.2267  4s   -479.9249  4p   -356.7017  4d   -193.9140  4f    -12.9334
       5s    -56.1929
```

A level's depth is the highest filled level less its own energy:

| Site | Shell | Depth in r²SCAN (eV) | Depth in LAK (eV) |
| --- | --- | --- | --- |
| F1 | 1s | 666.119 | 667.060 |
| F2 | 1s | 666.316 | 667.228 |
| Yb1 | 3d | 1544.552 | 1554.419 |

Its holes are made in a supercell of 64 atoms, in which a hole's images lie at least 9.2 Å away. The electron leaves the cell, whose charge a uniform background cancels.

The charge's images are screened by the electrons' permittivity, which r²SCAN gives, for independent particles and at zero frequency, as:

```
  frequency dependent      REAL DIELECTRIC FUNCTION (independent particle, no local field effects) density-density
     E(ev)        X           Y           Z          XY          YZ          ZX
  --------------------------------------------------------------------------------------------------------------
    0.000000    2.595107    2.524617    2.470303    0.000000    0.000000   -0.000000
```

With it, Ewald's sum for a point charge in this supercell gives 0.909 eV, which the images have taken off the hole's energy and is added back.

A hole in F1's 1s shell, on a 3×3×3 mesh. The settings with the hole are below, and then the last cycles without it and with it.

```
ENCUT = 450
LREAL = Auto
NBANDS = 250
ISMEAR = 0
SIGMA = 0.03
METAGGA = R2SCAN
ICORELEVEL = 2
CLNT = 1
CLN = 1
CLL = 0
CLZ = 1
NELECT = 480.0

       N       E                     dE             d eps       ncg     rms          rms(c)
DAV:   7    -0.102380589866E+04   -0.96059E-03   -0.10068E-02  6644   0.327E-01    0.152E-01
DAV:   8    -0.102380591872E+04   -0.20059E-04   -0.11584E-04  3264   0.316E-02
   1 F= -.10238059E+04 E0= -.10238059E+04  d E =-.226512E-20
the core state eigenenergies are
   1-  1s   -667.8630

       N       E                     dE             d eps       ncg     rms          rms(c)
DAV:  12    -0.120160583680E+04   -0.34127E-04   -0.11973E-03  5224   0.115E-01    0.536E-02
DAV:  13    -0.120160581976E+04    0.17039E-04   -0.10089E-04  2880   0.414E-02
   1 F= -.12016058E+04 E0= -.12016058E+04  d E =-.193768E-25
```

VASP's list of core levels for the supercell without the hole has it at -667.8630 eV. So the hole adds (-1201.606) − (-1023.806) + (-667.863) + 0.909 = -844.754 eV to the level's depth.

A hole in F2's 1s shell, on a 3×3×3 mesh. The settings with the hole are below, and then the last cycles without it and with it.

```
ENCUT = 450
LREAL = Auto
NBANDS = 250
ISMEAR = 0
SIGMA = 0.03
METAGGA = R2SCAN
ICORELEVEL = 2
CLNT = 1
CLN = 1
CLL = 0
CLZ = 1
NELECT = 480.0

       N       E                     dE             d eps       ncg     rms          rms(c)
DAV:   7    -0.102380069570E+04   -0.12474E-02   -0.10849E-02  9278   0.340E-01    0.164E-01
DAV:   8    -0.102380072291E+04   -0.27204E-04   -0.12422E-04  4624   0.337E-02
   1 F= -.10238007E+04 E0= -.10238007E+04  d E =-.270315E-18
the core state eigenenergies are
   1-  1s   -668.0622

       N       E                     dE             d eps       ncg     rms          rms(c)
DAV:  12    -0.120133944968E+04    0.54297E-04   -0.19859E-03  6824   0.163E-01    0.642E-02
DAV:  13    -0.120133941932E+04    0.30363E-04   -0.46386E-04  6328   0.922E-02
   1 F= -.12013394E+04 E0= -.12013394E+04  d E =-.397610E-23
```

VASP's list of core levels for the supercell without the hole has it at -668.0622 eV. So the hole adds (-1201.339) − (-1023.801) + (-668.062) + 0.909 = -844.692 eV to the level's depth.

A hole in Yb1's 3d shell, on a 3×3×3 mesh. The settings with the hole are below, and then the last cycles without it and with it.

```
ENCUT = 450
LREAL = Auto
NBANDS = 250
ISMEAR = 0
SIGMA = 0.03
METAGGA = R2SCAN
ICORELEVEL = 2
CLNT = 2
CLN = 3
CLL = 2
CLZ = 1
NELECT = 480.0

       N       E                     dE             d eps       ncg     rms          rms(c)
DAV:   9    -0.102383433952E+04    0.84852E-04   -0.39947E-04  4240   0.464E-02    0.555E-02
DAV:  10    -0.102383431973E+04    0.19790E-04   -0.56561E-05  2800   0.219E-02
   1 F= -.10238343E+04 E0= -.10238343E+04  d E =-.279175E-20
the core state eigenenergies are
  49-  1s -61400.9785  2s -10440.4130  2p  -9209.3674  3s  -2370.6953  3p  -1998.3017
       3d  -1546.0423  4s   -476.5843  4p   -353.3966  4d   -190.7340  4f    -10.9865
       5s    -56.0631

       N       E                     dE             d eps       ncg     rms          rms(c)
DAV:  13    -0.100787107743E+04    0.14184E-04   -0.44332E-03  5200   0.210E-01    0.898E-02
DAV:  14    -0.100787107789E+04   -0.45994E-06   -0.16650E-04  3608   0.399E-02
   1 F= -.10078711E+04 E0= -.10078711E+04  d E =-.729628E-36
```

VASP's list of core levels for the supercell without the hole has it at -1546.0423 eV. So the hole adds (-1007.871) − (-1023.834) + (-1546.042) + 0.909 = -1529.170 eV to the level's depth.

| Site | Depth (eV) | Hole taken from | What it adds (eV) | Sum (eV) |
| --- | --- | --- | --- | --- |
| F1 | 666.119 | F1 | -844.754 | -178.635 |
| F2 | 666.316 | F2 | -844.692 | -178.376 |
| Yb1 | 1544.552 | Yb1 | -1529.170 | 15.382 |

### TlF3, a competing phase

Within 0.02 Å its space group is Pnma, and its cell of 16 atoms has these vectors in Å, which fix x, y and z: a₁ = (0.0000, 0.0000, 4.7405); a₂ = (5.9365, 0.0000, 0.0000); a₃ = (0.0000, 6.9722, 0.0000). Each atom's number in VASP's tables for this cell (a supercell has its own), its site and its fractional coordinates are:

```
  1 F1    0.34661 0.66543 0.93362
  2 F1    0.84661 0.83457 0.06638
  3 F1    0.15339 0.16543 0.56638
  4 F1    0.65339 0.33457 0.43362
  5 F2    0.62344 0.03251 0.75000
  6 F2    0.12344 0.46749 0.25000
  7 F2    0.87656 0.53251 0.75000
  8 F2    0.37656 0.96749 0.25000
  9 F1    0.34661 0.66543 0.56638
 10 F1    0.84661 0.83457 0.43362
 11 F1    0.15339 0.16543 0.93362
 12 F1    0.65339 0.33457 0.06638
 13 Tl1   0.95880 0.12934 0.25000
 14 Tl1   0.45880 0.37066 0.75000
 15 Tl1   0.54120 0.62934 0.25000
 16 Tl1   0.04120 0.87066 0.75000
```

| Site | Atoms in the cell | Neighbours (within 1.2 times either atom's nearest, as they are or scaled by covalent radii, with no atom but hydrogen between; a cation among anions lists only those) |
| --- | --- | --- |
| F1 | 8 | 3 Tl at 2.23–2.40 Å; 2 F at 2.56–2.61 Å |
| F2 | 4 | 2 Tl at 2.15–2.20 Å |
| Tl1 | 4 | 8 F at 2.15–2.40 Å |

The ground state in r²SCAN, on a 5×4×4 mesh, where the highest filled level is at -0.8426 and the lowest empty one at 1.0994 eV. Its core levels, by atom, are:

```
       N       E                     dE             d eps       ncg     rms          rms(c)
DAV:   9    -0.281616634342E+03   -0.14824E-05   -0.14515E-06  3069   0.152E-02
   1 F= -.28161663E+03 E0= -.28161663E+03  d E =-.302411E-16

the core state eigenenergies are
   1-  1s   -667.4318
   2-  1s   -667.4318
   3-  1s   -667.4318
   4-  1s   -667.4318
   5-  1s   -667.2401
   6-  1s   -667.2401
   7-  1s   -667.2401
   8-  1s   -667.2401
   9-  1s   -667.4318
  10-  1s   -667.4318
  11-  1s   -667.4318
  12-  1s   -667.4318
  13-  1s -85808.2089  2s -15316.4321  2p -13180.3507  3s  -3671.4995  3p  -3055.0819
       3d  -2418.5590  4s   -826.7607  4p   -623.6400  4d   -385.3738  4f   -121.6136
       5p    -75.4478
  14-  1s -85808.2089  2s -15316.4321  2p -13180.3507  3s  -3671.4995  3p  -3055.0819
       3d  -2418.5590  4s   -826.7607  4p   -623.6400  4d   -385.3738  4f   -121.6136
       5p    -75.4478
  15-  1s -85808.2089  2s -15316.4321  2p -13180.3507  3s  -3671.4995  3p  -3055.0819
       3d  -2418.5590  4s   -826.7607  4p   -623.6400  4d   -385.3738  4f   -121.6136
       5p    -75.4478
  16-  1s -85808.2089  2s -15316.4321  2p -13180.3507  3s  -3671.4995  3p  -3055.0819
       3d  -2418.5590  4s   -826.7607  4p   -623.6400  4d   -385.3738  4f   -121.6136
       5p    -75.4478
```

The ground state in LAK, on a 5×4×4 mesh, where the highest filled level is at -0.7398 and the lowest empty one at 1.3813 eV. Its core levels, by atom, are:

```
       N       E                     dE             d eps       ncg     rms          rms(c)
DAV:  10     0.173312533132E+03   -0.14956E-05   -0.23651E-06  3036   0.177E-02
   1 F= 0.17331253E+03 E0= 0.17331253E+03  d E =-.116465E-27

the core state eigenenergies are
   1-  1s   -668.2079
   2-  1s   -668.2079
   3-  1s   -668.2079
   4-  1s   -668.2079
   5-  1s   -668.0310
   6-  1s   -668.0310
   7-  1s   -668.0310
   8-  1s   -668.0310
   9-  1s   -668.2079
  10-  1s   -668.2079
  11-  1s   -668.2079
  12-  1s   -668.2079
  13-  1s -85842.9122  2s -15338.5242  2p -13204.7719  3s  -3681.4296  3p  -3065.6218
       3d  -2430.4273  4s   -831.4419  4p   -628.2580  4d   -390.0623  4f   -125.7560
       5p    -76.9351
  14-  1s -85842.9122  2s -15338.5242  2p -13204.7719  3s  -3681.4296  3p  -3065.6218
       3d  -2430.4273  4s   -831.4419  4p   -628.2580  4d   -390.0623  4f   -125.7560
       5p    -76.9351
  15-  1s -85842.9122  2s -15338.5242  2p -13204.7719  3s  -3681.4296  3p  -3065.6218
       3d  -2430.4273  4s   -831.4419  4p   -628.2580  4d   -390.0623  4f   -125.7560
       5p    -76.9351
  16-  1s -85842.9122  2s -15338.5242  2p -13204.7719  3s  -3681.4296  3p  -3065.6218
       3d  -2430.4273  4s   -831.4419  4p   -628.2580  4d   -390.0623  4f   -125.7560
       5p    -76.9351
```

A level's depth is the highest filled level less its own energy:

| Site | Shell | Depth in r²SCAN (eV) | Depth in LAK (eV) |
| --- | --- | --- | --- |
| F1 | 1s | 666.589 | 667.468 |
| F2 | 1s | 666.398 | 667.291 |
| Tl1 | 4f | 120.771 | 125.016 |

Its holes are made in a supercell of 64 atoms, in which a hole's images lie at least 9.5 Å away. The electron leaves the cell, whose charge a uniform background cancels.

The charge's images are screened by the electrons' permittivity, which r²SCAN gives, for independent particles and at zero frequency, as:

```
  frequency dependent      REAL DIELECTRIC FUNCTION (independent particle, no local field effects) density-density
     E(ev)        X           Y           Z          XY          YZ          ZX
  --------------------------------------------------------------------------------------------------------------
    0.000000    3.658652    3.358301    3.278210    0.000000    0.000000    0.000000
```

With it, Ewald's sum for a point charge in this supercell gives 0.656 eV, which the images have taken off the hole's energy and is added back.

A hole in F1's 1s shell, on a 3×3×3 mesh. The settings with the hole are below, and then the last cycles without it and with it.

```
ENCUT = 450
LREAL = Auto
NBANDS = 202
ISMEAR = 0
SIGMA = 0.03
METAGGA = R2SCAN
ICORELEVEL = 2
CLNT = 1
CLN = 1
CLL = 0
CLZ = 1
NELECT = 384.0

       N       E                     dE             d eps       ncg     rms          rms(c)
DAV:   7    -0.112711349668E+04    0.35743E-03   -0.13638E-03  8073   0.165E-01    0.543E-02
DAV:   8    -0.112711349332E+04    0.33635E-05   -0.39561E-04  5403   0.569E-02
   1 F= -.11271135E+04 E0= -.11271135E+04  d E =-.278840E-12
the core state eigenenergies are
   1-  1s   -667.3860

       N       E                     dE             d eps       ncg     rms          rms(c)
DAV:  12    -0.130644480489E+04    0.10748E-03   -0.91856E-04  6132   0.119E-01    0.377E-02
DAV:  13    -0.130644479402E+04    0.10873E-04   -0.36963E-04  5034   0.672E-02
   1 F= -.13064448E+04 E0= -.13064448E+04  d E =-.207073E-14
```

VASP's list of core levels for the supercell without the hole has it at -667.3860 eV. So the hole adds (-1306.445) − (-1127.113) + (-667.386) + 0.656 = -846.061 eV to the level's depth.

A hole in F2's 1s shell, on a 3×3×3 mesh. The settings with the hole are below, and then the last cycles without it and with it.

```
ENCUT = 450
LREAL = Auto
NBANDS = 202
ISMEAR = 0
SIGMA = 0.03
METAGGA = R2SCAN
ICORELEVEL = 2
CLNT = 1
CLN = 1
CLL = 0
CLZ = 1
NELECT = 384.0

       N       E                     dE             d eps       ncg     rms          rms(c)
DAV:   7    -0.112711448037E+04    0.53308E-03   -0.17551E-03  5325   0.155E-01    0.433E-02
DAV:   8    -0.112711451664E+04   -0.36274E-04   -0.42857E-04  4130   0.572E-02
   1 F= -.11271145E+04 E0= -.11271145E+04  d E =-.201364E-19
the core state eigenenergies are
   1-  1s   -667.2067

       N       E                     dE             d eps       ncg     rms          rms(c)
DAV:  12    -0.130657151353E+04    0.30856E-04   -0.80067E-04  4380   0.950E-02    0.182E-02
DAV:  13    -0.130657152788E+04   -0.14354E-04   -0.67995E-05  2800   0.303E-02
   1 F= -.13065715E+04 E0= -.13065715E+04  d E =-.698253E-25
```

VASP's list of core levels for the supercell without the hole has it at -667.2067 eV. So the hole adds (-1306.572) − (-1127.115) + (-667.207) + 0.656 = -846.008 eV to the level's depth.

A hole in Tl1's 4f shell, on a 3×3×3 mesh. The settings with the hole are below, and then the last cycles without it and with it.

```
ENCUT = 450
LREAL = Auto
NBANDS = 208
ISMEAR = 0
SIGMA = 0.03
NELECT = 396.0
METAGGA = R2SCAN
ICORELEVEL = 2
CLNT = 2
CLN = 4
CLL = 3
CLZ = 1

       N       E                     dE             d eps       ncg     rms          rms(c)
DAV:   7    -0.112709685894E+04    0.14089E-03   -0.11107E-03  5752   0.116E-01    0.236E-02
DAV:   8    -0.112709688285E+04   -0.23909E-04   -0.66469E-05  2560   0.379E-02
   1 F= -.11270969E+04 E0= -.11270969E+04  d E =-.523503E-77
the core state eigenenergies are
  49-  1s -85807.9529  2s -15316.1791  2p -13180.0975  3s  -3671.2504  3p  -3054.8329
       3d  -2418.3095  4s   -826.5175  4p   -623.3974  4d   -385.1317  4f   -121.3721
       5p    -75.2132

       N       E                     dE             d eps       ncg     rms          rms(c)
DAV:  12    -0.137412845294E+04    0.31232E-03   -0.16831E-03  5016   0.192E-01    0.450E-02
DAV:  13    -0.137412847858E+04   -0.25639E-04   -0.36929E-04  4032   0.898E-02
   1 F= -.13741285E+04 E0= -.13741285E+04  d E =-.149130E-51
```

VASP's list of core levels for the supercell without the hole has it at -121.3721 eV. So the hole adds (-1374.128) − (-1127.097) + (-121.372) + 0.656 = -367.748 eV to the level's depth.

| Site | Depth (eV) | Hole taken from | What it adds (eV) | Sum (eV) |
| --- | --- | --- | --- | --- |
| F1 | 666.589 | F1 | -846.061 | -179.472 |
| F2 | 666.398 | F2 | -846.008 | -179.610 |
| Tl1 | 120.771 | Tl1 | -367.748 | -246.977 |

### Shifts

The mean of F's sums in YbF3, weighted by atoms, is -178.462 eV. So F1's line lies at -178.824 − (-178.462) = -0.36 eV from it. The column without the hole is the same difference of the depths alone, and the error bar is how much that changes in LAK.

| Element | Reference | Mean of its sums (eV) |
| --- | --- | --- |
| F | YbF3 | -178.462 |
| Yb | YbF3 | 15.382 |
| Tl | TlF3 | -246.977 |

| Line | Phase | Site | Atoms | Reference | Shift (eV) | That shell's level, without the hole (eV) | Own hole |
| --- | --- | --- | --- | --- | --- | --- | --- |
| F 1s | S6 | F1 | 2 | YbF3 | -0.36 ± 0.03 | +0.40 | yes |
| F 1s | S6 | F2 | 1 | YbF3 | -0.26 ± 0.01 | +0.14 | no |
| F 1s | S6 | F3 | 2 | YbF3 | -0.29 ± 0.01 | +0.12 | yes |
| F 1s | S6 | F4 | 2 | YbF3 | -0.23 ± 0.01 | +0.18 | no |
| F 1s | S6 | F5 | 1 | YbF3 | -0.54 ± 0.03 | -0.34 | yes |
| F 1s | S6 | F6 | 2 | YbF3 | -0.56 ± <0.01 | +0.05 | yes |
| F 1s | S6 | F7 | 2 | YbF3 | -0.46 ± 0.03 | +0.30 | no |
| F 1s | S6 | F8 | 1 | YbF3 | -0.49 ± 0.03 | -0.29 | no |
| F 1s | S6 | F9 | 2 | YbF3 | -0.66 ± <0.01 | +0.00 | yes |
| F 1s | S6 | F10 | 2 | YbF3 | -0.13 ± 0.02 | +0.27 | no |
| F 1s | S6 | F11 | 2 | YbF3 | -0.22 ± 0.02 | +0.19 | no |
| F 1s | S6 | F12 | 2 | YbF3 | -0.19 ± 0.03 | +0.22 | no |
| F 1s | S6 | F13 | 1 | YbF3 | -0.30 ± <0.01 | +0.11 | no |
| F 1s | S6 | F14 | 2 | YbF3 | -0.15 ± 0.01 | +0.00 | yes |
| F 1s | F1-3 | F1 | 1 | YbF3 | -0.25 ± 0.02 | +0.32 | no |
| F 1s | F1-3 | F2 | 1 | YbF3 | -0.53 ± 0.01 | +0.11 | yes |
| F 1s | F1-3 | F3 | 1 | YbF3 | -0.13 ± 0.01 | +0.01 | no |
| F 1s | F1-3 | F4 | 1 | YbF3 | -0.16 ± 0.02 | +0.22 | no |
| F 1s | F1-3 | F5 | 1 | YbF3 | -0.18 ± 0.02 | +0.20 | no |
| F 1s | F1-3 | F6 | 1 | YbF3 | -0.25 ± 0.02 | +0.13 | no |
| F 1s | F1-3 | F7 | 1 | YbF3 | -0.45 ± 0.02 | -0.27 | no |
| F 1s | F1-3 | F8 | 1 | YbF3 | -0.55 ± 0.03 | -0.37 | yes |
| F 1s | F1-3 | F9 | 1 | YbF3 | -0.40 ± 0.03 | +0.40 | yes |
| F 1s | F1-3 | F10 | 1 | YbF3 | -0.22 ± 0.02 | +0.35 | yes |
| F 1s | F1-3 | F11 | 1 | YbF3 | -0.43 ± 0.03 | +0.37 | no |
| F 1s | F1-3 | F12 | 1 | YbF3 | -0.56 ± <0.01 | +0.08 | no |
| F 1s | F1-3 | F13 | 1 | YbF3 | -0.60 ± 0.01 | +0.04 | no |
| F 1s | F1-3 | F14 | 1 | YbF3 | -0.60 ± <0.01 | +0.04 | no |
| F 1s | F1-3 | F15 | 1 | YbF3 | -0.21 ± 0.01 | +0.17 | yes |
| F 1s | F1-3 | F16 | 1 | YbF3 | -0.41 ± 0.03 | +0.39 | no |
| F 1s | F1-3 | F17 | 1 | YbF3 | -0.52 ± 0.05 | +0.57 | yes |
| F 1s | F1-3 | F18 | 1 | YbF3 | -0.10 ± <0.01 | +0.04 | yes |
| F 1s | F1-3 | F19 | 1 | YbF3 | -0.53 ± 0.03 | -0.35 | no |
| F 1s | F1-3 | F20 | 1 | YbF3 | -0.14 ± 0.02 | +0.24 | no |
| F 1s | F1-3 | F21 | 1 | YbF3 | -0.20 ± 0.02 | +0.18 | no |
| F 1s | F1-3 | F22 | 1 | YbF3 | -0.23 ± 0.01 | +0.15 | no |
| F 1s | F1-3 | F23 | 1 | YbF3 | -0.14 ± <0.01 | +0.01 | no |
| F 1s | F1-3 | F24 | 1 | YbF3 | -0.41 ± 0.03 | +0.39 | no |
| F 1s | YbF3 | F1 | 4 | YbF3 | -0.17 ± 0.02 | -0.13 | yes |
| F 1s | YbF3 | F2 | 8 | YbF3 | +0.09 ± 0.01 | +0.07 | yes |
| F 1s | TlF3 | F1 | 8 | YbF3 | -1.01 ± 0.04 | +0.34 | yes |
| F 1s | TlF3 | F2 | 4 | YbF3 | -1.15 ± 0.03 | +0.15 | yes |
| Yb 3d | S6 | Yb1 | 1 | YbF3 | -0.29 ± <0.01 | -0.15 | yes |
| Yb 3d | S6 | Yb2 | 1 | YbF3 | -0.21 ± 0.01 | -0.08 | yes |
| Yb 3d | S6 | Yb3 | 2 | YbF3 | -0.18 ± 0.01 | -0.03 | yes |
| Yb 3d | S6 | Yb4 | 1 | YbF3 | -0.18 ± 0.01 | -0.03 | no |
| Yb 3d | F1-3 | Yb1 | 1 | YbF3 | -0.20 ± 0.01 | -0.08 | no |
| Yb 3d | F1-3 | Yb2 | 1 | YbF3 | -0.17 ± 0.01 | -0.05 | no |
| Yb 3d | F1-3 | Yb3 | 1 | YbF3 | -0.22 ± 0.01 | -0.10 | yes |
| Yb 3d | F1-3 | Yb4 | 1 | YbF3 | -0.27 ± 0.01 | -0.14 | no |
| Yb 3d | F1-3 | Yb5 | 1 | YbF3 | -0.23 ± 0.01 | -0.10 | yes |
| Tl 4f | S6 | Tl1 | 1 | TlF3 | +0.40 ± 0.01 | +0.18 | no |
| Tl 4f | S6 | Tl2 | 2 | TlF3 | +0.35 ± 0.01 | +0.13 | yes |
| Tl 4f | F1-3 | Tl1 | 1 | TlF3 | +0.41 ± 0.01 | +0.19 | no |
| Tl 4f | F1-3 | Tl2 | 1 | TlF3 | +0.39 ± 0.01 | +0.17 | no |
| Tl 4f | F1-3 | Tl3 | 1 | TlF3 | +0.40 ± <0.01 | +0.18 | yes |

The spacing of two elements' lines needs no valence top, and no correction for images while both holes stay compact, so its change from a competing phase is the surer mark. Its error bar is how much the same change, taken from the depths alone, differs in LAK.

| Lines | Phase | Competing phase | Difference of the mean sums (eV) | The same in the competing phase (eV) | Change (eV) |
| --- | --- | --- | --- | --- | --- |
| Yb 3d − F 1s | S6 | YbF3 | 193.974 | 193.844 | +0.13 ± 0.01 |
| Yb 3d − F 1s | F1-3 | YbF3 | 193.965 | 193.844 | +0.12 ± <0.01 |
| Tl 4f − F 1s | S6 | TlF3 | -67.808 | -67.459 | -0.35 ± 0.02 |
| Tl 4f − F 1s | F1-3 | TlF3 | -67.772 | -67.459 | -0.31 ± 0.02 |

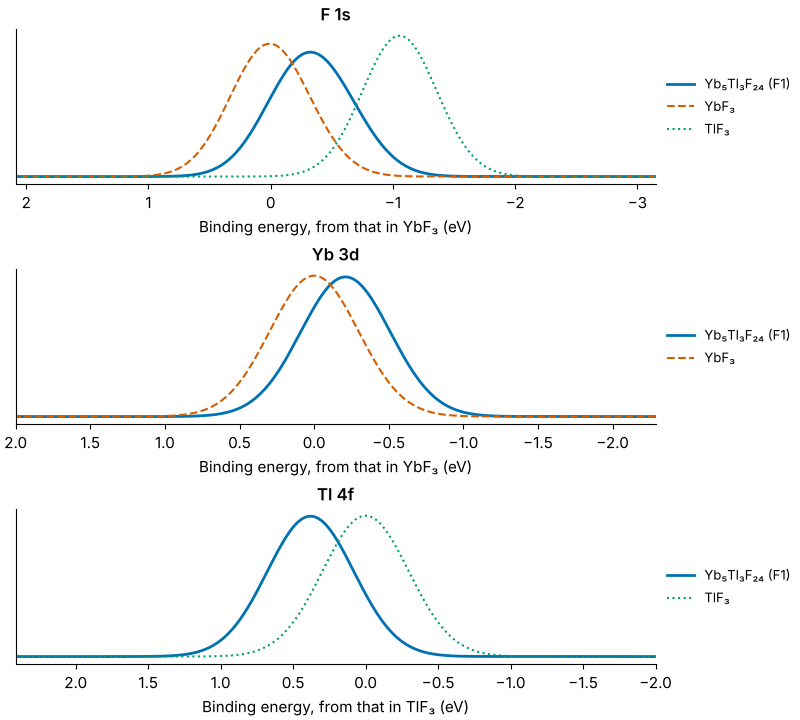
The core-level photoemission lines of Yb5Tl3F24 (F1) and of its competing phases, with a core hole, in r²SCAN. Each crystal's energies are counted from its own valence top, or Fermi level if it has no gap, so unless both are metals, an offset between two crystals' lines includes the difference between those zeros. Each panel's zero is the mean line of the phase that its axis names. Lines are drawn 0.7 eV wide, without spin–orbit partners or satellites.

### Wall times

Each is the whole time from the start to the converged result. Like runs can differ several times over from one machine to another.

```
VASP, r²SCAN, core levels, Yb5Tl3F24 (S6), 32 atoms, 500 eV, 4×4×4 k-points: 6.2 min on 16 virtual CPU cores (AMD EPYC)
VASP, LAK, core levels, Yb5Tl3F24 (S6), 32 atoms, 500 eV, 4×4×4 k-points: 6.3 min on 16 virtual CPU cores (AMD EPYC)
VASP, r²SCAN, permittivity, Yb5Tl3F24 (S6), 32 atoms, 450 eV, 5×5×5 k-points: 11.4 min on 60 virtual CPU cores (AMD EPYC)
VASP, r²SCAN, ground state, a hole in F1's 1s and its K edge, Yb5Tl3F24 (S6), 64 atoms, 450 eV, 3×3×3 k-points, then 660 bands on 3×3×3: 4.9 min on 60 virtual CPU cores (AMD EPYC)
VASP, r²SCAN, ground state, a hole in F3's 1s and its K edge, Yb5Tl3F24 (S6), 64 atoms, 450 eV, 3×3×3 k-points, then 660 bands on 3×3×3: 5.4 min on 60 virtual CPU cores (AMD EPYC)
VASP, r²SCAN, ground state, a hole in F5's 1s and its K edge, Yb5Tl3F24 (S6), 64 atoms, 450 eV, 3×3×3 k-points, then 660 bands on 3×3×3: 4.2 min on 60 virtual CPU cores (AMD EPYC)
VASP, r²SCAN, ground state, a hole in F6's 1s and its K edge, Yb5Tl3F24 (S6), 64 atoms, 450 eV, 3×3×3 k-points, then 660 bands on 3×3×3: 5.1 min on 60 virtual CPU cores (AMD EPYC)
VASP, r²SCAN, ground state, a hole in F9's 1s and its K edge, Yb5Tl3F24 (S6), 64 atoms, 450 eV, 3×3×3 k-points, then 660 bands on 3×3×3: 95.0 min on 60 virtual CPU cores (AMD EPYC)
VASP, r²SCAN, ground state, a hole in F14's 1s and its K edge, Yb5Tl3F24 (S6), 64 atoms, 450 eV, 3×3×3 k-points, then 660 bands on 3×3×3: 4.3 min on 60 virtual CPU cores (AMD EPYC)
VASP, r²SCAN, ground state and a hole in Yb1's 3d, Yb5Tl3F24 (S6), 64 atoms, 450 eV, 3×3×3 k-points: 8.4 min on 16 virtual CPU cores (Intel(R) Xeon(R) Processor)
VASP, r²SCAN, ground state and a hole in Yb2's 3d, Yb5Tl3F24 (S6), 64 atoms, 450 eV, 3×3×3 k-points: 8.9 min on 16 virtual CPU cores (AMD EPYC)
VASP, r²SCAN, ground state and a hole in Yb3's 3d, Yb5Tl3F24 (S6), 64 atoms, 450 eV, 3×3×3 k-points: 6.3 min on 16 virtual CPU cores (AMD EPYC)
VASP, r²SCAN, ground state and a hole in Tl2's 4f, Yb5Tl3F24 (S6), 64 atoms, 450 eV, 3×3×3 k-points: 8.6 min on 16 virtual CPU cores (AMD EPYC)
VASP, r²SCAN, core levels, Yb5Tl3F24 (F1-3), 32 atoms, 500 eV, 4×4×4 k-points: 13.6 min on 16 virtual CPU cores (AMD EPYC)
VASP, LAK, core levels, Yb5Tl3F24 (F1-3), 32 atoms, 500 eV, 4×4×4 k-points: 7.9 min on 16 virtual CPU cores (AMD EPYC)
VASP, r²SCAN, permittivity, Yb5Tl3F24 (F1-3), 32 atoms, 450 eV, 5×5×5 k-points: 11.2 min on 60 virtual CPU cores (AMD EPYC)
VASP, r²SCAN, ground state, a hole in F2's 1s and its K edge, Yb5Tl3F24 (F1-3), 64 atoms, 450 eV, 3×3×3 k-points, then 660 bands on 3×3×3: 4.9 min on 60 virtual CPU cores (AMD EPYC)
VASP, r²SCAN, ground state, a hole in F8's 1s and its K edge, Yb5Tl3F24 (F1-3), 64 atoms, 450 eV, 3×3×3 k-points, then 660 bands on 3×3×3: 6.4 min on 60 virtual CPU cores (AMD EPYC)
VASP, r²SCAN, ground state, a hole in F9's 1s and its K edge, Yb5Tl3F24 (F1-3), 64 atoms, 450 eV, 3×3×3 k-points, then 660 bands on 3×3×3: 7.2 min on 60 virtual CPU cores (AMD EPYC)
VASP, r²SCAN, ground state, a hole in F10's 1s and its K edge, Yb5Tl3F24 (F1-3), 64 atoms, 450 eV, 3×3×3 k-points, then 660 bands on 3×3×3: 5.7 min on 60 virtual CPU cores (AMD EPYC)
VASP, r²SCAN, ground state, a hole in F15's 1s and its K edge, Yb5Tl3F24 (F1-3), 64 atoms, 450 eV, 3×3×3 k-points, then 660 bands on 3×3×3: 4.8 min on 60 virtual CPU cores (AMD EPYC)
VASP, r²SCAN, ground state, a hole in F17's 1s and its K edge, Yb5Tl3F24 (F1-3), 64 atoms, 450 eV, 3×3×3 k-points, then 660 bands on 3×3×3: 4.1 min on 60 virtual CPU cores (AMD EPYC)
VASP, r²SCAN, ground state, a hole in F18's 1s and its K edge, Yb5Tl3F24 (F1-3), 64 atoms, 450 eV, 3×3×3 k-points, then 660 bands on 3×3×3: 9.5 min on 60 virtual CPU cores (AMD EPYC)
VASP, r²SCAN, ground state and a hole in Yb3's 3d, Yb5Tl3F24 (F1-3), 64 atoms, 450 eV, 3×3×3 k-points: 8.2 min on 16 virtual CPU cores (AMD EPYC)
VASP, r²SCAN, ground state and a hole in Yb5's 3d, Yb5Tl3F24 (F1-3), 64 atoms, 450 eV, 3×3×3 k-points: 14.0 min on 16 virtual CPU cores (Intel(R) Xeon(R) Processor @ 2.80GHz)
VASP, r²SCAN, ground state and a hole in Tl3's 4f, Yb5Tl3F24 (F1-3), 64 atoms, 450 eV, 3×3×3 k-points: 8.9 min on 16 virtual CPU cores (AMD EPYC)
VASP, r²SCAN, core levels, YbF3, 16 atoms, 500 eV, 5×4×4 k-points: 1.6 min on 16 virtual CPU cores (AMD EPYC)
VASP, LAK, core levels, YbF3, 16 atoms, 500 eV, 5×4×4 k-points: 1.2 min on 16 virtual CPU cores (AMD EPYC)
VASP, r²SCAN, permittivity, YbF3, 16 atoms, 450 eV, 8×6×5 k-points: 2.6 min on 16 virtual CPU cores (AMD EPYC)
VASP, r²SCAN, ground state, a hole in F1's 1s and its K edge, YbF3, 64 atoms, 450 eV, 3×3×3 k-points, then 656 bands on 3×3×3: 15.9 min on 16 virtual CPU cores (AMD EPYC)
VASP, r²SCAN, ground state, a hole in F2's 1s and its K edge, YbF3, 64 atoms, 450 eV, 3×3×3 k-points, then 656 bands on 3×3×3: 14.7 min on 16 virtual CPU cores (AMD EPYC)
VASP, r²SCAN, ground state and a hole in Yb1's 3d, YbF3, 64 atoms, 450 eV, 3×3×3 k-points: 14.0 min on 16 virtual CPU cores (AMD EPYC)
VASP, r²SCAN, core levels, TlF3, 16 atoms, 500 eV, 5×4×4 k-points: 1.4 min on 16 virtual CPU cores (AMD EPYC)
VASP, LAK, core levels, TlF3, 16 atoms, 500 eV, 5×4×4 k-points: 1.7 min on 16 virtual CPU cores (AMD EPYC)
VASP, r²SCAN, permittivity, TlF3, 16 atoms, 450 eV, 6×5×4 k-points: 1.6 min on 16 virtual CPU cores (Intel(R) Xeon(R) Processor)
VASP, r²SCAN, ground state, a hole in F1's 1s and its K edge, TlF3, 64 atoms, 450 eV, 3×3×3 k-points, then 660 bands on 3×3×3: 8.5 min on 60 virtual CPU cores (Intel(R) Xeon(R) Processor)
VASP, r²SCAN, ground state, a hole in F2's 1s and its K edge, TlF3, 64 atoms, 450 eV, 3×3×3 k-points, then 660 bands on 3×3×3: 19.3 min on 60 virtual CPU cores (Intel(R) Xeon(R) Processor)
VASP, r²SCAN, ground state and a hole in Tl1's 4f, TlF3, 64 atoms, 450 eV, 3×3×3 k-points: 9.9 min on 16 virtual CPU cores (Intel(R) Xeon(R) Processor @ 2.80GHz)
```

Further known sources of error: a numerical error that none of the above covers.

## X-ray absorption at the K edges of Yb5Tl3F24, polymorph F1

At a K edge an X-ray lifts a 1s electron into the empty states that have p character at the same atom. The edge's place follows the atom's charge, and its shape the neighbours' arrangement, so it is a fingerprint of the site that needs no long-range order. An electron-loss spectrum at small angles has the same shape.

The hole pulls those states down, so it is put in. For each absorbing site a supercell is converged in r²SCAN at a cutoff of 450 eV, with the atoms held and one electron taken from that atom's 1s shell. With that density held, many more bands are found on a mesh at least as fine, and VASP sums the dipole transitions into the imaginary permittivity ε₂. It prints that multiplied by the factor CH_AMPLIFICATION, and the cross-section is σ = ωε₂V/c, with V the supercell's volume.

A transition's energy is the cost of making the hole, plus the empty level's own energy, which in a metal is counted from the Fermi level. That holds a constant of the absorber's PAW file, so only differences between crystals have meaning. The absorbing atom can have a fuller PAW file than the others, with its hole or without, so one supercell's energy and count of electrons can differ from one absorbing element to the next. The holes are made on sites that are picked to differ in the ground state's core levels and in neighbours, and each stands for the sites that are most like it in both. Quadrupole transitions, spin–orbit coupling, vibrations, multiplets and the hole's lifetime are left out.

Orderings of polymorph F1: S6, Cm, 32 atoms, standing for orderings with 42% of the polymorph's weight at 300 K; F1-3, P1, 32 atoms, standing for orderings with 20% of the polymorph's weight at 300 K. In these runs Yb's 4f shell is frozen in the core, without spin or empty levels, as Yb³⁺ in S6, Yb³⁺ in F1-3 and Yb³⁺ in YbF3.

For reference, YbF3 and TlF3 are relaxed in the same way and put through the same calculation. They made up the lowest mixture of competing phases at 0 K in the learned potential of the structure search. DFT may favour another mixture, so a sample that split could hold other phases, with other spectra.

### Yb5Tl3F24, polymorph F1, ordering S6

Within 0.02 Å its space group is Cm, and its cell of 32 atoms has these vectors in Å, which fix x, y and z: a₁ = (4.4763, 0.0000, -6.1318); a₂ = (-4.4996, 0.0000, -6.1279); a₃ = (4.4879, 6.7997, -0.0019). Each atom's number in VASP's tables for this cell (a supercell has its own), its site and its fractional coordinates are:

(This output is printed above, under “Core-level photoemission of Yb5Tl3F24, polymorph F1”.)

(This table is printed above, under “Core-level photoemission of Yb5Tl3F24, polymorph F1”.)

Its holes are made in a supercell of 64 atoms, in which a hole's images lie at least 9.0 Å away. The electron leaves the cell, whose charge a uniform background cancels.

With this electronic permittivity, from r²SCAN for independent particles, the images' energy is 0.802 eV.

```
  frequency dependent      REAL DIELECTRIC FUNCTION (independent particle, no local field effects) density-density
     E(ev)        X           Y           Z
  ------------------------------------------------
    0.000000    2.701751    2.789717    2.934709
```

Only the diagonal is shown and used.

A hole in F1's 1s shell, on a 3×3×3 mesh. The settings with the hole are below, and then the last cycles without it and with it.

(This output is printed above, under “Core-level photoemission of Yb5Tl3F24, polymorph F1”.)

The transitions use 660 bands on a 3×3×3 mesh, and are amplified 20000 times. These are VASP's rows round the strongest, with the energy in eV on its own scale and ε₂ along xx, yy and zz, cut of the off-diagonal columns, which aren't used:

```
    665.864580840577      0.004696751725      0.008505531784      0.004594402656
    665.887674770395      0.020817161985      0.057666942008      0.010966829700
    665.910768700213      0.102118182621      0.286740139542      0.051943911240
    665.933862630031      0.355463830404      1.000468320627      0.178151359034
    665.956956559848      0.874463947124      2.457463870445      0.431850973199
    665.980050489666      1.526757230126      4.266452366068      0.743220862860
    666.003144419484      1.906903738559      5.277907925918      0.916035693639
    666.026238349302      1.733746160368      4.734626937865      0.824130434566
    666.049332279119      1.185797112187      3.180365128092      0.561338702331
    666.072426208937      0.639933716628      1.675283310096      0.305253599304
    666.095520138755      0.284063470445      0.721784075027      0.138411192466
    666.118614068573      0.103622971273      0.255481589910      0.051922689622
    666.141707998390      0.029570736827      0.071154363660      0.015193448395
```

In the strongest row the mean of xx, yy and zz is 2.7, so before any further broadening σ = 666.0 eV × (2.7/20000) × 748 Å³/(ħc = 1973.3 eV Å) = 3.41 Mb, as 1 Å² is 100 Mb. The table's scale differs from the bands' by a constant, and on theirs that row is at 2.62 eV.

With the PAW file's arbitrary constant, the hole changes the energy by (-1241.137) − (-1062.811) = -178.326 eV, and the lowest empty level is at 2.055 eV. So on the scale with that constant, which isn't the photon's energy, the transitions begin at -176.271 eV. This site stands for F1, F7.

A hole in F3's 1s shell, on a 3×3×3 mesh. The settings with the hole are below, and then the last cycles without it and with it.

(This output is printed above, under “Core-level photoemission of Yb5Tl3F24, polymorph F1”.)

The transitions use 660 bands on a 3×3×3 mesh, and are amplified 20000 times. These are VASP's rows round the strongest, with the energy in eV on its own scale and ε₂ along xx, yy and zz, cut of the off-diagonal columns, which aren't used:

```
    670.843934213214      0.000852577072      0.000001822950      0.000123475338
    670.867090555928      0.010567299829      0.000022758608      0.001528856102
    670.890246898642      0.085555762900      0.000185558783      0.012365617209
    670.913403241356      0.452461061155      0.000988030466      0.065331315948
    670.936559584070      1.562957149333      0.003435554817      0.225461434637
    670.959715926784      3.526385147882      0.007800880473      0.508221111991
    670.982872269498      5.196466736872      0.011566710054      0.748243382335
    671.006028612212      5.001009406904      0.011211751961      0.719481249090
    671.029184954926      3.143046998900      0.007307066134      0.451816919246
    671.052341297640      1.289932122553      0.005299404477      0.185362688818
    671.075497640354      0.345905027385      0.017147590010      0.050233844934
    671.098653983068      0.061839006300      0.075390180843      0.011752600863
    671.121810325782      0.012073010526      0.234007534646      0.011670780251
```

In the strongest row the mean of xx, yy and zz is 1.99, so before any further broadening σ = 671.0 eV × (1.99/20000) × 748 Å³/(ħc = 1973.3 eV Å) = 2.53 Mb, as 1 Å² is 100 Mb. The table's scale differs from the bands' by a constant, and on theirs that row is at 7.60 eV.

With the PAW file's arbitrary constant, the hole changes the energy by (-1241.071) − (-1062.811) = -178.260 eV, and the lowest empty level is at 2.236 eV. So on the scale with that constant, which isn't the photon's energy, the transitions begin at -176.024 eV. This site stands for F2, F3, F4, F10, F11, F12, F13.

A hole in F5's 1s shell, on a 3×3×3 mesh. The settings with the hole are below, and then the last cycles without it and with it.

(This output is printed above, under “Core-level photoemission of Yb5Tl3F24, polymorph F1”.)

The transitions use 660 bands on a 3×3×3 mesh, and are amplified 20000 times. These are VASP's rows round the strongest, with the energy in eV on its own scale and ε₂ along xx, yy and zz, cut of the off-diagonal columns, which aren't used:

```
    670.579925826432      0.005546814872      0.000005042586      0.005225280586
    670.603071956695      0.047386565885      0.000041087286      0.044895809931
    670.626218086957      0.269235648383      0.000222385743      0.256651856850
    670.649364217219      1.017079482542      0.000800328480      0.975764903469
    670.672510347481      2.552526002278      0.001916239181      2.465139417705
    670.695656477743      4.250611512512      0.003056047351      4.135985468118
    670.718802608005      4.690300030466      0.003272149884      4.623020130677
    670.741948738267      3.426631997674      0.002474090252      3.533858795867
    670.765094868529      1.663397322695      0.001670279149      2.123718667453
    670.788240998791      0.553042111394      0.001516269950      1.483851475324
    670.811387129054      0.148867094749      0.001592012713      1.399118911557
    670.834533259316      0.051144041106      0.001346840423      1.302571122107
    670.857679389578      0.025048795264      0.000893439686      1.141036281787
```

In the strongest row the mean of xx, yy and zz is 3.11, so before any further broadening σ = 670.7 eV × (3.11/20000) × 748 Å³/(ħc = 1973.3 eV Å) = 3.95 Mb, as 1 Å² is 100 Mb. The table's scale differs from the bands' by a constant, and on theirs that row is at 7.34 eV.

With the PAW file's arbitrary constant, the hole changes the energy by (-1241.295) − (-1062.814) = -178.481 eV, and the lowest empty level is at 2.424 eV. So on the scale with that constant, which isn't the photon's energy, the transitions begin at -176.057 eV. This site stands for F5, F8.

A hole in F6's 1s shell, on a 3×3×3 mesh. The settings with the hole are below, and then the last cycles without it and with it.

(This output is printed above, under “Core-level photoemission of Yb5Tl3F24, polymorph F1”.)

The transitions use 660 bands on a 3×3×3 mesh, and are amplified 20000 times. These are VASP's rows round the strongest, with the energy in eV on its own scale and ε₂ along xx, yy and zz, cut of the off-diagonal columns, which aren't used:

```
    671.492660557742      0.016522790825      0.000167498799      0.001971908424
    671.515723751848      0.119788172499      0.001370410431      0.013785012059
    671.538786945954      0.598869254337      0.007908992967      0.065813548290
    671.561850140060      2.093506168542      0.032325584210      0.217671760220
    671.584913334166      5.184724247688      0.093662727906      0.506376299590
    671.607976528272      9.185827567954      0.193909850125      0.839652821537
    671.631039722378     11.695980004135      0.302803248397      1.000972128574
    671.654102916484     10.698872129981      0.443163024420      0.862385419304
    671.677166110590      7.027690306662      0.840012157338      0.546447623442
    671.700229304696      3.387133363611      1.796887257111      0.279755855199
    671.723292498802      1.378280497066      3.114795585692      0.153166646756
    671.746355692908      0.696267283743      3.847554055135      0.108002732922
    671.769418887014      0.473110485730      3.287503904300      0.075358683680
```

In the strongest row the mean of xx, yy and zz is 4.33, so before any further broadening σ = 671.6 eV × (4.33/20000) × 748 Å³/(ħc = 1973.3 eV Å) = 5.52 Mb, as 1 Å² is 100 Mb. The table's scale differs from the bands' by a constant, and on theirs that row is at 8.25 eV.

With the PAW file's arbitrary constant, the hole changes the energy by (-1241.322) − (-1062.810) = -178.511 eV, and the lowest empty level is at 2.083 eV. So on the scale with that constant, which isn't the photon's energy, the transitions begin at -176.428 eV. This site stands for F6.

A hole in F9's 1s shell, on a 3×3×3 mesh. The settings with the hole are below, and then the last cycles without it and with it.

(This output is printed above, under “Core-level photoemission of Yb5Tl3F24, polymorph F1”.)

The transitions use 660 bands on a 3×3×3 mesh, and are amplified 20000 times. These are VASP's rows round the strongest, with the energy in eV on its own scale and ε₂ along xx, yy and zz, cut of the off-diagonal columns, which aren't used:

```
    670.714174937383      0.001241167792      0.000001417642      0.001094272597
    670.737211055255      0.012198923230      0.000013583291      0.010714191393
    670.760247173127      0.081004355180      0.000087610114      0.070826334746
    670.783283290998      0.365203012945      0.000382412329      0.317708755690
    670.806319408870      1.121847840355      0.001134582739      0.970726628060
    670.829355526742      2.351467299232      0.002293962916      2.023747950726
    670.852391644613      3.360367657429      0.003161640218      2.877182098121
    670.875427762485      3.264905636734      0.002964778151      2.782353816621
    670.898463880357      2.148082592001      0.001885005421      1.823040696095
    670.921499998229      0.952780038867      0.000809146339      0.805728264535
    670.944536116100      0.283675084872      0.000233491356      0.239162740700
    670.967572233972      0.056475981568      0.000045119002      0.047490481432
    670.990608351844      0.007493660370      0.000005819278      0.006287371493
```

In the strongest row the mean of xx, yy and zz is 2.08, so before any further broadening σ = 670.9 eV × (2.08/20000) × 748 Å³/(ħc = 1973.3 eV Å) = 2.65 Mb, as 1 Å² is 100 Mb. The table's scale differs from the bands' by a constant, and on theirs that row is at 7.47 eV.

With the PAW file's arbitrary constant, the hole changes the energy by (-1241.414) − (-1062.812) = -178.602 eV, and the lowest empty level is at 2.069 eV. So on the scale with that constant, which isn't the photon's energy, the transitions begin at -176.533 eV. This site stands for F9.

A hole in F14's 1s shell, on a 3×3×3 mesh. The settings with the hole are below, and then the last cycles without it and with it.

(This output is printed above, under “Core-level photoemission of Yb5Tl3F24, polymorph F1”.)

The transitions use 660 bands on a 3×3×3 mesh, and are amplified 20000 times. These are VASP's rows round the strongest, with the energy in eV on its own scale and ε₂ along xx, yy and zz, cut of the off-diagonal columns, which aren't used:

```
    671.736510034502      0.625161737194      1.004885172455      2.223523021279
    671.759720674667      0.630822469188      1.134741332572      3.045838341583
    671.782931314832      0.686293861222      1.615107662755      3.793060755451
    671.806141954997      0.825036601254      2.265647499383      4.493272523645
    671.829352595162      1.143715158224      2.823278137202      5.215221944834
    671.852563235327      1.597682943950      3.155504666564      5.790044779449
    671.875773875492      1.840605845622      3.350025072681      5.660018342060
    671.898984515656      1.561285369823      3.741796861581      4.438725931595
    671.922195155821      0.964261338160      4.616660672502      2.778836965238
    671.945405795986      0.486076742646      5.398881268394      1.636168436526
    671.968616436151      0.265748224802      5.002933828067      1.097897037405
    671.991827076316      0.206726185772      3.414625678067      0.786261552281
    672.015037716481      0.230210046528      1.744011215128      0.583791293753
```

In the strongest row the mean of xx, yy and zz is 3.62, so before any further broadening σ = 671.9 eV × (3.62/20000) × 748 Å³/(ħc = 1973.3 eV Å) = 4.61 Mb, as 1 Å² is 100 Mb. The table's scale differs from the bands' by a constant, and on theirs that row is at 8.49 eV.

With the PAW file's arbitrary constant, the hole changes the energy by (-1240.902) − (-1062.811) = -178.091 eV, and the lowest empty level is at 2.505 eV. So on the scale with that constant, which isn't the photon's energy, the transitions begin at -175.585 eV. This site stands for F14.

### Yb5Tl3F24, polymorph F1, ordering F1-3

Within 0.02 Å its space group is P1, and its cell of 32 atoms has these vectors in Å, which fix x, y and z: a₁ = (7.5960, 0.0000, 0.0000); a₂ = (-2.1539, 7.2846, 0.0000); a₃ = (-2.7226, -3.6342, 6.8091). Each atom's number in VASP's tables for this cell (a supercell has its own), its site and its fractional coordinates are:

(This output is printed above, under “Core-level photoemission of Yb5Tl3F24, polymorph F1”.)

(This table is printed above, under “Core-level photoemission of Yb5Tl3F24, polymorph F1”.)

Its holes are made in a supercell of 64 atoms, in which a hole's images lie at least 9.1 Å away. The electron leaves the cell, whose charge a uniform background cancels.

With this electronic permittivity, from r²SCAN for independent particles, the images' energy is 0.804 eV.

```
  frequency dependent      REAL DIELECTRIC FUNCTION (independent particle, no local field effects) density-density
     E(ev)        X           Y           Z
  ------------------------------------------------
    0.000000    2.821216    2.800141    2.764646
```

Only the diagonal is shown and used.

A hole in F2's 1s shell, on a 3×3×3 mesh. The settings with the hole are below, and then the last cycles without it and with it.

(This output is printed above, under “Core-level photoemission of Yb5Tl3F24, polymorph F1”.)

The transitions use 660 bands on a 3×3×3 mesh, and are amplified 20000 times. These are VASP's rows round the strongest, with the energy in eV on its own scale and ε₂ along xx, yy and zz, cut of the off-diagonal columns, which aren't used:

```
    671.440648310744      0.006009490297      0.047138541348      0.001064645289
    671.463702533963      0.035222956501      0.276393320402      0.006192726991
    671.486756757181      0.142432708254      1.120077662079      0.025157792894
    671.509810980400      0.403815419223      3.190638108186      0.072968953416
    671.532865203619      0.817311782327      6.507542824607      0.154343639025
    671.555919426838      1.198506663452      9.638300265993      0.240886226575
    671.578973650056      1.279595502216     10.399884177152      0.276840072604
    671.602027873275      0.987416390471      8.100372192056      0.236972956656
    671.625082096494      0.543004325728      4.483784730561      0.195897322032
    671.648136319713      0.213117692396      1.755308801289      0.362743156824
    671.671190542932      0.071819487893      0.548994916456      1.056367715273
    671.694244766151      0.049251311792      0.289498494533      2.411544142730
    671.717298989369      0.067290900174      0.346824971820      3.842399204832
```

In the strongest row the mean of xx, yy and zz is 3.99, so before any further broadening σ = 671.6 eV × (3.99/20000) × 754 Å³/(ħc = 1973.3 eV Å) = 5.11 Mb, as 1 Å² is 100 Mb. The table's scale differs from the bands' by a constant, and on theirs that row is at 8.20 eV.

With the PAW file's arbitrary constant, the hole changes the energy by (-1241.190) − (-1062.775) = -178.415 eV, and the lowest empty level is at 1.921 eV. So on the scale with that constant, which isn't the photon's energy, the transitions begin at -176.494 eV. This site stands for F2, F12, F13, F14.

A hole in F8's 1s shell, on a 3×3×3 mesh. The settings with the hole are below, and then the last cycles without it and with it.

(This output is printed above, under “Core-level photoemission of Yb5Tl3F24, polymorph F1”.)

The transitions use 660 bands on a 3×3×3 mesh, and are amplified 20000 times. These are VASP's rows round the strongest, with the energy in eV on its own scale and ε₂ along xx, yy and zz, cut of the off-diagonal columns, which aren't used:

```
    670.560376487384      0.039643231078      0.129184946741      0.000012786575
    670.583494634083      0.170870156089      0.562460043600      0.000058216991
    670.606612780782      0.484655707467      1.645070717466      0.000190692627
    670.629730927482      0.915653029867      3.372795512657      0.000494611740
    670.652849074181      1.187983923699      5.267546722007      0.001094725733
    670.675967220880      1.134440653951      6.899856732568      0.002008667737
    670.699085367579      0.900599714090      7.714900118058      0.002806227445
    670.722203514279      0.672131545113      6.839184097647      0.002837357925
    670.745321660978      0.482359682204      4.479046559886      0.002076254485
    670.768439807677      0.307181645843      2.120255814672      0.001130341399
    670.791557954377      0.155678567517      0.735937378527      0.000467533449
    670.814676101076      0.057511935653      0.191865406044      0.000145219588
    670.837794247775      0.014684330928      0.037837317566      0.000032612951
```

In the strongest row the mean of xx, yy and zz is 2.87, so before any further broadening σ = 670.7 eV × (2.87/20000) × 754 Å³/(ħc = 1973.3 eV Å) = 3.68 Mb, as 1 Å² is 100 Mb. The table's scale differs from the bands' by a constant, and on theirs that row is at 7.32 eV.

With the PAW file's arbitrary constant, the hole changes the energy by (-1241.203) − (-1062.774) = -178.429 eV, and the lowest empty level is at 2.294 eV. So on the scale with that constant, which isn't the photon's energy, the transitions begin at -176.135 eV. This site stands for F7, F8, F19.

A hole in F9's 1s shell, on a 3×3×3 mesh. The settings with the hole are below, and then the last cycles without it and with it.

(This output is printed above, under “Core-level photoemission of Yb5Tl3F24, polymorph F1”.)

The transitions use 660 bands on a 3×3×3 mesh, and are amplified 20000 times. These are VASP's rows round the strongest, with the energy in eV on its own scale and ε₂ along xx, yy and zz, cut of the off-diagonal columns, which aren't used:

```
    665.822191175046      0.003655136138      0.004035160351      0.027357341452
    665.845247668908      0.016877958253      0.019370679444      0.133327691055
    665.868304162770      0.055634862827      0.067410496868      0.473204530131
    665.891360656633      0.134301685232      0.173603470163      1.245216628373
    665.914417150495      0.240300504306      0.331418151044      2.424728564192
    665.937473644357      0.317294103404      0.462337302101      3.435438261003
    665.960530138220      0.309076511555      0.467245258275      3.502910461002
    665.983586632082      0.242098910142      0.364327365689      2.709309114162
    666.006643125944      0.212512184084      0.293117401685      2.075699063171
    666.029699619807      0.254678550027      0.321860553870      2.157463889485
    666.052756113669      0.284843826049      0.351866389389      2.318385126704
    666.075812607531      0.227085802582      0.280727780550      1.847140369150
    666.098869101394      0.120657082324      0.149893614883      0.987993161915
```

In the strongest row the mean of xx, yy and zz is 1.43, so before any further broadening σ = 666.0 eV × (1.43/20000) × 754 Å³/(ħc = 1973.3 eV Å) = 1.81 Mb, as 1 Å² is 100 Mb. The table's scale differs from the bands' by a constant, and on theirs that row is at 2.58 eV.

With the PAW file's arbitrary constant, the hole changes the energy by (-1241.074) − (-1062.773) = -178.300 eV, and the lowest empty level is at 1.849 eV. So on the scale with that constant, which isn't the photon's energy, the transitions begin at -176.451 eV. This site stands for F9, F11, F16, F24.

A hole in F10's 1s shell, on a 3×3×3 mesh. The settings with the hole are below, and then the last cycles without it and with it.

(This output is printed above, under “Core-level photoemission of Yb5Tl3F24, polymorph F1”.)

The transitions use 660 bands on a 3×3×3 mesh, and are amplified 20000 times. These are VASP's rows round the strongest, with the energy in eV on its own scale and ε₂ along xx, yy and zz, cut of the off-diagonal columns, which aren't used:

```
    671.718612285834      1.161024937310      1.530584651484      1.329268518823
    671.741716847190      0.652708284473      2.333160470374      1.666492123760
    671.764821408546      0.335944464556      2.712429258537      2.080354672043
    671.787925969902      0.228334311556      2.422256766628      2.573870332267
    671.811030531258      0.241192088952      1.824978919023      3.223477167999
    671.834135092614      0.281431397581      1.371335342016      3.875203526449
    671.857239653969      0.283086132389      1.147805071927      4.202795694362
    671.880344215325      0.246158841758      1.061790328132      4.064392595782
    671.903448776681      0.210695198853      1.041737472445      3.550682474779
    671.926553338037      0.197158936150      1.003034059410      2.814420812414
    671.949657899393      0.201366718793      0.883247576268      2.040532975715
    671.972762460749      0.222854315215      0.710060596050      1.455808151204
    671.995867022105      0.276549971788      0.558354081324      1.190915264305
```

In the strongest row the mean of xx, yy and zz is 1.88, so before any further broadening σ = 671.9 eV × (1.88/20000) × 754 Å³/(ħc = 1973.3 eV Å) = 2.41 Mb, as 1 Å² is 100 Mb. The table's scale differs from the bands' by a constant, and on theirs that row is at 8.47 eV.

With the PAW file's arbitrary constant, the hole changes the energy by (-1240.879) − (-1062.774) = -178.105 eV, and the lowest empty level is at 1.899 eV. So on the scale with that constant, which isn't the photon's energy, the transitions begin at -176.205 eV. This site stands for F1, F10.

A hole in F15's 1s shell, on a 3×3×3 mesh. The settings with the hole are below, and then the last cycles without it and with it.

(This output is printed above, under “Core-level photoemission of Yb5Tl3F24, polymorph F1”.)

The transitions use 660 bands on a 3×3×3 mesh, and are amplified 20000 times. These are VASP's rows round the strongest, with the energy in eV on its own scale and ε₂ along xx, yy and zz, cut of the off-diagonal columns, which aren't used:

```
    671.674610034303      0.213968871073      0.044077071269      0.550319920864
    671.697758278735      0.093097324404      0.082827149734      0.142668851049
    671.720906523168      0.201818040269      0.332443864312      0.052887453796
    671.744054767600      0.626753392916      1.045197412221      0.105036672366
    671.767203012033      1.429801078316      2.348207698829      0.247016614789
    671.790351256466      2.304508122969      3.763668880911      0.440238640276
    671.813499500898      2.654536648972      4.369966493006      0.630426175999
    671.836647745331      2.291934528429      3.853954816159      0.814571223558
    671.859795989763      1.661604276996      2.842064079191      1.021586553397
    671.882944234196      1.216975315353      2.003567093106      1.228049673201
    671.906092478628      1.026448370202      1.527093281183      1.374852135217
    671.929240723061      0.934511777547      1.340041560072      1.426164986498
    671.952388967494      0.809831597228      1.308178927137      1.385123947370
```

In the strongest row the mean of xx, yy and zz is 2.55, so before any further broadening σ = 671.8 eV × (2.55/20000) × 754 Å³/(ħc = 1973.3 eV Å) = 3.27 Mb, as 1 Å² is 100 Mb. The table's scale differs from the bands' by a constant, and on theirs that row is at 8.43 eV.

With the PAW file's arbitrary constant, the hole changes the energy by (-1240.894) − (-1062.774) = -178.120 eV, and the lowest empty level is at 2.083 eV. So on the scale with that constant, which isn't the photon's energy, the transitions begin at -176.036 eV. This site stands for F4, F5, F6, F15, F20, F21, F22.

A hole in F17's 1s shell, on a 3×3×3 mesh. The settings with the hole are below, and then the last cycles without it and with it.

(This output is printed above, under “Core-level photoemission of Yb5Tl3F24, polymorph F1”.)

The transitions use 660 bands on a 3×3×3 mesh, and are amplified 20000 times. These are VASP's rows round the strongest, with the energy in eV on its own scale and ε₂ along xx, yy and zz, cut of the off-diagonal columns, which aren't used:

```
    665.767131246515      0.036848702087      0.000309025359      0.008358136737
    665.790115347271      0.176676214227      0.001857605478      0.039009498531
    665.813099448028      0.625240243351      0.008352459577      0.131776998715
    665.836083548785      1.684680174074      0.027537413228      0.331046322086
    665.859067649542      3.488464199644      0.064981547687      0.624263225909
    665.882051750299      5.499171759366      0.108134682609      0.875005456757
    665.905035851055      6.532304893769      0.127325955998      0.901929168786
    665.928019951812      5.864856340202      0.111925920489      0.719712281263
    665.951004052569      4.067231195197      0.095401173901      0.644238929963
    665.973988153326      2.314395271888      0.131328021740      1.113441698400
    665.996972254082      1.318805474338      0.244514686820      2.327262407439
    666.019956354839      1.066810748740      0.394261736058      3.860026391758
    666.042940455596      1.111025924197      0.501078348166      4.836485110163
```

In the strongest row the mean of xx, yy and zz is 2.52, so before any further broadening σ = 665.9 eV × (2.52/20000) × 754 Å³/(ħc = 1973.3 eV Å) = 3.2 Mb, as 1 Å² is 100 Mb. The table's scale differs from the bands' by a constant, and on theirs that row is at 2.52 eV.

With the PAW file's arbitrary constant, the hole changes the energy by (-1241.208) − (-1062.775) = -178.433 eV, and the lowest empty level is at 1.768 eV. So on the scale with that constant, which isn't the photon's energy, the transitions begin at -176.665 eV. This site stands for F17.

A hole in F18's 1s shell, on a 3×3×3 mesh. The settings with the hole are below, and then the last cycles without it and with it.

(This output is printed above, under “Core-level photoemission of Yb5Tl3F24, polymorph F1”.)

The transitions use 660 bands on a 3×3×3 mesh, and are amplified 20000 times. These are VASP's rows round the strongest, with the energy in eV on its own scale and ε₂ along xx, yy and zz, cut of the off-diagonal columns, which aren't used:

```
    671.630887830845      1.534221616824      0.306303103162      1.444856861324
    671.654072853489      0.899196510573      0.246771419035      0.919987412766
    671.677257876133      0.688339231281      0.471411168630      0.844298331811
    671.700442898778      1.029073324140      1.132827964316      1.553803890127
    671.723627921422      1.598618918065      2.214522270256      2.787587258906
    671.746812944067      1.915174592027      3.475820361399      3.687339034557
    671.769997966711      1.780431469689      4.445066734534      3.610528209926
    671.793182989356      1.378503578331      4.552222971103      2.819407922924
    671.816368012000      1.012914971924      3.675039245177      2.040132240359
    671.839553034644      0.863606677779      2.447420015767      1.718538057472
    671.862738057289      0.867766306302      1.581599455226      1.798574645941
    671.885923079933      0.845094066739      1.150945416988      1.944338489643
    671.909108102578      0.759842637045      0.863470042770      1.990654956388
```

In the strongest row the mean of xx, yy and zz is 3.28, so before any further broadening σ = 671.8 eV × (3.28/20000) × 754 Å³/(ħc = 1973.3 eV Å) = 4.21 Mb, as 1 Å² is 100 Mb. The table's scale differs from the bands' by a constant, and on theirs that row is at 8.39 eV.

With the PAW file's arbitrary constant, the hole changes the energy by (-1240.763) − (-1062.775) = -177.988 eV, and the lowest empty level is at 2.375 eV. So on the scale with that constant, which isn't the photon's energy, the transitions begin at -175.614 eV. This site stands for F3, F18, F23.

### YbF3, a competing phase

Within 0.02 Å its space group is Pnma, and its cell of 16 atoms has these vectors in Å, which fix x, y and z: a₁ = (0.0000, 0.0000, 4.3396); a₂ = (6.2182, 0.0000, 0.0000); a₃ = (0.0000, 6.7615, 0.0000). Each atom's number in VASP's tables for this cell (a supercell has its own), its site and its fractional coordinates are:

(This output is printed above, under “Core-level photoemission of Yb5Tl3F24, polymorph F1”.)

(This table is printed above, under “Core-level photoemission of Yb5Tl3F24, polymorph F1”.)

Its holes are made in a supercell of 64 atoms, in which a hole's images lie at least 9.2 Å away. The electron leaves the cell, whose charge a uniform background cancels.

With this electronic permittivity, from r²SCAN for independent particles, the images' energy is 0.909 eV.

(This output is printed above, under “Core-level photoemission of Yb5Tl3F24, polymorph F1”.)

A hole in F1's 1s shell, on a 3×3×3 mesh. The settings with the hole are below, and then the last cycles without it and with it.

(This output is printed above, under “Core-level photoemission of Yb5Tl3F24, polymorph F1”.)

The transitions use 656 bands on a 3×3×3 mesh, and are amplified 20000 times. These are VASP's rows round the strongest, with the energy in eV on its own scale and ε₂ along xx, yy and zz, cut of the off-diagonal columns, which aren't used:

```
    670.210372906765      0.007599984377      0.000001275415      0.005787829713
    670.233600114042      0.068078044191      0.000010984016      0.051862423214
    670.256827321319      0.397595019877      0.000061747097      0.303008428471
    670.280054528596      1.513986688568      0.000226328029      1.154201133391
    670.303281735874      3.758836292446      0.000541002696      2.866386018017
    670.326508943151      6.084580691101      0.000843459057      4.640971668467
    670.349736150428      6.421588474266      0.000857795276      4.898828725905
    670.372963357705      4.418461500793      0.000569109384      3.371061038533
    670.396190564982      1.981950925078      0.000246333434      1.512199271193
    670.419417772259      0.579540846741      0.000069578335      0.442225959043
    670.442644979537      0.110571785222      0.000013113483      0.085206658446
    670.465872186814      0.015000268861      0.000005036259      0.020838532129
    670.489099394091      0.010639661383      0.000027210662      0.077232073752
```

In the strongest row the mean of xx, yy and zz is 3.77, so before any further broadening σ = 670.3 eV × (3.77/20000) × 730 Å³/(ħc = 1973.3 eV Å) = 4.68 Mb, as 1 Å² is 100 Mb. The table's scale differs from the bands' by a constant, and on theirs that row is at 6.97 eV.

With the PAW file's arbitrary constant, the hole changes the energy by (-1201.606) − (-1023.806) = -177.800 eV, and the lowest empty level is at 6.531 eV. So on the scale with that constant, which isn't the photon's energy, the transitions begin at -171.269 eV. This site stands for F1.

A hole in F2's 1s shell, on a 3×3×3 mesh. The settings with the hole are below, and then the last cycles without it and with it.

(This output is printed above, under “Core-level photoemission of Yb5Tl3F24, polymorph F1”.)

The transitions use 656 bands on a 3×3×3 mesh, and are amplified 20000 times. These are VASP's rows round the strongest, with the energy in eV on its own scale and ε₂ along xx, yy and zz, cut of the off-diagonal columns, which aren't used:

```
    670.526266279493      0.008168102171      0.002798679777      0.013678286914
    670.549549421538      0.051888491820      0.016700753703      0.094010344347
    670.572832563584      0.223942015523      0.075234167872      0.432153463627
    670.596115705629      0.663059237117      0.267251198420      1.332387188593
    670.619398847675      1.368643219931      0.748626861449      2.762969794670
    670.642681989720      2.017253991837      1.588195852299      3.865956885301
    670.665965131766      2.183949750082      2.434401621751      3.664735232677
    670.689248273812      1.772129303312      2.607530368595      2.366855002354
    670.712531415857      1.075818443525      1.913968576823      1.049618615540
    670.735814557903      0.477219696096      0.953269614265      0.324145810770
    670.759097699948      0.150032757916      0.331611131085      0.082392321534
    670.782380841994      0.033548132606      0.143728623807      0.085796231899
    670.805663984039      0.009782345749      0.279559376565      0.303382673949
```

In the strongest row the mean of xx, yy and zz is 2.76, so before any further broadening σ = 670.7 eV × (2.76/20000) × 730 Å³/(ħc = 1973.3 eV Å) = 3.42 Mb, as 1 Å² is 100 Mb. The table's scale differs from the bands' by a constant, and on theirs that row is at 7.28 eV.

With the PAW file's arbitrary constant, the hole changes the energy by (-1201.339) − (-1023.801) = -177.539 eV, and the lowest empty level is at 6.790 eV. So on the scale with that constant, which isn't the photon's energy, the transitions begin at -170.748 eV. This site stands for F2.

### TlF3, a competing phase

Within 0.02 Å its space group is Pnma, and its cell of 16 atoms has these vectors in Å, which fix x, y and z: a₁ = (0.0000, 0.0000, 4.7405); a₂ = (5.9365, 0.0000, 0.0000); a₃ = (0.0000, 6.9722, 0.0000). Each atom's number in VASP's tables for this cell (a supercell has its own), its site and its fractional coordinates are:

(This output is printed above, under “Core-level photoemission of Yb5Tl3F24, polymorph F1”.)

(This table is printed above, under “Core-level photoemission of Yb5Tl3F24, polymorph F1”.)

Its holes are made in a supercell of 64 atoms, in which a hole's images lie at least 9.5 Å away. The electron leaves the cell, whose charge a uniform background cancels.

With this electronic permittivity, from r²SCAN for independent particles, the images' energy is 0.656 eV.

(This output is printed above, under “Core-level photoemission of Yb5Tl3F24, polymorph F1”.)

A hole in F1's 1s shell, on a 3×3×3 mesh. The settings with the hole are below, and then the last cycles without it and with it.

(This output is printed above, under “Core-level photoemission of Yb5Tl3F24, polymorph F1”.)

The transitions use 660 bands on a 3×3×3 mesh, and are amplified 20000 times. These are VASP's rows round the strongest, with the energy in eV on its own scale and ε₂ along xx, yy and zz, cut of the off-diagonal columns, which aren't used:

```
    681.626398088002      0.023299650452      0.062425337696      0.218587131516
    681.649202544218      0.047044467385      0.112906057352      0.415879725586
    681.672007000434      0.100834851097      0.215573955727      0.829201682431
    681.694811456650      0.203239859948      0.412901510431      1.606509320623
    681.717615912865      0.343900379440      0.710321886930      2.728826919384
    681.740420369081      0.470108470212      1.027896781020      3.859653662800
    681.763224825297      0.511233917122      1.192985678341      4.378851057482
    681.786029281513      0.433160587119      1.062069573119      3.831114487477
    681.808833737729      0.277658970778      0.698166175597      2.491086645484
    681.831638193944      0.130411206079      0.329067097825      1.167824543221
    681.854442650160      0.043623003636      0.108835302262      0.385732436969
    681.877247106376      0.010167847647      0.024871080744      0.088266744789
    681.900051562592      0.001671088089      0.003890947063      0.013832110082
```

In the strongest row the mean of xx, yy and zz is 2.03, so before any further broadening σ = 681.8 eV × (2.03/20000) × 785 Å³/(ħc = 1973.3 eV Å) = 2.75 Mb, as 1 Å² is 100 Mb. The table's scale differs from the bands' by a constant, and on theirs that row is at 18.38 eV.

With the PAW file's arbitrary constant, the hole changes the energy by (-1306.445) − (-1127.113) = -179.331 eV, and the lowest empty level is at 1.084 eV. So on the scale with that constant, which isn't the photon's energy, the transitions begin at -178.247 eV. This site stands for F1.

A hole in F2's 1s shell, on a 3×3×3 mesh. The settings with the hole are below, and then the last cycles without it and with it.

(This output is printed above, under “Core-level photoemission of Yb5Tl3F24, polymorph F1”.)

The transitions use 660 bands on a 3×3×3 mesh, and are amplified 20000 times. These are VASP's rows round the strongest, with the energy in eV on its own scale and ε₂ along xx, yy and zz, cut of the off-diagonal columns, which aren't used:

```
    673.040959797696      1.596291612996      0.176811687025      0.440625413409
    673.063740460111      1.968659007788      0.143727044636      0.548996364018
    673.086521122525      2.168423219612      0.087396770245      0.641909233988
    673.109301784939      2.479877974424      0.063471601794      0.818091790259
    673.132082447353      3.155627383325      0.101444140125      1.123666716908
    673.154863109768      3.716519634881      0.233761352512      1.360574559542
    673.177643772182      3.521881140530      0.522217376912      1.318167968027
    673.200424434596      2.648480633558      0.980160215151      1.049076296903
    673.223205097010      1.655993627084      1.476323048000      0.736136088381
    673.245985759425      0.900129082471      1.796342204681      0.469002675459
    673.268766421839      0.421321570007      1.788331475996      0.262039525114
    673.291547084253      0.177263528534      1.497945225463      0.132000185598
    673.314327746668      0.119489938102      1.238916171552      0.086532460134
```

In the strongest row the mean of xx, yy and zz is 1.79, so before any further broadening σ = 673.2 eV × (1.79/20000) × 785 Å³/(ħc = 1973.3 eV Å) = 2.39 Mb, as 1 Å² is 100 Mb. The table's scale differs from the bands' by a constant, and on theirs that row is at 9.79 eV.

With the PAW file's arbitrary constant, the hole changes the energy by (-1306.572) − (-1127.115) = -179.457 eV, and the lowest empty level is at 1.084 eV. So on the scale with that constant, which isn't the photon's energy, the transitions begin at -178.373 eV. This site stands for F2.

### The spectra

Each is the mean over directions and sites, broadened by a Gaussian of 0.7 eV and a Lorentzian of 0.4 eV. Energies are counted from where the reference's curve first reaches half its greatest height. Two crystals' maxima need not be the same features. So the reference's whole curve is moved, in steps of 0.01 eV up to 4 either way, and scaled, until it fits the other best by least squares, leaving out the last 4 eV. The misfit is the root mean square of what is left, as a share of the curve's own, and the shift is given only where that is under 15%. Transitions are kept up to 20 eV above the lowest empty level, or until bands run out, so an edge with weak low states ends soon after its main peak. A charged cell's images would raise a tightly bound final state by their energy and lower a free one by as much, so they aren't corrected for. The error bar is the largest of the difference between two crystals' image energies, the fit's own uncertainty, taken as half the range of shifts whose misfit is within a tenth of the best, and the spectra's step of 0.05 eV. Yb's edge in Yb5Tl3F24 wasn't calculated. Tl's edge in Yb5Tl3F24 wasn't calculated. In S6 these sites' edges stand in for their element's other sites: F1, F3, F5, F6, F9 and F14 (of 14 sites). In F1-3 these sites' edges stand in for their element's other sites: F2, F8, F9, F10, F15, F17 and F18 (of 24 sites).

#### F

The curves' zero, the half height of YbF3's, lies at -170.48 eV on the scale with the file's constant. The cross-sections are in Mb per atom.

| Energy (eV) | Yb5Tl3F24 (F1) | YbF3 | TlF3 |
| --- | --- | --- | --- |
| -10.90 | 0 | 0 | 0.00153 |
| -10.65 | 0 | 0 | 0.00183 |
| -10.40 | 0 | 0 | 0.00213 |
| -10.15 | 0 | 0 | 0.00244 |
| -9.90 | 0 | 0 | 0.00279 |
| -9.65 | 0.000878 | 0 | 0.0032 |
| -9.40 | 0.000995 | 0 | 0.00368 |
| -9.15 | 0.00113 | 0 | 0.00428 |
| -8.90 | 0.0013 | 0 | 0.00505 |
| -8.65 | 0.00152 | 0 | 0.00609 |
| -8.40 | 0.00178 | 0 | 0.00759 |
| -8.15 | 0.00214 | 0 | 0.0099 |
| -7.90 | 0.00261 | 0 | 0.0137 |
| -7.65 | 0.00326 | 0 | 0.0205 |
| -7.40 | 0.00422 | 0 | 0.0315 |
| -7.15 | 0.00574 | 0 | 0.0476 |
| -6.90 | 0.00846 | 0 | 0.0717 |
| -6.65 | 0.0142 | 0 | 0.112 |
| -6.40 | 0.027 | 0 | 0.175 |
| -6.15 | 0.0521 | 0 | 0.254 |
| -5.90 | 0.0897 | 0 | 0.331 |
| -5.65 | 0.131 | 0 | 0.384 |
| -5.40 | 0.157 | 0.00144 | 0.387 |
| -5.15 | 0.15 | 0.00224 | 0.34 |
| -4.90 | 0.115 | 0.00324 | 0.27 |
| -4.65 | 0.0806 | 0.0041 | 0.204 |
| -4.40 | 0.0582 | 0.00506 | 0.15 |
| -4.15 | 0.0432 | 0.0061 | 0.108 |
| -3.90 | 0.0322 | 0.00714 | 0.0764 |
| -3.65 | 0.0242 | 0.00823 | 0.0529 |
| -3.40 | 0.0188 | 0.00948 | 0.0357 |
| -3.15 | 0.016 | 0.011 | 0.0246 |
| -2.90 | 0.0154 | 0.0127 | 0.0186 |
| -2.65 | 0.0162 | 0.0149 | 0.016 |
| -2.40 | 0.0182 | 0.0177 | 0.0152 |
| -2.15 | 0.0212 | 0.0214 | 0.0154 |
| -1.90 | 0.0261 | 0.0266 | 0.0163 |
| -1.65 | 0.0342 | 0.0343 | 0.0179 |
| -1.40 | 0.0497 | 0.0474 | 0.0204 |
| -1.15 | 0.0811 | 0.0728 | 0.0239 |
| -0.90 | 0.136 | 0.124 | 0.029 |
| -0.65 | 0.213 | 0.213 | 0.037 |
| -0.40 | 0.31 | 0.334 | 0.0509 |
| -0.15 | 0.419 | 0.483 | 0.0784 |
| +0.10 | 0.528 | 0.676 | 0.138 |
| +0.35 | 0.635 | 0.896 | 0.255 |
| +0.60 | 0.745 | 1.07 | 0.435 |
| +0.85 | 0.829 | 1.13 | 0.619 |
| +1.10 | 0.852 | 1.07 | 0.73 |
| +1.35 | 0.814 | 0.964 | 0.753 |
| +1.60 | 0.736 | 0.834 | 0.72 |
| +1.85 | 0.646 | 0.686 | 0.662 |
| +2.10 | 0.566 | 0.54 | 0.599 |
| +2.35 | 0.505 | 0.426 | 0.544 |
| +2.60 | 0.461 | 0.348 | 0.507 |
| +2.85 | 0.433 | 0.294 | 0.501 |
| +3.10 | 0.411 | 0.253 | 0.53 |
| +3.35 | 0.386 | 0.219 | 0.581 |
| +3.60 | 0.363 | 0.193 | 0.628 |
| +3.85 | 0.348 | 0.181 | 0.654 |
| +4.10 | 0.344 | 0.193 | 0.658 |
| +4.35 | 0.353 | 0.227 | 0.643 |
| +4.60 | 0.377 | 0.262 | 0.609 |
| +4.85 | 0.417 | 0.284 | 0.559 |
| +5.10 | 0.459 | 0.306 | 0.497 |
| +5.35 | 0.479 | 0.355 | 0.42 |
| +5.60 | 0.46 | 0.425 | 0.338 |
| +5.85 | 0.412 | 0.47 | 0.267 |
| +6.10 | 0.363 | 0.465 | 0.214 |
| +6.35 | 0.331 | 0.443 | 0.178 |
| +6.60 | 0.319 | 0.441 | 0.161 |
| +6.85 | 0.318 | 0.461 | 0.164 |
| +7.10 | 0.321 | 0.482 | 0.19 |
| +7.35 | 0.321 | 0.482 | 0.224 |
| +7.60 | 0.318 | 0.455 | 0.242 |
| +7.85 | 0.314 | 0.413 | 0.227 |
| +8.10 | 0.31 | 0.377 | 0.194 |
| +8.35 | 0.304 | 0.357 | 0.16 |
| +8.60 | 0.302 | 0.348 | 0.138 |
| +8.85 | 0.308 | 0.339 | 0.143 |
| +9.10 | 0.327 | 0.329 | 0.201 |
| +9.35 | 0.357 | 0.321 | 0.298 |
| +9.60 | 0.379 | 0.316 | 0.361 |
| +9.85 | 0.367 | 0.311 | 0.34 |
| +10.10 | 0.329 | 0.305 | 0.276 |
| +10.35 | 0.294 | 0.301 | 0.225 |
| +10.60 | 0.278 | 0.305 | 0.19 |
| +10.85 | 0.276 | 0.324 | 0.161 |
| +11.10 | 0.279 | 0.368 |  |
| +11.35 | 0.286 | 0.435 |  |
| +11.60 | 0.298 | 0.497 |  |
| +11.85 | 0.309 | 0.525 |  |
| +12.10 | 0.319 | 0.515 |  |
| +12.35 | 0.326 | 0.479 |  |
| +12.60 | 0.328 | 0.431 |  |
| +12.85 |  | 0.386 |  |
| +13.10 |  | 0.361 |  |
| +13.35 |  | 0.361 |  |
| +13.60 |  | 0.369 |  |
| +13.85 |  | 0.362 |  |
| +14.10 |  | 0.338 |  |
| +14.35 |  | 0.309 |  |
| +14.60 |  | 0.283 |  |
| +14.85 |  | 0.262 |  |
| +15.10 |  | 0.245 |  |
| +15.35 |  | 0.231 |  |
| +15.60 |  | 0.222 |  |
| +15.85 |  | 0.217 |  |
| +16.10 |  | 0.216 |  |
| +16.35 |  | 0.215 |  |
| +16.60 |  | 0.215 |  |
| +16.85 |  | 0.214 |  |
| +17.10 |  | 0.212 |  |
| +17.35 |  | 0.21 |  |
| +17.60 |  | 0.213 |  |
| +17.85 |  | 0.218 |  |

| Element | Phase | Reference | Up to five most prominent maxima, in eV (height in Mb) | Misfit to the reference (%) | Shift that aligns them (eV) |
| --- | --- | --- | --- | --- | --- |
| F | Yb5Tl3F24 (F1) | YbF3 | -5.3 (0.159), +1.1 (0.853), +5.3 (0.479), +9.6 (0.379) | 26.3 | shapes differ |
| F | YbF3 | YbF3 | +0.8 (1.13), +5.9 (0.473), +7.2 (0.485), +11.9 (0.526) | the reference |  |
| F | TlF3 | YbF3 | -5.5 (0.393), +1.3 (0.754), +4.0 (0.659), +7.6 (0.242), +9.6 (0.364) | 54.7 | shapes differ |

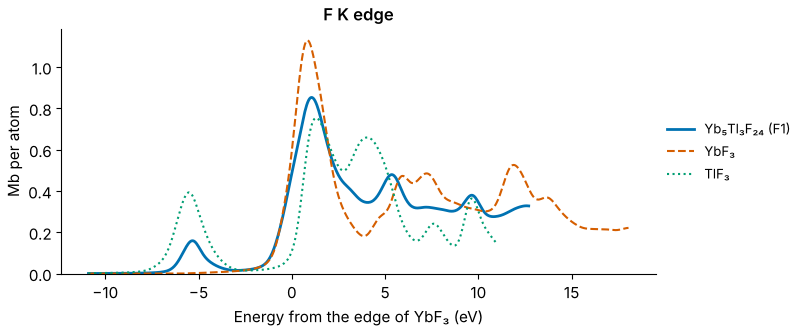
The K edges of a powder of Yb5Tl3F24 (F1) and of its competing phases, with a whole core hole, in r²SCAN. Lines are broadened by a Gaussian of 0.7 eV and a Lorentzian of 0.4 eV. The hole's lifetime isn't included, and would blur a heavy element's edge much more.

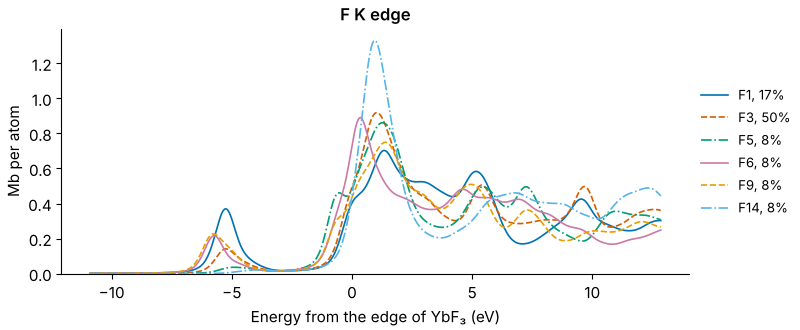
The K edges of single sites of Yb5Tl3F24 (S6), each with the share of the element's atoms that it stands for.

### Wall times

Each is the whole time from the start to the converged result. Like runs can differ several times over from one machine to another.

```
VASP, r²SCAN, ground state, a hole in F1's 1s and its K edge, Yb5Tl3F24 (S6), 64 atoms, 450 eV, 3×3×3 k-points, then 660 bands on 3×3×3: 4.9 min on 60 virtual CPU cores (AMD EPYC)
VASP, r²SCAN, ground state, a hole in F3's 1s and its K edge, Yb5Tl3F24 (S6), 64 atoms, 450 eV, 3×3×3 k-points, then 660 bands on 3×3×3: 5.4 min on 60 virtual CPU cores (AMD EPYC)
VASP, r²SCAN, ground state, a hole in F5's 1s and its K edge, Yb5Tl3F24 (S6), 64 atoms, 450 eV, 3×3×3 k-points, then 660 bands on 3×3×3: 4.2 min on 60 virtual CPU cores (AMD EPYC)
VASP, r²SCAN, ground state, a hole in F6's 1s and its K edge, Yb5Tl3F24 (S6), 64 atoms, 450 eV, 3×3×3 k-points, then 660 bands on 3×3×3: 5.1 min on 60 virtual CPU cores (AMD EPYC)
VASP, r²SCAN, ground state, a hole in F9's 1s and its K edge, Yb5Tl3F24 (S6), 64 atoms, 450 eV, 3×3×3 k-points, then 660 bands on 3×3×3: 95.0 min on 60 virtual CPU cores (AMD EPYC)
VASP, r²SCAN, ground state, a hole in F14's 1s and its K edge, Yb5Tl3F24 (S6), 64 atoms, 450 eV, 3×3×3 k-points, then 660 bands on 3×3×3: 4.3 min on 60 virtual CPU cores (AMD EPYC)
VASP, r²SCAN, ground state, a hole in F2's 1s and its K edge, Yb5Tl3F24 (F1-3), 64 atoms, 450 eV, 3×3×3 k-points, then 660 bands on 3×3×3: 4.9 min on 60 virtual CPU cores (AMD EPYC)
VASP, r²SCAN, ground state, a hole in F8's 1s and its K edge, Yb5Tl3F24 (F1-3), 64 atoms, 450 eV, 3×3×3 k-points, then 660 bands on 3×3×3: 6.4 min on 60 virtual CPU cores (AMD EPYC)
VASP, r²SCAN, ground state, a hole in F9's 1s and its K edge, Yb5Tl3F24 (F1-3), 64 atoms, 450 eV, 3×3×3 k-points, then 660 bands on 3×3×3: 7.2 min on 60 virtual CPU cores (AMD EPYC)
VASP, r²SCAN, ground state, a hole in F10's 1s and its K edge, Yb5Tl3F24 (F1-3), 64 atoms, 450 eV, 3×3×3 k-points, then 660 bands on 3×3×3: 5.7 min on 60 virtual CPU cores (AMD EPYC)
VASP, r²SCAN, ground state, a hole in F15's 1s and its K edge, Yb5Tl3F24 (F1-3), 64 atoms, 450 eV, 3×3×3 k-points, then 660 bands on 3×3×3: 4.8 min on 60 virtual CPU cores (AMD EPYC)
VASP, r²SCAN, ground state, a hole in F17's 1s and its K edge, Yb5Tl3F24 (F1-3), 64 atoms, 450 eV, 3×3×3 k-points, then 660 bands on 3×3×3: 4.1 min on 60 virtual CPU cores (AMD EPYC)
VASP, r²SCAN, ground state, a hole in F18's 1s and its K edge, Yb5Tl3F24 (F1-3), 64 atoms, 450 eV, 3×3×3 k-points, then 660 bands on 3×3×3: 9.5 min on 60 virtual CPU cores (AMD EPYC)
VASP, r²SCAN, ground state, a hole in F1's 1s and its K edge, YbF3, 64 atoms, 450 eV, 3×3×3 k-points, then 656 bands on 3×3×3: 15.9 min on 16 virtual CPU cores (AMD EPYC)
VASP, r²SCAN, ground state, a hole in F2's 1s and its K edge, YbF3, 64 atoms, 450 eV, 3×3×3 k-points, then 656 bands on 3×3×3: 14.7 min on 16 virtual CPU cores (AMD EPYC)
VASP, r²SCAN, ground state, a hole in F1's 1s and its K edge, TlF3, 64 atoms, 450 eV, 3×3×3 k-points, then 660 bands on 3×3×3: 8.5 min on 60 virtual CPU cores (Intel(R) Xeon(R) Processor)
VASP, r²SCAN, ground state, a hole in F2's 1s and its K edge, TlF3, 64 atoms, 450 eV, 3×3×3 k-points, then 660 bands on 3×3×3: 19.3 min on 60 virtual CPU cores (Intel(R) Xeon(R) Processor)
```

## Native point defects in polymorph F1 of Yb₅Tl₃F₂₄

### The set-up

The host is state F1-5, which belongs to polymorph F1. Its space group is Cm, with 32 atoms in its smallest cell. Only one of the polymorph's orderings was used, and it stands for orderings with 5% of the weight at 300 K.

Each defect is put in a supercell of 128 atoms, whose edges are 12.14, 12.90 and 12.90 Å and whose angles are 63.8°, 62.0° and 62.0°. A defect lies 12.14 Å from its nearest image. The supercell's vectors are the rows (1, 1, 0), (1, 0, 1) and (2, −1, −1) in the small cell's. The cell is held at the perfect crystal's size and shape, as suits a dilute defect, and all the atoms move, with no symmetry imposed.

The energies are from VASP in r²SCAN+rVV10, with plane waves to 420 eV and lighter PAW datasets than the crystal's own relaxation had, as is usual for supercells. The supercell has one k-point, (0.230, 0.020, −0.250), chosen so that the waves of the shortest lattice vectors are small there, which is meant to average a defect level's dispersion. A second point, (0.188, 0.478, 0.333), is used to measure the error of that choice. VASP's output for the small cell, with these settings, ended as follows.

```
       N       E                     dE             d eps       ncg     rms          rms(c)
DAV:   1    -0.509147951466E+03   -0.50915E+03   -0.15890E-04 15240   0.134E-01    0.852E-02
DAV:   2    -0.509147956211E+03   -0.47451E-05   -0.46975E-05 16650   0.512E-02    0.574E-02
DAV:   3    -0.509147958897E+03   -0.26854E-05   -0.25353E-05 13880   0.262E-02
   1 F= -.50914796E+03 E0= -.50914796E+03  d E =-.997999E-13  mag=    -1.0000

  free  energy   TOTEN  =      -509.14795890 eV
  energy  without entropy=     -509.14795890  energy(sigma->0) =     -509.14795890
```

The perfect supercell's runs took 145 min of wall time on 60 CPU cores. VASP's last iterations for it, and its energy in eV, were these.

```
       N       E                     dE             d eps       ncg     rms          rms(c)
DAV:   1    -0.203659458134E+04   -0.20366E+04   -0.11631E-04  1440   0.323E-01    0.457E-02
DAV:   2    -0.203659459699E+04   -0.15651E-04   -0.15309E-04  1440   0.599E-02    0.737E-02
DAV:   3    -0.203659460222E+04   -0.52355E-05   -0.49578E-05  1440   0.259E-02
   1 F= -.20365946E+04 E0= -.20365946E+04  d E =-.266144E-58  mag=    -4.0000

  free  energy   TOTEN  =     -2036.59460222 eV
  energy  without entropy=    -2036.59460222  energy(sigma->0) =    -2036.59460222
```

With the second sampling of k, which measures the error of the first, it gave this.

```
   1 F= -.20365820E+04 E0= -.20365820E+04  d E =-.502040E-41  mag=    -4.0000
```

Its levels round the gap, in eV, were these.

```
 spin component 1
 k-point     1 :       0.2300    0.0200   -0.2500
  band No.  band energies     occupation
    647      -0.8084      1.00000
    648      -0.8044      1.00000
    649      -0.7863      1.00000
    650      -0.7722      1.00000
    651      -0.7609      1.00000
    652      -0.7386      1.00000
    653       3.0923      0.00000
    654       3.3158      0.00000
    655       3.5480      0.00000
    656       3.6253      0.00000
    657       3.8146      0.00000
    658       3.8342      0.00000
 spin component 2
 k-point     1 :       0.2300    0.0200   -0.2500
  band No.  band energies     occupation
    651      -0.8112      1.00000
    652      -0.8069      1.00000
    653      -0.7901      1.00000
    654      -0.7775      1.00000
    655      -0.7631      1.00000
    656      -0.7400      1.00000
    657       3.0931      0.00000
    658       3.3195      0.00000
    659       3.5413      0.00000
    660       3.6182      0.00000
    661       3.8525      0.00000
    662       3.8614      0.00000
```

It printed this electrostatic potential at each atom, as an electron's energy in eV. Its atoms are F 1 to 96, Yb 97 to 116 and Tl 117 to 128.

```
       1 -81.4411       2 -80.7479       3 -81.0844       4 -81.1777       5 -81.1846
       6 -81.0653       7 -80.7929       8 -81.0034       9 -81.0765      10 -81.4242
      11 -81.1843      12 -80.6918      13 -81.2182      14 -80.9016      15 -81.1351
      16 -81.3162      17 -81.3329      18 -81.0148      19 -80.8166      20 -81.1439
      21 -80.9960      22 -81.2326      23 -81.2411      24 -81.1013      25 -81.4457
      26 -80.7777      27 -81.1386      28 -81.1873      29 -81.2073      30 -81.0949
      31 -80.7600      32 -80.8976      33 -81.0784      34 -81.3986      35 -81.2099
      36 -80.7387      37 -81.2133      38 -80.8988      39 -81.1434      40 -81.3510
      41 -81.2884      42 -81.0053      43 -80.7497      44 -81.0905      45 -80.9731
      46 -81.2622      47 -81.2542      48 -81.1620      49 -81.4038      50 -80.7574
      51 -81.0695      52 -81.2065      53 -81.2154      54 -81.0770      55 -80.7633
      56 -80.9833      57 -81.0634      58 -81.4426      59 -81.1985      60 -80.7431
      61 -81.2162      62 -80.9098      63 -81.0779      64 -81.3411      65 -81.3395
      66 -81.0033      67 -80.7043      68 -81.1191      69 -81.0121      70 -81.2168
      71 -81.2134      72 -81.1171      73 -81.4379      74 -80.7488      75 -81.1301
      76 -81.2212      77 -81.1956      78 -81.1119      79 -80.7656      80 -80.9429
      81 -81.0807      82 -81.4177      83 -81.1843      84 -80.7370      85 -81.2107
      86 -80.9527      87 -81.1278      88 -81.3527      89 -81.3347      90 -81.0223
      91 -80.7301      92 -81.0699      93 -80.9892      94 -81.2552      95 -81.2240
      96 -81.1430      97 -42.4970      98 -42.4992      99 -42.5019     100 -42.5504
     101 -42.5034     102 -42.4966     103 -42.4880     104 -42.5035     105 -42.5483
     106 -42.5018     107 -42.4988     108 -42.5040     109 -42.5044     110 -42.5750
     111 -42.5013     112 -42.5070     113 -42.5010     114 -42.5118     115 -42.5531
     116 -42.4988     117 -92.6012     118 -92.6229     119 -92.6691     120 -92.5941
     121 -92.6107     122 -92.6705     123 -92.6089     124 -92.6201     125 -92.6657
     126 -92.6048     127 -92.6211     128 -92.6668
```

With these settings the largest force in the small cell was 0.251 eV/Å, so its atoms were relaxed again, which left 0.062 eV/Å on a 4×4×4 mesh. All the work on the small cell took 97 min of wall time on 60 CPU cores. The perfect supercell's energy is −2036.5946 eV, or −15.9109 eV per atom, against −509.1480/32 = −15.9109 from the small cell on that mesh. Defects are compared with the perfect supercell, and the second sampling shows how much of that difference cancels. The ions' moments start with 2 Yb up and 3 Yb down in the cell of 32 atoms, an order taken from the study of its magnetism. A Hubbard term is added, with U − J = 4.5 eV on the f shell of Yb (fitted so that the shell has HSE06's moment), in the crystal and in every phase that holds that element.

A defect's formation energy is

E_f = E_defect − E_perfect + E_corr − Σ n_i μ_i + q (E_v + E_F),

where n_i atoms of element i are added from a reservoir at the chemical potential μ_i, q is the defect's charge, E_v is the top of the valence band, E_F is the Fermi level above it, and E_corr removes what the charge owes to the cell's finite size. The sections that follow find each term.

### The band edges and the screening

These are the small cell's levels, in eV, at the k-points that hold the valence band's top and the conduction band's bottom.

```
 spin component 1
 k-point    24 :       0.5000    0.5000    0.5000
  band No.  band energies     occupation
    160      -0.8975      1.00000
    161      -0.8893      1.00000
    162      -0.7733      1.00000
    163      -0.7098      1.00000
    164       3.8102      0.00000
    165       3.8171      0.00000
    166       3.8928      0.00000

 spin component 2
 k-point     1 :       0.0000    0.0000    0.0000
  band No.  band energies     occupation
    162      -0.8324      1.00000
    163      -0.8159      1.00000
    164      -0.8122      1.00000
    165       2.8492      0.00000
    166       3.8973      0.00000
    167       3.9063      0.00000
    168       4.2564      0.00000
```

In the small cell the valence band's top is at −0.710 eV and the conduction band's bottom at 2.849 eV, from the cell's mean electrostatic potential. That is a gap of 3.56 eV with the Hubbard term, against 1.14 eV with the fuller PAW datasets and cutoff of the crystal's own relaxation and no such term.

The edges aren't shifted to a hybrid functional's here, so E_v = −0.710 eV and the gap of 3.56 eV are those of r²SCAN+rVV10+U. The calculation of the optical properties, which has its error bar, gave this polymorph an HSE06 gap of 5.05 eV, 1.49 eV wider than the one used here. So a level's distance from an edge may be off by about that much, and the free carriers are probably overcounted.

A charged defect is screened by both the electrons and the relaxed ions, so its correction needs the static permittivity.

No calculation of this polymorph's dielectric response gave that, so it's estimated from the charged supercells below. In each, the change of the potential at the host atoms beyond 3.5 Å is fitted by a straight line against that of a bare point charge in the same cell. The slope should be 1/ε, though the points scatter widely about each line.

| Supercell | Slope |
|---|---|
| Yb vacancy at −3 | 0.066 |
| Yb vacancy at −1 | 0.056 |
| Yb interstitial at +3 | 0.044 |
| Yb interstitial at +2 | 0.051 |
| Yb interstitial at +1 | 0.060 |
| Tl vacancy at −3 | 0.050 |
| Tl vacancy at −2 | 0.047 |
| Tl vacancy at −1 | 0.037 |
| Tl interstitial at +3 | 0.054 |
| Tl interstitial at +1 | 0.033 |
| F vacancy at +1 | 0.085 |
| F vacancy at −1 | 0.107 |
| F interstitial at −1 | 0.119 |
| F interstitial at +1 | 0.088 |
| Tl-on-Yb antisite at −2 | 0.080 |
| Tl interstitial at +1 | 0.051 |
| F vacancy at −1 | 0.131 |
| F interstitial at −1 | 0.108 |

The median slope is 0.058, and the permittivity is taken as 17.2 in every direction. That is rough. The slope's error is taken as half the interquartile range, and at least 0.03, which here makes it 0.030. What that would do to the images' energy joins the correction's part of each error bar, in quadrature. It comes to 0.054 q² eV, and has one sign for all, so within a set of defects it adds up in full. This is the screening that the supercell shows at its one k-point, and not the crystal's own permittivity, which can be much larger where the gap is narrow, and can differ between directions.

### The chemical potentials

The potentials must add up to the crystal's energy, and mustn't be so high that another phase would grow instead. From the competing phases that the structure search had relaxed in its learned potential, those that bound this region were picked, with the pure elements, and calculated with the supercells' settings. Each takes the form that that potential puts lowest at 0 K, or a nearly equal one, so molecular elements are solids or lone molecules with no thermal energy. A U suits ions and not metals, so the pure metals that have one, and their alloys, may be far too high, the more so if they ran without moments. That shifts their Δμ and every value against the pure elements, but cancels under any condition that those phases don't bound. A phase whose cell had already been relaxed in DFT, for the crystal's stability, keeps that cell, and only its atoms move. A large or difficult phase's cell was relaxed in the machine-learned potential that the table names, and only its atoms in DFT.

VASP's last line for each phase is this, with the cell that it's for.

```
F12Yb4          1 F= -.24071981E+03 E0= -.24071981E+03  d E =-.299723E-45  mag=     4.0000
F4              1 F= -.11426469E+02 E0= -.11426469E+02  d E =-.148604E-58
Yb2             1 F= -.68104767E+02 E0= -.68100791E+02  d E =-.795137E-02  mag=     0.1191
F12Tl4          1 F= -.27775255E+03 E0= -.27775255E+03  d E =-.247766E-13
Tl12F20         1 F= -.75481220E+03 E0= -.75481220E+03  d E =-.421280E-23
F8Tl4           1 F= -.25808979E+03 E0= -.25808979E+03  d E =-.653904E-16
Tl16F40         1 F= -.10729500E+04 E0= -.10729500E+04  d E =-.760594E-20
Tl2             1 F= -.10563237E+03 E0= -.10563047E+03  d E =-.379779E-02
```

A phase's energy is its E0 over its atoms, and its formation energy is that less the pure elements' in the same proportions. For the crystal that is −15.9109 − (0.1562 × (−34.0504) + 0.0938 × (−52.8152) + 0.7500 × (−2.8566)) = −3.497 eV per atom.

| Phase | Space group | Energy (eV/atom) | Formation energy (eV/atom) | In the learned potential | Source | Wall time |
|---|---|---|---|---|---|---|
| YbF₃ | Pnma | −15.0450 | −4.390 | −4.225 | DFT | 82 min on 60 CPU cores, with the cell held |
| F | C2/c | −2.8566 | 0.000 | 0.000 | DFT | 4 min on 16 CPU cores, with the cell's relaxation |
| Yb | P6_3/mmc | −34.0504 | 0.000 | 0.000 | DFT | 69 min on 16 CPU cores, with the cell's relaxation |
| TlF₃ | Pnma | −17.3595 | −2.013 | −1.848 | DFT | 1 min on 60 CPU cores, with the cell held |
| Tl₃F₅ | Pnma | −23.5879 | −1.997 | −1.825 | DFT | 6 min on 60 CPU cores, with the cell's relaxation |
| TlF₂ | C2/c | −21.5075 | −1.998 | −1.849 | DFT | 9 min on 16 CPU cores, with the cell's relaxation |
| Tl₂F₅ | P6_3mc | −19.1598 | −2.029 | −1.860 | DFT, in PET-MAD's cell | 6 min on 60 CPU cores, with the cell held |
| Tl | P6_3/mmc | −52.8152 | 0.000 | 0.000 | DFT | 3 min on 16 CPU cores, with the cell's relaxation |
| Yb₅Tl₃F₂₄ | Cm | −15.9109 | −3.497 |  | DFT |  |

With these settings the crystal lies 2 meV per atom above a mixture of YbF₃ and TlF₃, so no chemical potentials make it stable. A choice has to be made, and the one made here is to raise every other phase by those 2 meV per atom. The crystal then just touches that mixture, and the potentials can move only as far as the mixture's own can. This describes a metastable crystal that is kept from splitting, and a potential can exceed its pure element's by that much.

Writing Δμ for a potential less the pure element's, the crystal requires 0.1562 Δμ(Yb) + 0.0938 Δμ(Tl) + 0.7500 Δμ(F) = −3.497 eV. The region's corners are these, in eV.

| Δμ(Yb) | Δμ(Tl) | Δμ(F) | Phases that it touches |
|---|---|---|---|
| −17.56 | −8.05 | 0.00 | YbF₃, F, TlF₃ |
| −11.85 | −2.35 | −1.90 | YbF₃, TlF₃, Tl₂F₅ |

Two conditions are followed in full, each the mean of the corners at one extreme. F-rich, where the crystal touches YbF₃, F and TlF₃, has Δμ = −17.56 eV for Yb, −8.05 eV for Tl and 0.00 eV for F. F-poor, where the crystal touches YbF₃, TlF₃ and Tl₂F₅, has Δμ = −11.85 eV for Yb, −2.35 eV for Tl and −1.90 eV for F.

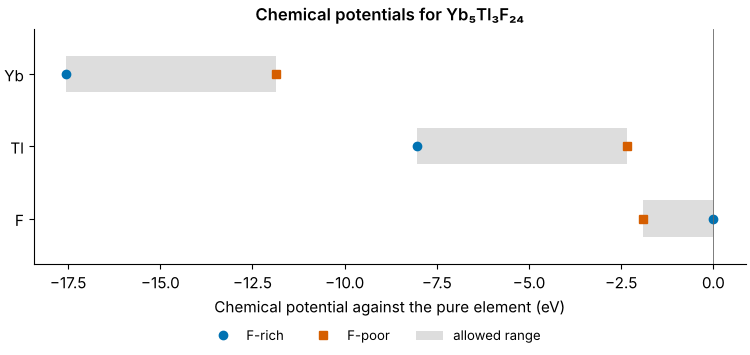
The range over which each element's chemical potential can vary, and its values under the two conditions that are used. The ranges aren't independent, since the potentials must add up to the crystal's own energy.

### Choosing each defect's site

The small cell has 20 distinct sites, and the widest corners of the atoms' Voronoi cells give 42 distinct voids. Its vectors are (4.550, 0.000, −6.074), (−4.569, 0.000, −6.066) and (4.560, 6.812, −0.004) Å.

| Site | Fractional coordinates | In the small cell | Nearest atom (Å) |
|---|---|---|---|
| Yb1 | 0.950 0.183 0.501 | 2 |  |
| Yb2 | 0.496 0.136 0.500 | 2 |  |
| Yb3 | 0.613 0.254 0.000 | 1 |  |
| Tl1 | 0.067 0.301 0.000 | 1 |  |
| Tl2 | 0.568 0.798 0.000 | 1 |  |
| Tl3 | 0.111 0.757 0.000 | 1 |  |
| F1 | 0.213 0.951 0.189 | 2 |  |
| F2 | 0.083 0.887 0.501 | 2 |  |
| F3 | 0.489 0.846 0.315 | 2 |  |
| F4 | 0.902 0.263 0.813 | 2 |  |
| F5 | 0.304 0.030 0.682 | 2 |  |
| F6 | 0.477 0.551 0.000 | 1 |  |
| F7 | 0.966 0.056 0.000 | 1 |  |
| F8 | 0.699 0.772 0.502 | 2 |  |
| F9 | 0.867 0.661 0.000 | 1 |  |
| F10 | 0.362 0.169 0.000 | 1 |  |
| F11 | 0.843 0.993 0.318 | 2 |  |
| F12 | 0.264 0.403 0.811 | 2 |  |
| F13 | 0.660 0.176 0.689 | 2 |  |
| F14 | 0.760 0.904 0.813 | 2 |  |
| void 1 | 0.029 0.514 0.731 | 2 | 1.84 |
| void 2 | 0.597 0.445 0.731 | 2 | 1.84 |
| void 3 | 0.525 0.016 0.732 | 2 | 1.84 |
| void 4 | 0.828 0.214 0.269 | 2 | 1.84 |
| void 5 | 0.211 0.023 0.000 | 1 | 1.8 |
| void 6 | 0.827 0.903 0.000 | 1 | 1.77 |
| void 7 | 0.717 0.519 0.000 | 1 | 1.77 |
| void 8 | 0.232 0.030 0.498 | 2 | 1.77 |
| void 9 | 0.344 0.419 0.499 | 2 | 1.77 |
| void 10 | 0.328 0.409 0.000 | 1 | 1.77 |
| void 11 | 0.980 0.112 0.218 | 2 | 1.73 |
| void 12 | 0.923 0.670 0.781 | 2 | 1.73 |
| void 13 | 0.141 0.267 0.720 | 2 | 1.73 |
| void 14 | 0.423 0.168 0.778 | 2 | 1.72 |
| void 15 | 0.860 0.048 0.722 | 2 | 1.72 |
| void 16 | 0.361 0.044 0.280 | 2 | 1.72 |
| void 17 | 0.077 0.830 0.282 | 2 | 1.72 |
| void 18 | 0.701 0.391 0.780 | 2 | 1.72 |
| void 19 | 0.387 0.048 0.136 | 2 | 1.68 |
| void 20 | 0.222 0.714 0.138 | 2 | 1.68 |
| void 21 | 0.029 0.407 0.858 | 2 | 1.68 |
| void 22 | 0.860 0.074 0.854 | 2 | 1.67 |
| void 23 | 0.372 0.953 0.000 | 1 | 1.62 |
| void 24 | 0.262 0.561 0.000 | 1 | 1.61 |
| void 25 | 0.193 0.483 0.497 | 2 | 1.6 |
| void 26 | 0.796 0.376 0.502 | 2 | 1.6 |
| void 27 | 0.871 0.450 0.000 | 1 | 1.6 |
| void 28 | 0.757 0.058 0.000 | 1 | 1.58 |
| void 29 | 0.406 0.776 0.164 | 2 | 1.58 |
| void 30 | 0.071 0.114 0.837 | 2 | 1.58 |
| void 31 | 0.089 0.596 0.837 | 2 | 1.57 |
| void 32 | 0.322 0.736 0.000 | 1 | 1.56 |
| void 33 | 0.544 0.009 0.000 | 1 | 1.56 |
| void 34 | 0.496 0.321 0.659 | 2 | 1.56 |
| void 35 | 0.977 0.340 0.660 | 2 | 1.56 |
| void 36 | 0.587 0.097 0.841 | 2 | 1.56 |
| void 37 | 0.651 0.163 0.340 | 2 | 1.56 |
| void 38 | 0.134 0.181 0.341 | 2 | 1.56 |
| void 39 | 0.739 0.207 0.504 | 2 | 1.55 |
| void 40 | 0.053 0.509 0.000 | 1 | 1.55 |
| void 41 | 0.018 0.428 0.501 | 2 | 1.55 |
| void 42 | 0.819 0.242 0.000 | 1 | 1.54 |

Every vacancy, interstitial and antisite was first relaxed, shaken and neutral, in the potential PET-OMat, with the far atoms held, and the lowest site of each kind went on to DFT. Cations and anions were put on one another's sites only where their electronegativities are close. Such a potential knows no charge states, so a charged defect may prefer another site. The table gives the energy that it returned for each, in eV, with a star where the relaxation hadn't ended. The perfect supercell's was −704.874.

| Defect | Sites | Chosen |
|---|---|---|
| Yb vacancy | Yb1 −682.811; Yb2 −682.745; Yb3 −682.585 | Yb1 |
| Yb interstitial | void 1 −714.044; void 2 −714.063; void 3 −713.908; void 4 −713.737; void 5 −713.386; void 6 −713.084; void 7 −713.540; void 8 −712.361; void 9 −712.432; void 10 −712.798; void 11 −713.393; void 12 −714.027; void 13 −714.025; void 14 −713.312; void 15 −713.638; void 16 −714.007; void 17 −714.163; void 18 −714.039; void 19 −713.888; void 20 −714.072; void 21 −713.904; void 22 −713.577; void 23 −713.476; void 24 −713.523; void 25 −712.530; void 26 −712.436; void 27 −713.581; void 28 −713.278; void 29 −714.082; void 30 −713.769; void 31 −714.049; void 32 −714.113*; void 33 −713.530; void 34 −714.033; void 35 −713.877; void 36 −713.702; void 37 −713.446; void 38 −713.890; void 39 −712.391; void 40 −713.751; void 41 −713.441; void 42 −713.404* | void 17 |
| Yb-on-Tl antisite | Tl1 −716.848; Tl2 −716.846; Tl3 −716.822 | Tl1 |
| Tl vacancy | Tl1 −694.650; Tl2 −694.774; Tl3 −694.756 | Tl2 |
| Tl interstitial | void 1 −703.581; void 2 −703.623; void 3 −703.779; void 4 −703.374; void 5 −703.195; void 6 −702.981; void 7 −703.071; void 8 −703.527; void 9 −702.526*; void 10 −702.899; void 11 −703.107; void 12 −703.061; void 13 −703.782; void 14 −702.943; void 15 −703.329; void 16 −703.776; void 17 −703.904; void 18 −703.604; void 19 −703.757; void 20 −703.898; void 21 −703.765; void 22 −703.316; void 23 −703.665*; void 24 −703.612; void 25 −702.093; void 26 −702.639*; void 27 −703.791*; void 28 −702.927; void 29 −703.670; void 30 −703.404; void 31 −703.609; void 32 −703.923; void 33 −703.775*; void 34 −703.817; void 35 −703.704; void 36 −703.666; void 37 −703.216*; void 38 −703.712; void 39 −702.898*; void 40 −703.789*; void 41 −702.555; void 42 −702.706* | void 32 |
| Tl-on-Yb antisite | Yb1 −692.900; Yb2 −692.896; Yb3 −692.881 | Yb1 |
| F vacancy | F1 −700.472; F2 −700.244; F3 −700.391; F4 −700.370; F5 −700.402; F6 −700.476; F7 −700.591; F8 −700.282; F9 −700.679; F10 −700.442; F11 −700.330; F12 −700.547; F13 −700.328; F14 −700.319 | F9 |
| F interstitial | void 1 −705.155; void 2 −705.355*; void 3 −705.089; void 4 −705.109; void 5 −705.247; void 6 −705.070; void 7 −705.168; void 8 −705.498; void 9 −705.481; void 10 −705.337; void 11 −705.142; void 12 −705.149; void 13 −705.014*; void 14 −705.115; void 15 −705.195; void 16 −705.337*; void 17 −705.010; void 18 −705.042; void 19 −705.231*; void 20 −705.008; void 21 −705.040; void 22 −705.015; void 23 −705.269; void 24 −705.114; void 25 −705.376; void 26 −705.477; void 27 −705.032; void 28 −705.126; void 29 −705.119; void 30 −705.128; void 31 −705.064; void 32 −705.035; void 33 −705.213; void 34 −705.148; void 35 −705.168; void 36 −705.145*; void 37 −705.195; void 38 −705.078; void 39 −705.282*; void 40 −704.980; void 41 −705.067; void 42 −704.997* | void 8 |

Together these 152 relaxations took 5 min of wall time on 60 CPU cores.

### How a charged supercell is read

A charged supercell has a neutralising background, and its charge meets its own images. The correction is that of Kumagai and Oba: the energy of a point charge's lattice in the permittivity above is taken away, and so is q times the constant by which the potential at the far atoms differs from that point charge's. The scatter about that constant, to which strain, shifted layers and any carrier held far from the defect also add, goes into the error bar. One thing is added to their method. A host atom whose potential misses the far atoms' median by over 1.5 V, and five times their median miss, has usually changed its charge or its bonds. So it and its nearest neighbours aren't counted among the far atoms.

Each defect's orbitals are measured from the perfect supercell's highest filled level, −0.739 eV, after aligning the two cells' mean potentials. Those well inside its gap, which ends at 3.83 eV on this scale, are listed, with the last filled and first empty ones. That highest level isn't E_v, since the supercell's one k-point misses the true band edges. In the same functional those lie at 0.03 and 3.59 eV on this scale. Atoms are numbered as in each supercell.

An orbital spans 1/Σw² atoms, where w are its shares in the atoms' spheres. The perfect supercell's highest filled and lowest empty orbitals span 43.7 and 32.8. A carrier counts as gone to a band if its orbital spans over 40% as many atoms as that band's, and lies no more than 0.35 eV into the gap from it. If the orbital closely resembles the band's own, twice that depth is allowed. An orbital that spans at most 12 atoms, and is centred within 3.2 Å of the defect, always counts as the defect's own. So does one that is mostly on a single ion, or whose band's edge is itself a level of single ions.

### The defects, one by one

Each energy's error bar adds these in quadrature, in this order: its change with the second sampling of k, the charge times the scatter of the far atoms' potentials (in quadrature with 0.054 q² eV for the fitted permittivity), and the energy that the optimiser still expected to gain, or that of the last three steps where a large force was left. The sum goes up to the next 0.01 eV, unless it's within 0.003 eV of the one below, and is never under 0.01 eV. In VASP's lines F is the free energy and E0 the energy without smearing, which is the one used, and the count of steps starts again whenever the program did. Each defect's first charges were guessed from its ions' nominal charges or valence electrons, and go up to three steps towards neutral or just past it. The cheaper defects at least got a further charge where the last was stable and wouldn't repel another carrier, or lost a carrier to a band, and some a second start where two charges had relaxed to different structures. Where a cation can lose or gain a lone pair, a charge two away from the nominal one was also started that way, though its carriers may have ended elsewhere, as its orbitals show. A transition level's error bar is found in the same way, from the difference of its two states' changes with k and from their other parts, over the change of charge.

The nominal charges, +3 for Yb, +3 for Tl and −1 for F, balance the formula and choose the charges and dopants that are tried. They needn't be the ions' real ones.

#### The Yb vacancy, on site Yb1

##### Charge 0

VASP printed this energy after each step of the relaxation, in eV, and then these last iterations.

```
   1 F= -.19796166E+04 E0= -.19796110E+04  d E =-.112718E-01  mag=   -10.0000
   1 F= -.19810067E+04 E0= -.19810019E+04  d E =-.198101E+04  mag=   -10.0000
   2 F= -.19808291E+04 E0= -.19808243E+04  d E =-.198083E+04  mag=   -10.0000
   3 F= -.19812905E+04 E0= -.19812857E+04  d E =-.198129E+04  mag=   -10.0000
   4 F= -.19812184E+04 E0= -.19812136E+04  d E =-.198122E+04  mag=   -10.0000
   5 F= -.19791986E+04 E0= -.19791959E+04  d E =-.197920E+04  mag=   -10.0000
   6 F= -.19811280E+04 E0= -.19811243E+04  d E =-.198113E+04  mag=   -10.0000
   7 F= -.19812790E+04 E0= -.19812752E+04  d E =-.198128E+04  mag=   -10.0000
   8 F= -.19811937E+04 E0= -.19811905E+04  d E =-.198119E+04  mag=   -10.0000
   9 F= -.19793132E+04 E0= -.19793102E+04  d E =-.197931E+04  mag=   -10.0000
  10 F= -.19810164E+04 E0= -.19810140E+04  d E =-.198102E+04  mag=   -10.0000
  11 F= -.19812896E+04 E0= -.19812862E+04  d E =-.198129E+04  mag=   -10.0000
  12 F= -.19812708E+04 E0= -.19812671E+04  d E =-.198127E+04  mag=   -10.0000
   1 F= -.19812844E+04 E0= -.19812809E+04  d E =-.687963E-02  mag=   -10.0000

       N       E                     dE             d eps       ncg     rms          rms(c)
DAV:   1    -0.198128716728E+04   -0.19813E+04   -0.26062E-02  1740   0.966E-01    0.179E+00
DAV:   2    -0.198128305736E+04    0.41099E-02   -0.84236E-03  1680   0.210E-01    0.110E+00
DAV:   3    -0.198128436821E+04   -0.13109E-02   -0.23462E-03  1470   0.167E-01
   1 F= -.19812844E+04 E0= -.19812809E+04  d E =-.687963E-02  mag=   -10.0000

  free  energy   TOTEN  =     -1981.28436821 eV
  energy  without entropy=    -1981.27748858  energy(sigma->0) =    -1981.28092839
```

It has 3 holes more than the nominal charges would give. It started from PET-OMat's structure, with the bonds round one or two ions bent to hold the extra charge, slightly shaken. In 14 steps F fell by 1.67 eV, E0 ended at −1981.2809 eV, and the largest force ended at 0.283 eV/Å. The cell's moment is −10.00 μB, against −4.00 without the defect. The relaxation and the second sampling of k took 333 min of wall time on 60 CPU cores.

Its atoms are F 1 to 96, Yb 97 to 115 and Tl 116 to 127. These are the relaxed atoms nearest to the defect, and any others that moved far, with the moments that VASP found in their spheres.

| Atom | From the defect (Å) | Offset x, y, z (Å) | Moved (Å) | Moment (μB) |
|---|---|---|---|---|
| F20 | 2.20 | −1.33 1.28 −1.19 | 0.11 | −0.30 |
| F9 | 2.23 | −1.29 −1.33 −1.24 | 0.14 | −0.34 |
| F4 | 2.29 | 0.96 2.08 −0.17 | 0.12 | −0.21 |
| F39 | 2.31 | −0.39 −1.23 1.92 | 0.15 | −0.22 |
| F43 | 2.35 | 0.54 −0.03 −2.29 | 0.33 | −0.38 |
| F49 | 2.36 | 0.96 −2.15 −0.19 | 0.13 | −0.08 |
| F18 | 2.42 | −0.45 1.35 1.96 | 0.19 | −0.28 |
| F50 | 2.43 | 2.28 −0.01 0.85 | 0.37 | −0.42 |
| F7 | 3.01 | −2.79 −0.05 1.12 | 0.22 | 0.00 |
| Yb100 | 3.46 | −1.73 −0.02 −3.00 | 0.12 | −0.97 |
| Yb98 | 3.51 | −1.84 −0.03 2.98 | 0.05 | −0.98 |
| F51 | 3.62 | 3.15 −1.25 −1.28 | 0.03 | −0.01 |
| F30 | 3.62 | 3.16 1.21 −1.29 | 0.05 | −0.01 |
| Tl124 | 3.71 | 0.43 −3.35 1.54 | 0.10 | 0.00 |

On the way, 3 of the magnetic ions' moments turned over, so this energy also has that change of spin order in it.

VASP's levels round the last filled one were these, in eV.

```
 spin component 1
 k-point     1 :       0.2300    0.0200   -0.2500
  band No.  band energies     occupation
    632      -0.8827      1.00000
    633      -0.8608      1.00000
    634      -0.8540      1.00000
    635      -0.8317      1.00000
    636      -0.7760      1.00000
    637      -0.6191      0.84008
    638      -0.5909      0.15992
    639      -0.5308      0.00000
    640      -0.4193      0.00000
    641       2.9395      0.00000
    642       3.1667      0.00000
    643       3.3831      0.00000
 spin component 2
 k-point     1 :       0.2300    0.0200   -0.2500
  band No.  band energies     occupation
    642      -0.9624      1.00000
    643      -0.9488      1.00000
    644      -0.9335      1.00000
    645      -0.9091      1.00000
    646      -0.8946      1.00000
    647      -0.8415      1.00000
    648       2.9271      0.00000
    649       3.1583      0.00000
    650       3.3744      0.00000
    651       3.4795      0.00000
    652       3.6131      0.00000
    653       3.6793      0.00000
```

The mean potential at the atoms differs from the perfect cell's so that +0.189 eV is added to each, and the perfect cell's highest filled level, −0.739 eV, is taken away. The shares are from VASP's projections on the atoms.

| Spin | Band | Level (eV) | Filling | Atoms spanned | Largest shares |
|---|---|---|---|---|---|
| up | 636 | 0.15 | 1.00 | 16 | F56 13%, F49 13%, F26 10% |
| up | 637 | 0.31 | 0.84 | 10.1 | F20 25%, F50 12%, F18 8% |
| up | 638 | 0.34 | 0.16 | 5.5 | F18 33%, F39 25%, F20 7% |
| up | 639 | 0.40 | 0.00 | 5.8 | F50 36%, F4 13%, F43 11% |
| up | 640 | 0.51 | 0.00 | 5.8 | F43 28%, F9 23%, F20 18% |
| down | 647 | 0.09 | 1.00 | 7.9 | F26 29%, F56 15%, F90 11% |
| down | 648 | 3.86 | 0.00 | 29.8 | Tl118 9%, Tl127 7%, Tl117 7% |

Some of these orbitals are only partly filled, so a further distortion or another spin state could lower the energy.

E_defect − E_perfect = −1981.2809 − (−2036.5946) = 55.314 eV.

With the second sampling of k the same atoms gave this.

```
   1 F= -.19812242E+04 E0= -.19812197E+04  d E =-.890150E-02  mag=    -0.0000
```

There the difference is −1981.2197 − (−2036.5820) = 55.362 eV. The error bar is √(0.049² + 0.012²), which is rounded to 0.05 eV.

Against the pure elements, with E_F = 0, E_f = 55.314 + (−34.050) = 21.26 ± 0.05 eV. It becomes 21.26 + (−17.56) = 3.71 eV when F-rich and 21.26 + (−11.85) = 9.41 eV when F-poor.

##### Charge −1

VASP printed this energy after each step of the relaxation, in eV, and then these last iterations.

```
   1 F= -.19797888E+04 E0= -.19797887E+04  d E =-.187514E-03  mag=    -4.8737
   1 F= -.19813772E+04 E0= -.19813763E+04  d E =-.198138E+04  mag=    -4.9470
   2 F= -.19816504E+04 E0= -.19816497E+04  d E =-.198165E+04  mag=    -4.9609
   3 F= -.19813487E+04 E0= -.19813487E+04  d E =-.198135E+04  mag=    -5.0000
   4 F= -.19817222E+04 E0= -.19817221E+04  d E =-.198172E+04  mag=    -4.9955
   5 F= -.19818737E+04 E0= -.19818734E+04  d E =-.198187E+04  mag=    -4.9861
   6 F= -.19818236E+04 E0= -.19818233E+04  d E =-.198182E+04  mag=    -4.9840
   7 F= -.19819459E+04 E0= -.19819455E+04  d E =-.198195E+04  mag=    -4.9791
   8 F= -.19819800E+04 E0= -.19819800E+04  d E =-.198198E+04  mag=    -4.9981
   9 F= -.19805840E+04 E0= -.19805837E+04  d E =-.198058E+04  mag=    -5.0152
  10 F= -.19818151E+04 E0= -.19818150E+04  d E =-.198182E+04  mag=    -4.9992
  11 F= -.19819731E+04 E0= -.19819731E+04  d E =-.198197E+04  mag=    -4.9996
  12 F= -.19819759E+04 E0= -.19819759E+04  d E =-.198198E+04  mag=    -5.0000
  13 F= -.19817345E+04 E0= -.19817345E+04  d E =-.198173E+04  mag=    -5.0000
  14 F= -.19819701E+04 E0= -.19819701E+04  d E =-.198197E+04  mag=    -4.9992
  15 F= -.19819979E+04 E0= -.19819979E+04  d E =-.198200E+04  mag=    -4.9970
  16 F= -.19808063E+04 E0= -.19808063E+04  d E =-.198081E+04  mag=    -4.9997
  17 F= -.19818874E+04 E0= -.19818874E+04  d E =-.198189E+04  mag=    -4.9999
  18 F= -.19820025E+04 E0= -.19820025E+04  d E =-.198200E+04  mag=    -4.9988
  19 F= -.19820142E+04 E0= -.19820142E+04  d E =-.198201E+04  mag=    -4.9997
  20 F= -.19818427E+04 E0= -.19818427E+04  d E =-.198184E+04  mag=    -4.9999
  21 F= -.19819984E+04 E0= -.19819983E+04  d E =-.198200E+04  mag=    -4.9989
  22 F= -.19820254E+04 E0= -.19820254E+04  d E =-.198203E+04  mag=    -4.9992
  23 F= -.19817858E+04 E0= -.19817858E+04  d E =-.198179E+04  mag=    -4.9999
  24 F= -.19820127E+04 E0= -.19820127E+04  d E =-.198201E+04  mag=    -4.9993
  25 F= -.19820284E+04 E0= -.19820284E+04  d E =-.198203E+04  mag=    -4.9998
  26 F= -.19818874E+04 E0= -.19818874E+04  d E =-.198189E+04  mag=    -5.0000
  27 F= -.19820200E+04 E0= -.19820200E+04  d E =-.198202E+04  mag=    -5.0000
  28 F= -.19820356E+04 E0= -.19820355E+04  d E =-.198204E+04  mag=    -4.9995
  29 F= -.19816046E+04 E0= -.19816046E+04  d E =-.198160E+04  mag=    -4.9989
  30 F= -.19819954E+04 E0= -.19819953E+04  d E =-.198200E+04  mag=    -4.9965
  31 F= -.19820258E+04 E0= -.19820258E+04  d E =-.198203E+04  mag=    -4.9980
  32 F= -.19820393E+04 E0= -.19820392E+04  d E =-.198204E+04  mag=    -4.9991
  33 F= -.19817142E+04 E0= -.19817142E+04  d E =-.198171E+04  mag=    -5.0000
  34 F= -.19819996E+04 E0= -.19819996E+04  d E =-.198200E+04  mag=    -4.9971
  35 F= -.19820330E+04 E0= -.19820329E+04  d E =-.198203E+04  mag=    -4.9955
   1 F= -.19820455E+04 E0= -.19820453E+04  d E =-.236889E-03  mag=    -4.9950

       N       E                     dE             d eps       ncg     rms          rms(c)
DAV:   1    -0.198204523952E+04   -0.19820E+04   -0.40771E-03  1830   0.522E-01    0.224E-01
DAV:   2    -0.198204538558E+04   -0.14606E-03   -0.15290E-03  1455   0.149E-01    0.283E-01
DAV:   3    -0.198204546256E+04   -0.76985E-04   -0.79634E-04  1455   0.144E-01
   1 F= -.19820455E+04 E0= -.19820453E+04  d E =-.236889E-03  mag=    -4.9950

  free  energy   TOTEN  =     -1982.04546256 eV
  energy  without entropy=    -1982.04522568  energy(sigma->0) =    -1982.04534412
```

It has 2 holes more than the nominal charges would give. It started from the perfect crystal's positions, with the bonds round one or two ions bent to hold the extra charge, slightly shaken. In 37 steps F fell by 2.26 eV, E0 ended at −1982.0453 eV, and the largest force ended at 0.099 eV/Å. The cell's moment is −5.00 μB, against −4.00 without the defect. The relaxation and the second sampling of k took 273 min of wall time on 60 CPU cores.

Its atoms are F 1 to 96, Yb 97 to 115 and Tl 116 to 127. These are the relaxed atoms nearest to the defect, and any others that moved far, with the moments that VASP found in their spheres.

| Atom | From the defect (Å) | Offset x, y, z (Å) | Moved (Å) | Moment (μB) |
|---|---|---|---|---|
| F50 | 2.09 | 1.86 0.00 0.95 | 0.10 | 0.54 |
| F20 | 2.24 | −1.30 1.26 −1.32 | 0.13 | −0.25 |
| F43 | 2.36 | 0.52 −0.05 −2.30 | 0.36 | −0.43 |
| F4 | 2.37 | 0.98 2.15 −0.16 | 0.14 | 0.10 |
| F49 | 2.40 | 0.93 −2.20 −0.21 | 0.10 | 0.05 |
| F9 | 2.41 | −1.46 −1.39 −1.33 | 0.17 | −0.09 |
| F39 | 2.42 | −0.42 −1.33 1.97 | 0.20 | 0.06 |
| F18 | 2.47 | −0.42 1.38 2.01 | 0.24 | 0.07 |
| F7 | 2.94 | −2.75 −0.03 1.06 | 0.16 | 0.00 |
| Yb98 | 3.43 | −1.78 −0.01 2.93 | 0.13 | 0.98 |
| Yb100 | 3.49 | −1.79 −0.06 −3.00 | 0.08 | −0.98 |
| F51 | 3.63 | 3.17 −1.24 −1.27 | 0.03 | 0.00 |
| F30 | 3.64 | 3.19 1.21 −1.27 | 0.04 | 0.00 |
| Yb114 | 3.72 | 0.45 3.33 1.60 | 0.05 | −0.98 |

On the way, 6 of the magnetic ions' moments turned over, so this energy also has that change of spin order in it.

VASP's levels round the last filled one were these, in eV.

```
 spin component 1
 k-point     1 :       0.2300    0.0200   -0.2500
  band No.  band energies     occupation
    635      -0.8559      1.00000
    636      -0.8165      1.00000
    637      -0.7488      1.00000
    638      -0.7305      1.00000
    639      -0.6975      1.00000
    640      -0.6531      1.00000
    641      -0.4307      0.00272
    642       2.9672      0.00000
    643       3.2004      0.00000
    644       3.4006      0.00000
    645       3.5052      0.00000
    646       3.5470      0.00000
 spin component 2
 k-point     1 :       0.2300    0.0200   -0.2500
  band No.  band energies     occupation
    640      -0.8461      1.00000
    641      -0.8286      1.00000
    642      -0.7380      1.00000
    643      -0.6671      1.00000
    644      -0.5959      1.00000
    645      -0.5093      0.99728
    646      -0.3136      0.00000
    647       2.9672      0.00000
    648       3.2086      0.00000
    649       3.4147      0.00000
    650       3.5247      0.00000
    651       3.6580      0.00000
```

The mean potential at the atoms differs from the perfect cell's so that +0.163 eV is added to each, and the perfect cell's highest filled level, −0.739 eV, is taken away. The shares are from VASP's projections on the atoms.

| Spin | Band | Level (eV) | Filling | Atoms spanned | Largest shares |
|---|---|---|---|---|---|
| up | 637 | 0.15 | 1.00 | 6.2 | F39 36%, F7 14%, F18 8% |
| up | 638 | 0.17 | 1.00 | 6.1 | F18 34%, F39 18%, F16 8% |
| up | 639 | 0.20 | 1.00 | 5.2 | F9 41%, F20 7%, F38 6% |
| up | 640 | 0.25 | 1.00 | 3.9 | F18 48%, F7 13%, F86 5% |
| up | 641 | 0.47 | 0.00 | 3.5 | F43 45%, F20 26%, F9 9% |
| down | 642 | 0.16 | 1.00 | 9.1 | F39 23%, Yb98 14%, F18 12% |
| down | 643 | 0.24 | 1.00 | 4 | F39 47%, F7 12%, F18 5% |
| down | 644 | 0.31 | 1.00 | 3.5 | F18 51%, F39 9%, F7 8% |
| down | 645 | 0.39 | 1.00 | 4 | F18 48%, F39 10%, F50 7% |
| down | 646 | 0.59 | 0.00 | 2.8 | F50 57%, F4 11%, F18 8% |

VASP's potentials at the atoms were these, in eV.

```
       1 -81.6549       2 -80.9944       3 -81.3312       4 -81.0737       5 -81.2817
       6 -81.1469       7 -80.5382       8 -81.1221       9 -80.7937      10 -81.6244
      11 -81.2426      12 -80.8510      13 -81.3181      14 -81.0731      15 -81.1960
      16 -81.4961      17 -81.5087      18 -80.3751      19 -80.6373      20 -81.4009
      21 -81.0972      22 -81.3350      23 -81.3525      24 -81.2812      25 -81.5648
      26 -80.8052      27 -81.1530      28 -81.3659      29 -81.3733      30 -81.2529
      31 -80.8958      32 -81.1730      33 -81.2891      34 -81.5953      35 -81.4155
      36 -80.8723      37 -81.3329      38 -81.0194      39 -80.5650      40 -81.6320
      41 -81.3914      42 -81.2788      43 -82.0819      44 -81.3179      45 -81.2768
      46 -81.4329      47 -81.6224      48 -81.2551      49 -81.1607      50 -82.2258
      51 -81.2431      52 -81.4704      53 -81.3987      54 -81.3209      55 -81.0474
      56 -80.9807      57 -81.3249      58 -81.5947      59 -81.4139      60 -80.9872
      61 -81.3641      62 -81.0577      63 -81.4075      64 -81.5675      65 -81.4516
      66 -81.2393      67 -81.0231      68 -81.3395      69 -81.2863      70 -81.4051
      71 -81.4434      72 -81.4301      73 -81.6624      74 -81.0167      75 -81.3510
      76 -81.4205      77 -81.2903      78 -81.2946      79 -80.9356      80 -81.1633
      81 -81.2392      82 -81.4269      83 -81.3384      84 -80.9339      85 -81.4592
      86 -81.0521      87 -81.3506      88 -81.3606      89 -81.4901      90 -81.1306
      91 -80.9630      92 -81.2651      93 -81.1098      94 -81.4552      95 -81.3105
      96 -81.2218      97 -42.5466      98 -42.1898      99 -42.7260     100 -42.4960
     101 -42.7478     102 -42.5886     103 -42.8601     104 -42.7773     105 -42.8440
     106 -42.7360     107 -42.7174     108 -42.7633     109 -42.7275     110 -42.6950
     111 -42.6647     112 -42.6666     113 -42.7165     114 -42.5256     115 -42.7379
     116 -92.7096     117 -92.8199     118 -92.8964     119 -92.6827     120 -92.7920
     121 -92.7983     122 -92.8212     123 -92.7069     124 -92.6436     125 -92.7990
     126 -92.8385     127 -92.8968
```

The point-charge model gives +0.105 eV for the images. Beyond 6.07 Å the 48 far atoms' potentials differ from the model's by +0.166 V, with a scatter of 0.050 V. So E_corr = 0.105 − (−1)(0.166) = +0.271 eV.

E_defect − E_perfect = −1982.0453 − (−2036.5946) = 54.549 eV.

With the second sampling of k the same atoms gave this.

```
   1 F= -.19820157E+04 E0= -.19820157E+04  d E =-.725435E-05  mag=    -1.0000
```

There the difference is −1982.0157 − (−2036.5820) = 54.566 eV. The error bar is √(0.017² + 0.074² + 0.006²), which is rounded to 0.08 eV.

Against the pure elements, with E_F = 0, E_f = 54.549 + (0.271) + (−34.050) + (−1)(−0.710) = 21.48 ± 0.08 eV. It becomes 21.48 + (−17.56) = 3.92 eV when F-rich and 21.48 + (−11.85) = 9.63 eV when F-poor.

##### Charge −3

VASP printed this energy after each step of the relaxation, in eV, and then these last iterations.

```
   1 F= -.19793235E+04 E0= -.19793235E+04  d E =-.757001E-16  mag=    -5.0000
   1 F= -.19822236E+04 E0= -.19822236E+04  d E =-.198222E+04  mag=    -5.0000
   2 F= -.19826863E+04 E0= -.19826863E+04  d E =-.198269E+04  mag=    -5.0000
   3 F= -.19826973E+04 E0= -.19826973E+04  d E =-.198270E+04  mag=    -5.0000
   4 F= -.19828064E+04 E0= -.19828064E+04  d E =-.198281E+04  mag=    -5.0000
   5 F= -.19822056E+04 E0= -.19822056E+04  d E =-.198221E+04  mag=    -5.0000
   6 F= -.19829324E+04 E0= -.19829324E+04  d E =-.198293E+04  mag=    -5.0000
   7 F= -.19829222E+04 E0= -.19829222E+04  d E =-.198292E+04  mag=    -5.0000
   8 F= -.19820722E+04 E0= -.19820722E+04  d E =-.198207E+04  mag=    -5.0000
   9 F= -.19829151E+04 E0= -.19829151E+04  d E =-.198292E+04  mag=    -5.0000
  10 F= -.19829623E+04 E0= -.19829623E+04  d E =-.198296E+04  mag=    -5.0000
  11 F= -.19821191E+04 E0= -.19821191E+04  d E =-.198212E+04  mag=    -5.0000
  12 F= -.19829754E+04 E0= -.19829754E+04  d E =-.198298E+04  mag=    -5.0000
  13 F= -.19829840E+04 E0= -.19829840E+04  d E =-.198298E+04  mag=    -5.0000
  14 F= -.19823721E+04 E0= -.19823721E+04  d E =-.198237E+04  mag=    -5.0000
   1 F= -.19830364E+04 E0= -.19830364E+04  d E =-.761216E-80  mag=    -5.0000

       N       E                     dE             d eps       ncg     rms          rms(c)
DAV:   1    -0.198303620587E+04   -0.19830E+04   -0.68392E-03  2205   0.504E-01    0.265E-01
DAV:   2    -0.198303636068E+04   -0.15480E-03   -0.15536E-03  1515   0.160E-01    0.273E-01
DAV:   3    -0.198303642179E+04   -0.61117E-04   -0.60621E-04  1410   0.105E-01
   1 F= -.19830364E+04 E0= -.19830364E+04  d E =-.761216E-80  mag=    -5.0000

  free  energy   TOTEN  =     -1983.03642179 eV
  energy  without entropy=    -1983.03642179  energy(sigma->0) =    -1983.03642179
```

At this charge every ion could keep its nominal one. It started from the perfect crystal's positions, slightly shaken. In 16 steps F fell by 3.71 eV, E0 ended at −1983.0364 eV, and the largest force ended at 0.258 eV/Å. The cell's moment is −5.00 μB, against −4.00 without the defect. The relaxation took 390 min of wall time on 60 CPU cores.

Its atoms are F 1 to 96, Yb 97 to 115 and Tl 116 to 127. These are the relaxed atoms nearest to the defect, and any others that moved far, with the moments that VASP found in their spheres.

| Atom | From the defect (Å) | Offset x, y, z (Å) | Moved (Å) | Moment (μB) |
|---|---|---|---|---|
| F20 | 2.39 | −1.54 1.32 −1.27 | 0.17 | 0.00 |
| F49 | 2.42 | 0.88 −2.24 −0.25 | 0.12 | 0.00 |
| F4 | 2.42 | 0.92 2.23 −0.25 | 0.16 | 0.00 |
| F39 | 2.43 | −0.41 −1.34 1.99 | 0.21 | 0.00 |
| F18 | 2.44 | −0.40 1.35 1.99 | 0.21 | 0.00 |
| F9 | 2.44 | −1.54 −1.38 −1.29 | 0.20 | 0.00 |
| F43 | 2.51 | 0.52 0.01 −2.46 | 0.49 | 0.00 |
| F50 | 2.62 | 2.47 −0.03 0.89 | 0.53 | 0.00 |
| F7 | 2.98 | −2.78 −0.02 1.07 | 0.19 | 0.00 |
| Yb100 | 3.39 | −1.69 −0.03 −2.94 | 0.17 | −0.98 |
| Yb98 | 3.39 | −1.78 0.00 2.89 | 0.17 | −0.98 |
| Yb114 | 3.69 | 0.43 3.31 1.57 | 0.09 | 0.98 |
| F51 | 3.70 | 3.20 −1.26 −1.37 | 0.13 | 0.00 |
| Tl124 | 3.71 | 0.38 −3.34 1.57 | 0.09 | 0.00 |

On the way, 4 of the magnetic ions' moments turned over, so this energy also has that change of spin order in it.

VASP's levels round the last filled one were these, in eV.

```
 spin component 1
 k-point     1 :       0.2300    0.0200   -0.2500
  band No.  band energies     occupation
    636      -0.6047      1.00000
    637      -0.5598      1.00000
    638      -0.5366      1.00000
    639      -0.5247      1.00000
    640      -0.4865      1.00000
    641      -0.3941      1.00000
    642       2.9560      0.00000
    643       3.1847      0.00000
    644       3.3972      0.00000
    645       3.5123      0.00000
    646       3.5658      0.00000
    647       3.5827      0.00000
 spin component 2
 k-point     1 :       0.2300    0.0200   -0.2500
  band No.  band energies     occupation
    641      -0.5919      1.00000
    642      -0.5738      1.00000
    643      -0.5418      1.00000
    644      -0.5307      1.00000
    645      -0.4784      1.00000
    646      -0.4046      1.00000
    647       2.9528      0.00000
    648       3.1824      0.00000
    649       3.4013      0.00000
    650       3.5078      0.00000
    651       3.5925      0.00000
    652       3.6287      0.00000
```

The mean potential at the atoms differs from the perfect cell's so that +0.123 eV is added to each, and the perfect cell's highest filled level, −0.739 eV, is taken away. The shares are from VASP's projections on the atoms.

| Spin | Band | Level (eV) | Filling | Atoms spanned | Largest shares |
|---|---|---|---|---|---|
| up | 636 | 0.26 | 1.00 | 5 | F50 41%, F72 10%, F69 10% |
| up | 637 | 0.30 | 1.00 | 3.4 | F18 53%, F39 8%, Yb98 6% |
| up | 638 | 0.32 | 1.00 | 4.4 | F43 44%, F9 11%, F20 11% |
| up | 639 | 0.34 | 1.00 | 3.9 | F18 47%, F39 16%, F16 4% |
| up | 640 | 0.38 | 1.00 | 3 | F50 56%, F69 10%, F72 8% |
| up | 641 | 0.47 | 1.00 | 3.2 | F43 54%, F20 12%, F9 9% |
| up | 642 | 3.82 | 0.00 | 30.2 | Tl127 9%, Tl125 7%, Tl118 6% |
| down | 641 | 0.27 | 1.00 | 4.6 | F50 44%, F69 11%, F72 9% |
| down | 642 | 0.29 | 1.00 | 2.8 | F18 59%, F39 5%, F86 4% |
| down | 643 | 0.32 | 1.00 | 4.7 | F43 43%, F20 11%, F9 11% |
| down | 644 | 0.33 | 1.00 | 4.1 | F18 45%, F39 19%, F16 4% |
| down | 645 | 0.38 | 1.00 | 3 | F50 56%, F69 9%, F72 8% |
| down | 646 | 0.46 | 1.00 | 3.4 | F43 52%, F20 13%, F9 9% |
| down | 647 | 3.81 | 0.00 | 30 | Tl127 9%, Tl125 7%, Tl118 6% |

VASP's potentials at the atoms were these, in eV.

```
       1 -81.7572       2 -81.0230       3 -81.3651       4 -80.6095       5 -81.3166
       6 -81.3117       7 -80.8084       8 -81.2265       9 -80.4924      10 -81.5807
      11 -81.2765      12 -80.5654      13 -81.3371      14 -81.1823      15 -81.2857
      16 -81.5669      17 -81.5458      18 -80.1339      19 -80.7417      20 -80.4356
      21 -81.1776      22 -81.0808      23 -81.3996      24 -81.2972      25 -81.6532
      26 -80.6604      27 -81.3145      28 -81.4248      29 -81.5108      30 -81.0983
      31 -81.0525      32 -81.2887      33 -81.2908      34 -81.6585      35 -81.5356
      36 -80.8940      37 -81.4044      38 -80.9145      39 -80.3856      40 -81.5106
      41 -81.3075      42 -81.2040      43 -80.0352      44 -81.3117      45 -81.0990
      46 -81.4317      47 -81.4345      48 -81.2473      49 -81.0077      50 -80.0915
      51 -81.1833      52 -81.5348      53 -81.3064      54 -81.2736      55 -80.7289
      56 -80.9818      57 -81.4587      58 -81.5017      59 -81.6051      60 -80.7384
      61 -81.5141      62 -81.1109      63 -81.3894      64 -81.5561      65 -81.4646
      66 -81.3166      67 -81.0118      68 -81.4626      69 -81.0012      70 -81.5792
      71 -81.5126      72 -81.1660      73 -81.6724      74 -81.1301      75 -81.2620
      76 -81.5465      77 -81.1476      78 -81.4036      79 -80.9540      80 -81.0744
      81 -81.2927      82 -81.4475      83 -81.2129      84 -81.0066      85 -81.2884
      86 -81.1436      87 -81.4790      88 -81.4259      89 -81.6678      90 -81.2231
      91 -80.8860      92 -81.3046      93 -81.0662      94 -81.5067      95 -81.3295
      96 -81.2455      97 -42.6703      98 -42.3007      99 -42.8250     100 -42.3913
     101 -42.7762     102 -42.6363     103 -42.5053     104 -42.7826     105 -42.6514
     106 -42.8203     107 -42.5322     108 -42.8402     109 -42.6873     110 -42.6921
     111 -42.6941     112 -42.6364     113 -42.7581     114 -42.5339     115 -42.7781
     116 -92.6890     117 -92.9319     118 -92.9523     119 -92.7093     120 -92.9528
     121 -92.8206     122 -92.9449     123 -92.7621     124 -92.7098     125 -92.9792
     126 -92.7309     127 -93.0017
```

The point-charge model gives +0.948 eV for the images. Beyond 6.07 Å the 47 far atoms' potentials differ from the model's by +0.158 V, with a scatter of 0.088 V. So E_corr = 0.948 − (−3)(0.158) = +1.422 eV.

E_defect − E_perfect = −1983.0364 − (−2036.5946) = 53.558 eV.

The error bar lacks the part for the sampling of k, which wasn't measured. The error bar is √(0.000² + 0.556² + 0.061²), which is rounded to 0.56 eV.

Against the pure elements, with E_F = 0, E_f = 53.558 + (1.422) + (−34.050) + (−3)(−0.710) = 23.06 ± 0.56 eV. It becomes 23.06 + (−17.56) = 5.50 eV when F-rich and 23.06 + (−11.85) = 11.21 eV when F-poor.

##### Its transition levels

Its lowest states cross where E_F = (21.48 − (21.26))/1 = 0.22 eV, from 0 to −1 and E_F = (23.06 − (21.48))/2 = 0.79 eV, from −1 to −3. This leaves out charges −2 and +1, for which no run reached a usable energy, and which could add a level or replace one.

#### The Yb interstitial, from void 17

##### Charge +3

VASP printed this energy after each step of the relaxation, in eV, and then these last iterations.

```
   1 F= -.20798449E+04 E0= -.20798449E+04  d E =-.568019E-07  mag=    -5.0000
   1 F= -.20825251E+04 E0= -.20825251E+04  d E =-.208253E+04  mag=    -5.0000
   2 F= -.20831115E+04 E0= -.20831115E+04  d E =-.208311E+04  mag=    -5.0000
   3 F= -.20832958E+04 E0= -.20832958E+04  d E =-.208330E+04  mag=    -5.0000
   4 F= -.20833494E+04 E0= -.20833494E+04  d E =-.208335E+04  mag=    -5.0000
   5 F= -.20833928E+04 E0= -.20833928E+04  d E =-.208339E+04  mag=    -5.0000
   6 F= -.20832016E+04 E0= -.20832016E+04  d E =-.208320E+04  mag=    -5.0000
   7 F= -.20834361E+04 E0= -.20834361E+04  d E =-.208344E+04  mag=    -5.0000
   8 F= -.20834135E+04 E0= -.20834135E+04  d E =-.208341E+04  mag=    -5.0000
   9 F= -.20834695E+04 E0= -.20834695E+04  d E =-.208347E+04  mag=    -5.0000
  10 F= -.20834977E+04 E0= -.20834977E+04  d E =-.208350E+04  mag=    -5.0000
  11 F= -.20835133E+04 E0= -.20835133E+04  d E =-.208351E+04  mag=    -5.0000
  12 F= -.20834851E+04 E0= -.20834851E+04  d E =-.208349E+04  mag=    -5.0000
  13 F= -.20835179E+04 E0= -.20835179E+04  d E =-.208352E+04  mag=    -5.0000
  14 F= -.20835286E+04 E0= -.20835286E+04  d E =-.208353E+04  mag=    -5.0000
  15 F= -.20834749E+04 E0= -.20834749E+04  d E =-.208347E+04  mag=    -5.0000
  16 F= -.20835365E+04 E0= -.20835365E+04  d E =-.208354E+04  mag=    -5.0000
  17 F= -.20835318E+04 E0= -.20835318E+04  d E =-.208353E+04  mag=    -5.0000
  18 F= -.20835464E+04 E0= -.20835464E+04  d E =-.208355E+04  mag=    -5.0000
  19 F= -.20831460E+04 E0= -.20831460E+04  d E =-.208315E+04  mag=    -5.0000
  20 F= -.20835447E+04 E0= -.20835447E+04  d E =-.208354E+04  mag=    -5.0000
  21 F= -.20835601E+04 E0= -.20835601E+04  d E =-.208356E+04  mag=    -5.0000
  22 F= -.20832133E+04 E0= -.20832133E+04  d E =-.208321E+04  mag=    -5.0000
  23 F= -.20835461E+04 E0= -.20835461E+04  d E =-.208355E+04  mag=    -5.0000
  24 F= -.20835724E+04 E0= -.20835724E+04  d E =-.208357E+04  mag=    -5.0000
  25 F= -.20834206E+04 E0= -.20834206E+04  d E =-.208342E+04  mag=    -5.0000
  26 F= -.20835805E+04 E0= -.20835805E+04  d E =-.208358E+04  mag=    -5.0000
  27 F= -.20835932E+04 E0= -.20835932E+04  d E =-.208359E+04  mag=    -5.0000
  28 F= -.20834682E+04 E0= -.20834682E+04  d E =-.208347E+04  mag=    -5.0000
  29 F= -.20836080E+04 E0= -.20836080E+04  d E =-.208361E+04  mag=    -5.0000
  30 F= -.20836263E+04 E0= -.20836263E+04  d E =-.208363E+04  mag=    -5.0000
  31 F= -.20832297E+04 E0= -.20832297E+04  d E =-.208323E+04  mag=    -5.0000
  32 F= -.20836392E+04 E0= -.20836392E+04  d E =-.208364E+04  mag=    -5.0000
  33 F= -.20836507E+04 E0= -.20836507E+04  d E =-.208365E+04  mag=    -5.0000
  34 F= -.20833615E+04 E0= -.20833615E+04  d E =-.208336E+04  mag=    -5.0000
  35 F= -.20836483E+04 E0= -.20836483E+04  d E =-.208365E+04  mag=    -5.0000
  36 F= -.20836517E+04 E0= -.20836517E+04  d E =-.208365E+04  mag=    -5.0000
   1 F= -.20836530E+04 E0= -.20836530E+04  d E =-.192829E-18  mag=    -5.0000

       N       E                     dE             d eps       ncg     rms          rms(c)
DAV:   1    -0.208365292815E+04   -0.20837E+04   -0.28498E-04  1500   0.225E-01    0.105E-01
DAV:   2    -0.208365294723E+04   -0.19078E-04   -0.18408E-04  1470   0.541E-02    0.873E-02
DAV:   3    -0.208365295463E+04   -0.74001E-05   -0.67080E-05  1470   0.330E-02
   1 F= -.20836530E+04 E0= -.20836530E+04  d E =-.192829E-18  mag=    -5.0000

  free  energy   TOTEN  =     -2083.65295463 eV
  energy  without entropy=    -2083.65295463  energy(sigma->0) =    -2083.65295463
```

At this charge every ion could keep its nominal one. It started from PET-OMat's structure, slightly shaken. In 38 steps F fell by 3.81 eV, E0 ended at −2083.6530 eV, and the largest force ended at 0.170 eV/Å. The cell's moment is −5.00 μB, against −4.00 without the defect. The relaxation took 390 min of wall time on 60 CPU cores.

Its atoms are F 1 to 96, Yb 97 to 117 and Tl 118 to 129. These are the relaxed atoms nearest to the defect, and any others that moved far, with the moments that VASP found in their spheres.

| Atom | From the defect (Å) | Offset x, y, z (Å) | Moved (Å) | Moment (μB) |
|---|---|---|---|---|
| Yb117 (the defect's) | 0.00 | 0.00 0.00 0.00 |  | −0.98 |
| F8 | 2.07 | 1.21 −1.45 −0.85 | 0.44 | 0.00 |
| F17 | 2.07 | −0.20 0.38 2.03 | 0.56 | 0.00 |
| F1 | 2.08 | −1.38 0.02 −1.56 | 0.22 | 0.00 |
| F2 | 2.11 | −0.26 2.09 0.01 | 0.20 | 0.00 |
| F21 | 2.14 | 1.94 0.76 0.49 | 0.15 | 0.00 |
| F40 | 2.25 | −0.43 −1.87 1.17 | 0.90 | 0.00 |
| F3 | 2.46 | 0.96 0.83 −2.10 | 0.33 | 0.00 |
| F87 | 2.52 | −2.35 0.67 0.63 | 0.28 | 0.00 |
| F34 | 3.10 | −1.37 −2.48 −1.25 | 0.21 | 0.00 |
| Tl120 | 3.13 | −2.58 −1.62 0.71 | 0.96 | 0.00 |
| F14 | 3.16 | 1.96 −1.19 2.18 | 0.34 | 0.00 |
| Tl119 | 3.17 | −0.03 −1.53 −2.78 | 0.35 | 0.00 |
| Yb116 | 3.28 | 0.80 2.35 2.14 | 0.45 | 0.98 |
| F84 | 3.98 | −1.20 2.33 2.99 | 0.31 | 0.00 |
| F59 | 4.21 | −4.02 −1.07 −0.64 | 0.40 | 0.00 |

On the way, 11 of the magnetic ions' moments turned over, so this energy also has that change of spin order in it.

VASP's levels round the last filled one were these, in eV.

```
 spin component 1
 k-point     1 :       0.2300    0.0200   -0.2500
  band No.  band energies     occupation
    657      -0.6198      1.00000
    658      -0.6132      1.00000
    659      -0.5947      1.00000
    660      -0.5677      1.00000
    661      -0.5261      1.00000
    662      -0.4248      1.00000
    663       3.1115      0.00000
    664       3.4370      0.00000
    665       3.5786      0.00000
    666       3.6313      0.00000
    667       3.7858      0.00000
    668       3.8530      0.00000
 spin component 2
 k-point     1 :       0.2300    0.0200   -0.2500
  band No.  band energies     occupation
    662      -0.6147      1.00000
    663      -0.6097      1.00000
    664      -0.5899      1.00000
    665      -0.5654      1.00000
    666      -0.5203      1.00000
    667      -0.4026      1.00000
    668       3.1155      0.00000
    669       3.4466      0.00000
    670       3.5957      0.00000
    671       3.7952      0.00000
    672       3.8564      0.00000
    673       3.9135      0.00000
```

The mean potential at the atoms differs from the perfect cell's so that −0.087 eV is added to each, and the perfect cell's highest filled level, −0.739 eV, is taken away. The shares are from VASP's projections on the atoms.

| Spin | Band | Level (eV) | Filling | Atoms spanned | Largest shares |
|---|---|---|---|---|---|
| up | 661 | 0.13 | 1.00 | 13.5 | F79 17%, F91 14%, F74 9% |
| up | 662 | 0.23 | 1.00 | 2.8 | F84 58%, F17 7%, F54 6% |
| up | 663 | 3.76 | 0.00 | 19.4 | Tl120 17%, Tl119 9%, Tl127 6% |
| down | 666 | 0.13 | 1.00 | 9.7 | F79 28%, F96 7%, F93 7% |
| down | 667 | 0.25 | 1.00 | 2.8 | F84 58%, F17 7%, Yb113 6% |
| down | 668 | 3.77 | 0.00 | 19.1 | Tl120 17%, Tl119 9%, Tl127 6% |

VASP's potentials at the atoms were these, in eV.

```
       1 -81.6536       2 -81.3881       3 -81.0261       4 -80.9430       5 -80.9569
       6 -80.7731       7 -80.7281       8 -81.7646       9 -81.0832      10 -81.5849
      11 -81.2029      12 -80.9088      13 -80.7178      14 -80.8184      15 -80.8085
      16 -81.3416      17 -81.8048      18 -80.7312      19 -80.7254      20 -80.8071
      21 -81.9962      22 -81.6421      23 -81.0634      24 -81.1275      25 -81.2094
      26 -80.7917      27 -81.1138      28 -80.9841      29 -81.0144      30 -81.1094
      31 -80.6777      32 -80.6808      33 -80.8506      34 -81.1351      35 -81.2770
      36 -80.6070      37 -80.9701      38 -80.7741      39 -80.8060      40 -81.6350
      41 -81.3678      42 -80.8515      43 -80.4878      44 -81.1843      45 -80.7201
      46 -81.2403      47 -80.9977      48 -82.0516      49 -81.1922      50 -80.5600
      51 -81.0449      52 -80.8855      53 -80.8101      54 -80.9355      55 -80.7678
      56 -80.8303      57 -80.8769      58 -81.1711      59 -82.2893      60 -80.5130
      61 -81.1416      62 -80.8419      63 -81.0426      64 -81.1399      65 -81.2305
      66 -80.8429      67 -80.5779      68 -81.1775      69 -80.9497      70 -81.2861
      71 -81.4742      72 -80.8952      73 -81.3757      74 -80.4757      75 -80.7689
      76 -81.0942      77 -81.0590      78 -80.8985      79 -80.3459      80 -80.7783
      81 -80.7633      82 -81.1712      83 -81.0408      84 -80.2166      85 -81.5763
      86 -80.8017      87 -81.6141      88 -81.1456      89 -81.3263      90 -80.7355
      91 -80.3783      92 -81.0494      93 -80.7068      94 -81.3027      95 -81.2193
      96 -80.7632      97 -42.2795      98 -42.3393      99 -42.3680     100 -42.4909
     101 -42.3945     102 -42.2385     103 -42.4127     104 -42.4060     105 -42.2739
     106 -42.2375     107 -42.5378     108 -42.4864     109 -42.4502     110 -42.4400
     111 -42.1363     112 -42.1757     113 -42.0398     114 -42.3360     115 -42.2608
     116 -42.4523     117 -42.6945     118 -92.5667     119 -92.6794     120 -93.0687
     121 -92.3559     122 -92.3453     123 -92.3018     124 -92.3899     125 -92.3861
     126 -92.3163     127 -92.4946     128 -92.5445     129 -92.4934
```

The point-charge model gives +0.948 eV for the images. Beyond 6.07 Å the 52 far atoms' potentials differ from the model's by −0.082 V, with a scatter of 0.127 V. So E_corr = 0.948 − (+3)(−0.082) = +1.194 eV.

E_defect − E_perfect = −2083.6530 − (−2036.5946) = −47.058 eV.

The error bar lacks the part for the sampling of k, which wasn't measured. The error bar is √(0.000² + 0.619² + 0.039²), which is rounded to 0.62 eV.

Against the pure elements, with E_F = 0, E_f = −47.058 + (1.194) − (−34.050) + (+3)(−0.710) = −13.94 ± 0.62 eV. It becomes −13.94 − (−17.56) = 3.61 eV when F-rich and −13.94 − (−11.85) = −2.09 eV when F-poor.

##### Charge +2

VASP printed this energy after each step of the relaxation, in eV, and then these last iterations.

```
   1 F= -.20788984E+04 E0= -.20788984E+04  d E =-.710014E-73  mag=    -2.0000
   1 F= -.20805061E+04 E0= -.20805061E+04  d E =-.208051E+04  mag=    -2.0000
   2 F= -.20808684E+04 E0= -.20808684E+04  d E =-.208087E+04  mag=    -2.0000
   3 F= -.20809534E+04 E0= -.20809534E+04  d E =-.208095E+04  mag=    -2.0000
   4 F= -.20809736E+04 E0= -.20809736E+04  d E =-.208097E+04  mag=    -2.0000
   5 F= -.20809161E+04 E0= -.20809161E+04  d E =-.208092E+04  mag=    -2.0000
   6 F= -.20809907E+04 E0= -.20809907E+04  d E =-.208099E+04  mag=    -2.0000
   7 F= -.20809954E+04 E0= -.20809954E+04  d E =-.208100E+04  mag=    -2.0000
   8 F= -.20810117E+04 E0= -.20810117E+04  d E =-.208101E+04  mag=    -2.0000
   9 F= -.20808902E+04 E0= -.20808902E+04  d E =-.208089E+04  mag=    -2.0000
  10 F= -.20810135E+04 E0= -.20810135E+04  d E =-.208101E+04  mag=    -2.0000
  11 F= -.20810029E+04 E0= -.20810029E+04  d E =-.208100E+04  mag=    -2.0000
  12 F= -.20810103E+04 E0= -.20810103E+04  d E =-.208101E+04  mag=    -2.0000
  13 F= -.20804600E+04 E0= -.20804600E+04  d E =-.208046E+04  mag=    -2.0000
  14 F= -.20810092E+04 E0= -.20810092E+04  d E =-.208101E+04  mag=    -2.0000
  15 F= -.20810204E+04 E0= -.20810204E+04  d E =-.208102E+04  mag=    -2.0000
  16 F= -.20806369E+04 E0= -.20806369E+04  d E =-.208064E+04  mag=    -2.0000
  17 F= -.20809999E+04 E0= -.20809999E+04  d E =-.208100E+04  mag=    -2.0000
  18 F= -.20810273E+04 E0= -.20810273E+04  d E =-.208103E+04  mag=    -2.0000
  19 F= -.20810270E+04 E0= -.20810270E+04  d E =-.208103E+04  mag=    -2.0000
  20 F= -.20809639E+04 E0= -.20809639E+04  d E =-.208096E+04  mag=    -2.0000
  21 F= -.20810222E+04 E0= -.20810222E+04  d E =-.208102E+04  mag=    -2.0000
  22 F= -.20810268E+04 E0= -.20810268E+04  d E =-.208103E+04  mag=    -2.0000
  23 F= -.20810039E+04 E0= -.20810039E+04  d E =-.208100E+04  mag=    -2.0000
  24 F= -.20810243E+04 E0= -.20810243E+04  d E =-.208102E+04  mag=    -2.0000
  25 F= -.20810296E+04 E0= -.20810296E+04  d E =-.208103E+04  mag=    -2.0000
   1 F= -.20810304E+04 E0= -.20810304E+04  d E =-.304251E-17  mag=    -2.0000

       N       E                     dE             d eps       ncg     rms          rms(c)
DAV:   1    -0.208103033926E+04   -0.20810E+04   -0.17334E-04  1470   0.249E-01    0.634E-02
DAV:   2    -0.208103035967E+04   -0.20407E-04   -0.19960E-04  1425   0.554E-02    0.809E-02
DAV:   3    -0.208103036719E+04   -0.75200E-05   -0.71822E-05  1425   0.379E-02
   1 F= -.20810304E+04 E0= -.20810304E+04  d E =-.304251E-17  mag=    -2.0000

  free  energy   TOTEN  =     -2081.03036719 eV
  energy  without entropy=    -2081.03036719  energy(sigma->0) =    -2081.03036719
```

It has 1 electron more than the nominal charges would give. It started from PET-OMat's structure, with the bonds round one or two ions bent to hold the extra charge, slightly shaken. In 27 steps F fell by 2.13 eV, E0 ended at −2081.0304 eV, and the largest force ended at 0.121 eV/Å. The cell's moment is −2.00 μB, against −4.00 without the defect. The relaxation and the second sampling of k took 276 min of wall time on 60 CPU cores.

Its atoms are F 1 to 96, Yb 97 to 117 and Tl 118 to 129. These are the relaxed atoms nearest to the defect, and any others that moved far, with the moments that VASP found in their spheres.

| Atom | From the defect (Å) | Offset x, y, z (Å) | Moved (Å) | Moment (μB) |
|---|---|---|---|---|
| Yb117 (the defect's) | 0.00 | 0.00 0.00 0.00 |  | −0.94 |
| F1 | 2.05 | −1.37 −0.27 −1.51 | 0.35 | 0.02 |
| F2 | 2.06 | −0.19 2.04 0.16 | 0.25 | 0.00 |
| F17 | 2.07 | −0.12 −0.02 2.06 | 0.34 | 0.01 |
| F8 | 2.08 | 1.13 −1.66 −0.53 | 0.25 | 0.00 |
| F21 | 2.17 | 1.97 0.59 0.68 | 0.15 | 0.00 |
| F3 | 2.24 | 1.01 0.66 −1.89 | 0.36 | 0.00 |
| F87 | 2.49 | −2.29 0.70 0.70 | 0.25 | 0.05 |
| Tl120 | 2.98 | −2.20 −1.82 0.86 | 0.66 | 0.41 |
| Tl119 | 3.19 | 0.03 −1.79 −2.63 | 0.40 | 0.01 |
| Yb116 | 3.22 | 0.85 2.11 2.28 | 0.41 | 0.98 |
| Yb107 | 3.30 | −2.34 2.07 −1.06 | 0.36 | −0.98 |
| F40 | 3.31 | −0.13 −2.73 1.86 | 0.13 | 0.05 |
| F34 | 3.36 | −1.22 −2.88 −1.23 | 0.07 | 0.04 |
| F85 | 4.09 | −2.29 −1.54 3.02 | 0.34 | 0.09 |

On the way, 12 of the magnetic ions' moments turned over, so this energy also has that change of spin order in it.

These pairs are much closer than any of their kind in the perfect crystal: Tl–Yb at 2.98 Å.

VASP's levels round the last filled one were these, in eV.

```
 spin component 1
 k-point     1 :       0.2300    0.0200   -0.2500
  band No.  band energies     occupation
    659      -0.6190      1.00000
    660      -0.5876      1.00000
    661      -0.5705      1.00000
    662      -0.5522      1.00000
    663      -0.5460      1.00000
    664       1.8735      1.00000
    665       3.3325      0.00000
    666       3.5023      0.00000
    667       3.5452      0.00000
    668       3.7602      0.00000
    669       3.8186      0.00000
    670       3.8840      0.00000
 spin component 2
 k-point     1 :       0.2300    0.0200   -0.2500
  band No.  band energies     occupation
    661      -0.6190      1.00000
    662      -0.6094      1.00000
    663      -0.5879      1.00000
    664      -0.5633      1.00000
    665      -0.5490      1.00000
    666      -0.5369      1.00000
    667       2.6410      0.00000
    668       3.3626      0.00000
    669       3.5422      0.00000
    670       3.7307      0.00000
    671       3.7744      0.00000
    672       3.8532      0.00000
```

The mean potential at the atoms differs from the perfect cell's so that −0.101 eV is added to each, and the perfect cell's highest filled level, −0.739 eV, is taken away. The shares are from VASP's projections on the atoms.

| Spin | Band | Level (eV) | Filling | Atoms spanned | Largest shares |
|---|---|---|---|---|---|
| up | 664 | 2.51 | 1.00 | 4.3 | Tl120 46%, F85 9%, F59 7% |
| up | 665 | 3.97 | 0.00 | 29.2 | Tl123 9%, Tl119 7%, Tl129 6% |
| down | 666 | 0.10 | 1.00 | 15.3 | F43 16%, F84 13%, F47 10% |
| down | 667 | 3.28 | 0.00 | 4.5 | Tl120 45%, F85 8%, F59 6% |

VASP's potentials at the atoms were these, in eV.

```
       1 -81.5888       2 -81.6035       3 -81.4640       4 -80.9184       5 -81.0118
       6 -80.7545       7 -80.9058       8 -81.8674       9 -81.0762      10 -81.6015
      11 -81.2517      12 -80.9827      13 -80.9531      14 -80.6816      15 -80.8643
      16 -81.2387      17 -81.9046      18 -80.7284      19 -80.7182      20 -80.7451
      21 -82.0735      22 -81.1684      23 -81.1432      24 -81.1878      25 -81.2638
      26 -80.6231      27 -81.1294      28 -81.0426      29 -81.0991      30 -80.9568
      31 -80.5842      32 -80.5592      33 -80.9876      34 -81.1683      35 -81.2604
      36 -80.6477      37 -80.9017      38 -80.7280      39 -80.8220      40 -80.9525
      41 -81.3829      42 -80.8358      43 -80.4367      44 -81.3132      45 -80.7439
      46 -81.2857      47 -80.8532      48 -81.7014      49 -81.2468      50 -80.5693
      51 -81.0023      52 -80.9979      53 -80.8604      54 -81.0097      55 -80.9709
      56 -80.6575      57 -80.8828      58 -81.1982      59 -81.5322      60 -80.5407
      61 -81.0727      62 -80.8134      63 -80.9423      64 -81.2362      65 -81.2650
      66 -80.9252      67 -80.4993      68 -81.3896      69 -80.9653      70 -81.2540
      71 -81.2026      72 -80.9763      73 -81.3549      74 -80.5892      75 -80.8163
      76 -80.9172      77 -80.9643      78 -81.0299      79 -80.4929      80 -80.7507
      81 -80.7846      82 -81.1683      83 -81.1074      84 -80.4221      85 -81.1138
      86 -80.8367      87 -81.2805      88 -81.1888      89 -81.3518      90 -80.7112
      91 -80.3861      92 -81.0969      93 -80.7202      94 -81.2561      95 -81.1946
      96 -80.8349      97 -42.2067      98 -42.4964      99 -42.3728     100 -42.5356
     101 -42.3466     102 -42.2640     103 -42.3073     104 -42.3099     105 -42.2715
     106 -42.2778     107 -42.5452     108 -42.3904     109 -42.4937     110 -42.3426
     111 -42.2117     112 -42.1566     113 -42.1544     114 -42.4547     115 -42.2771
     116 -42.6331     117 -42.7404     118 -92.3952     119 -92.7250     120 -92.1425
     121 -92.4133     122 -92.3867     123 -92.4182     124 -92.4475     125 -92.3382
     126 -92.3757     127 -92.4347     128 -92.4199     129 -92.5123
```

The point-charge model gives +0.421 eV for the images. Beyond 6.07 Å the 47 far atoms' potentials differ from the model's by −0.126 V, with a scatter of 0.107 V. So E_corr = 0.421 − (+2)(−0.126) = +0.673 eV.

E_defect − E_perfect = −2081.0304 − (−2036.5946) = −44.436 eV.

With the second sampling of k the same atoms gave this.

```
   1 F= -.20810321E+04 E0= -.20810321E+04  d E =-.106075E-55  mag=    -6.0000
```

There the difference is −2081.0321 − (−2036.5820) = −44.450 eV. The error bar is √(0.014² + 0.305² + 0.006²), which is rounded to 0.31 eV.

Against the pure elements, with E_F = 0, E_f = −44.436 + (0.673) − (−34.050) + (+2)(−0.710) = −11.13 ± 0.31 eV. It becomes −11.13 − (−17.56) = 6.43 eV when F-rich and −11.13 − (−11.85) = 0.72 eV when F-poor.

##### Charge +1

VASP printed this energy after each step of the relaxation, in eV, and then these last iterations.

```
   1 F= -.20766313E+04 E0= -.20766313E+04  d E =-.158327E-16  mag=     5.0000
   1 F= -.20784056E+04 E0= -.20784056E+04  d E =-.207841E+04  mag=     5.0000
   2 F= -.20785664E+04 E0= -.20785664E+04  d E =-.207857E+04  mag=     5.0000
   3 F= -.20786218E+04 E0= -.20786218E+04  d E =-.207862E+04  mag=     5.0000
   4 F= -.20785579E+04 E0= -.20785579E+04  d E =-.207856E+04  mag=     5.0000
   5 F= -.20786575E+04 E0= -.20786575E+04  d E =-.207866E+04  mag=     5.0000
   6 F= -.20786569E+04 E0= -.20786569E+04  d E =-.207866E+04  mag=     5.0000
   7 F= -.20786870E+04 E0= -.20786870E+04  d E =-.207869E+04  mag=     5.0000
   8 F= -.20786892E+04 E0= -.20786892E+04  d E =-.207869E+04  mag=     5.0000
   9 F= -.20778837E+04 E0= -.20778837E+04  d E =-.207788E+04  mag=     5.0000
  10 F= -.20786768E+04 E0= -.20786768E+04  d E =-.207868E+04  mag=     5.0000
  11 F= -.20786968E+04 E0= -.20786968E+04  d E =-.207870E+04  mag=     5.0000
  12 F= -.20786477E+04 E0= -.20786477E+04  d E =-.207865E+04  mag=     5.0000
  13 F= -.20786992E+04 E0= -.20786992E+04  d E =-.207870E+04  mag=     5.0000
  14 F= -.20787057E+04 E0= -.20787057E+04  d E =-.207871E+04  mag=     5.0000
  15 F= -.20785113E+04 E0= -.20785113E+04  d E =-.207851E+04  mag=     5.0000
  16 F= -.20786827E+04 E0= -.20786827E+04  d E =-.207868E+04  mag=     5.0000
  17 F= -.20786649E+04 E0= -.20786649E+04  d E =-.207866E+04  mag=     5.0000
  18 F= -.20786778E+04 E0= -.20786778E+04  d E =-.207868E+04  mag=     5.0000
  19 F= -.20783145E+04 E0= -.20783145E+04  d E =-.207831E+04  mag=     5.0000
  20 F= -.20786519E+04 E0= -.20786519E+04  d E =-.207865E+04  mag=     5.0000
  21 F= -.20786945E+04 E0= -.20786945E+04  d E =-.207869E+04  mag=     5.0000
   1 F= -.20786973E+04 E0= -.20786973E+04  d E =-.853554E-57  mag=     5.0000

       N       E                     dE             d eps       ncg     rms          rms(c)
DAV:   1    -0.207869725858E+04   -0.20787E+04   -0.26875E-04  1485   0.307E-01    0.246E-01
DAV:   2    -0.207869727221E+04   -0.13632E-04   -0.13479E-04  1470   0.504E-02    0.224E-01
DAV:   3    -0.207869728171E+04   -0.94982E-05   -0.88578E-05  1470   0.366E-02
   1 F= -.20786973E+04 E0= -.20786973E+04  d E =-.853554E-57  mag=     5.0000

  free  energy   TOTEN  =     -2078.69728171 eV
  energy  without entropy=    -2078.69728171  energy(sigma->0) =    -2078.69728171
```

It has 2 electrons more than the nominal charges would give. It started from PET-OMat's structure, with the bonds round one or two ions bent to hold the extra charge, slightly shaken. In 23 steps F fell by 2.07 eV, E0 ended at −2078.6973 eV, and the largest force ended at 0.168 eV/Å. The cell's moment is 5.00 μB, against −4.00 without the defect. The relaxation and the second sampling of k took 260 min of wall time on 60 CPU cores.

Its atoms are F 1 to 96, Yb 97 to 117 and Tl 118 to 129. These are the relaxed atoms nearest to the defect, and any others that moved far, with the moments that VASP found in their spheres.

| Atom | From the defect (Å) | Offset x, y, z (Å) | Moved (Å) | Moment (μB) |
|---|---|---|---|---|
| Yb117 (the defect's) | 0.00 | 0.00 0.00 0.00 |  | −0.97 |
| F1 | 2.06 | −1.29 −0.21 −1.59 | 0.42 | 0.00 |
| F2 | 2.07 | −0.08 2.07 0.13 | 0.25 | 0.00 |
| F17 | 2.07 | 0.00 0.01 2.07 | 0.38 | 0.00 |
| F8 | 2.09 | 1.18 −1.64 −0.54 | 0.22 | 0.00 |
| F21 | 2.21 | 2.02 0.58 0.67 | 0.17 | 0.00 |
| F3 | 2.30 | 1.08 0.66 −1.92 | 0.35 | 0.00 |
| F87 | 2.44 | −2.20 0.83 0.67 | 0.33 | 0.00 |
| Tl120 | 2.83 | −2.02 −1.82 0.80 | 0.55 | 0.00 |
| Tl119 | 3.19 | 0.14 −1.77 −2.64 | 0.36 | 0.00 |
| Yb116 | 3.23 | 0.94 2.09 2.28 | 0.40 | 0.98 |
| Yb107 | 3.27 | −2.25 2.10 −1.10 | 0.37 | 0.98 |
| F40 | 3.39 | 0.09 −2.80 1.92 | 0.24 | 0.00 |
| F34 | 3.47 | −1.09 −2.98 −1.40 | 0.25 | 0.00 |
| F85 | 4.11 | −2.12 −1.59 3.14 | 0.49 | 0.00 |
| F59 | 4.24 | −3.97 −1.42 −0.42 | 0.38 | 0.00 |
| F48 | 4.77 | −2.42 −4.04 0.75 | 0.32 | 0.00 |

On the way, 14 of the magnetic ions' moments turned over, so this energy also has that change of spin order in it.

These pairs are much closer than any of their kind in the perfect crystal: Tl–Yb at 2.83 Å.

VASP's levels round the last filled one were these, in eV.

```
 spin component 1
 k-point     1 :       0.2300    0.0200   -0.2500
  band No.  band energies     occupation
    663      -0.6037      1.00000
    664      -0.5886      1.00000
    665      -0.5639      1.00000
    666      -0.4926      1.00000
    667      -0.4198      1.00000
    668       1.9839      1.00000
    669       3.3238      0.00000
    670       3.5195      0.00000
    671       3.6591      0.00000
    672       3.7534      0.00000
    673       3.8713      0.00000
    674       3.9099      0.00000
 spin component 2
 k-point     1 :       0.2300    0.0200   -0.2500
  band No.  band energies     occupation
    658      -0.6000      1.00000
    659      -0.5819      1.00000
    660      -0.5584      1.00000
    661      -0.4929      1.00000
    662      -0.4207      1.00000
    663       1.9807      1.00000
    664       3.3222      0.00000
    665       3.5169      0.00000
    666       3.7182      0.00000
    667       3.7494      0.00000
    668       3.7769      0.00000
    669       3.8014      0.00000
```

The mean potential at the atoms differs from the perfect cell's so that −0.112 eV is added to each, and the perfect cell's highest filled level, −0.739 eV, is taken away. The shares are from VASP's projections on the atoms.

| Spin | Band | Level (eV) | Filling | Atoms spanned | Largest shares |
|---|---|---|---|---|---|
| up | 666 | 0.13 | 1.00 | 4.5 | F32 40%, F45 22%, F66 8% |
| up | 667 | 0.21 | 1.00 | 4.1 | F85 47%, F75 11%, F4 8% |
| up | 668 | 2.61 | 1.00 | 3.9 | Tl120 48%, F85 9%, F59 6% |
| up | 669 | 3.95 | 0.00 | 28.4 | Tl123 8%, Tl126 7%, Tl129 7% |
| down | 661 | 0.13 | 1.00 | 4.6 | F32 40%, F45 22%, F66 8% |
| down | 662 | 0.21 | 1.00 | 4.1 | F85 47%, F75 10%, F4 8% |
| down | 663 | 2.61 | 1.00 | 3.9 | Tl120 48%, F85 9%, F59 6% |
| down | 664 | 3.95 | 0.00 | 28.4 | Tl123 9%, Tl126 7%, Tl129 7% |

VASP's potentials at the atoms were these, in eV.

```
       1 -81.4134       2 -81.5473       3 -81.4579       4 -80.9426       5 -81.0075
       6 -80.7397       7 -80.9114       8 -81.9397       9 -81.1198      10 -81.5315
      11 -81.2879      12 -80.9416      13 -81.0635      14 -80.6231      15 -80.8813
      16 -81.2853      17 -81.8435      18 -80.7587      19 -80.7402      20 -80.8004
      21 -82.0354      22 -81.0510      23 -81.2308      24 -81.1912      25 -81.2898
      26 -80.6002      27 -81.1373      28 -81.1064      29 -81.1445      30 -80.7697
      31 -80.5237      32 -80.5012      33 -81.1000      34 -80.9248      35 -81.3039
      36 -80.6536      37 -80.9138      38 -80.7497      39 -80.8855      40 -80.7600
      41 -81.4322      42 -80.8683      43 -80.4023      44 -81.2616      45 -80.7024
      46 -81.3160      47 -80.8775      48 -81.2429      49 -81.2645      50 -80.6644
      51 -81.0071      52 -81.0689      53 -80.8280      54 -81.0502      55 -80.9724
      56 -80.6300      57 -80.9163      58 -81.2463      59 -81.0644      60 -80.6277
      61 -81.0682      62 -80.8048      63 -80.9394      64 -81.2707      65 -81.3563
      66 -80.9202      67 -80.4580      68 -81.4324      69 -80.9061      70 -81.2727
      71 -81.0673      72 -80.9523      73 -81.3220      74 -80.6726      75 -80.8496
      76 -80.8404      77 -80.9805      78 -81.1680      79 -80.6436      80 -80.8553
      81 -80.7833      82 -81.2483      83 -81.0573      84 -80.5167      85 -80.4205
      86 -80.8483      87 -81.0782      88 -81.2445      89 -81.4084      90 -80.7287
      91 -80.5300      92 -81.1662      93 -80.8684      94 -81.2476      95 -81.3047
      96 -80.9450      97 -42.2502      98 -42.4916      99 -42.4078     100 -42.6103
     101 -42.2979     102 -42.2896     103 -42.2611     104 -42.2749     105 -42.3082
     106 -42.2843     107 -42.5792     108 -42.3688     109 -42.4910     110 -42.3123
     111 -42.3054     112 -42.1643     113 -42.2521     114 -42.5223     115 -42.3000
     116 -42.6423     117 -42.6110     118 -92.3736     119 -92.7304     120 -90.8138
     121 -92.4764     122 -92.4240     123 -92.4683     124 -92.5059     125 -92.3992
     126 -92.4445     127 -92.4069     128 -92.3675     129 -92.5650
```

The point-charge model gives +0.105 eV for the images. Beyond 6.07 Å the 49 far atoms' potentials differ from the model's by −0.128 V, with a scatter of 0.122 V. So E_corr = 0.105 − (+1)(−0.128) = +0.234 eV.

E_defect − E_perfect = −2078.6973 − (−2036.5946) = −42.103 eV.

With the second sampling of k the same atoms gave this.

```
   1 F= -.20787274E+04 E0= -.20787274E+04  d E =-.147839E-15  mag=     5.0000
```

There the difference is −2078.7274 − (−2036.5820) = −42.145 eV. The error bar is √(0.043² + 0.133² + 0.014²), which is rounded to 0.14 eV.

Against the pure elements, with E_F = 0, E_f = −42.103 + (0.234) − (−34.050) + (+1)(−0.710) = −8.53 ± 0.14 eV. It becomes −8.53 − (−17.56) = 9.03 eV when F-rich and −8.53 − (−11.85) = 3.33 eV when F-poor.

##### Its transition levels

Its lowest states cross where E_F = (−8.53 − (−13.94))/2 = 2.71 eV, from +3 to +1.

#### The Yb-on-Tl antisite, on site Tl1

##### Charge +1

VASP printed this energy after each step of the relaxation, in eV, and then these last iterations.

```
   1 F= -.20260818E+04 E0= -.20260743E+04  d E =-.150734E-01  mag=    -4.0008
   1 F= -.20263986E+04 E0= -.20263920E+04  d E =-.202640E+04  mag=    -4.0005
   2 F= -.20259566E+04 E0= -.20259507E+04  d E =-.202596E+04  mag=    -4.0000
   3 F= -.20264577E+04 E0= -.20264508E+04  d E =-.202646E+04  mag=    -4.0001
   4 F= -.20264574E+04 E0= -.20264507E+04  d E =-.202646E+04  mag=    -4.0001
   5 F= -.20251267E+04 E0= -.20251206E+04  d E =-.202513E+04  mag=    -4.0000
   6 F= -.20264085E+04 E0= -.20264019E+04  d E =-.202641E+04  mag=    -4.0001
   7 F= -.20264598E+04 E0= -.20264533E+04  d E =-.202646E+04  mag=    -4.0001
   8 F= -.20264768E+04 E0= -.20264704E+04  d E =-.202648E+04  mag=    -4.0001
   9 F= -.20261538E+04 E0= -.20261477E+04  d E =-.202615E+04  mag=    -4.0004
  10 F= -.20264523E+04 E0= -.20264462E+04  d E =-.202645E+04  mag=    -4.0007
  11 F= -.20264894E+04 E0= -.20264830E+04  d E =-.202649E+04  mag=    -4.0005
  12 F= -.20264434E+04 E0= -.20264373E+04  d E =-.202644E+04  mag=    -4.0003
  13 F= -.20262089E+04 E0= -.20262042E+04  d E =-.202621E+04  mag=    -4.0003
  14 F= -.20263986E+04 E0= -.20263934E+04  d E =-.202640E+04  mag=    -4.0011
  15 F= -.20264542E+04 E0= -.20264487E+04  d E =-.202645E+04  mag=    -4.0011
  16 F= -.20263642E+04 E0= -.20263597E+04  d E =-.202636E+04  mag=    -4.0001
  17 F= -.20258626E+04 E0= -.20258583E+04  d E =-.202586E+04  mag=    -4.0000
  18 F= -.20263090E+04 E0= -.20263045E+04  d E =-.202631E+04  mag=    -4.0001
   1 F= -.20263791E+04 E0= -.20263745E+04  d E =-.915020E-02  mag=    -4.0002
   1 F= -.20265036E+04 E0= -.20264972E+04  d E =-.127581E-01  mag=    -4.0003

       N       E                     dE             d eps       ncg     rms          rms(c)
DAV:   1    -0.202650353352E+04   -0.20265E+04   -0.16227E-02  2370   0.936E-01    0.782E-01
DAV:   2    -0.202650370895E+04   -0.17543E-03   -0.36577E-03  1575   0.207E-01    0.838E-01
DAV:   3    -0.202650360184E+04    0.10711E-03   -0.13360E-03  1440   0.184E-01
   1 F= -.20265036E+04 E0= -.20264972E+04  d E =-.127581E-01  mag=    -4.0003

  free  energy   TOTEN  =     -2026.50360184 eV
  energy  without entropy=    -2026.49084376  energy(sigma->0) =    -2026.49722280
```

It started from the perfect crystal's positions, with the bonds round one or two ions bent to hold the extra charge, slightly shaken. In 21 steps F fell by 0.42 eV, E0 ended at −2026.4972 eV, and the largest force ended at 0.141 eV/Å. The cell's moment is −4.00 μB, against −4.00 without the defect. The relaxation and the second sampling of k took 372 min of wall time on 60 CPU cores.

Its atoms are F 1 to 96, Yb 97 to 117 and Tl 118 to 128. These are the relaxed atoms nearest to the defect, and any others that moved far, with the moments that VASP found in their spheres.

| Atom | From the defect (Å) | Offset x, y, z (Å) | Moved (Å) | Moment (μB) |
|---|---|---|---|---|
| Yb102 (the defect's) | 0.00 | 0.00 0.00 0.00 | 0.02 | 0.98 |
| F14 | 2.17 | 1.92 0.00 −1.02 | 0.04 | 0.03 |
| F83 | 2.18 | 0.69 0.01 2.07 | 0.09 | 0.01 |
| F17 | 2.23 | −0.42 1.28 −1.78 | 0.02 | 0.01 |
| F40 | 2.23 | −0.43 −1.28 −1.78 | 0.03 | 0.01 |
| F4 | 2.26 | −1.40 −1.27 1.25 | 0.04 | 0.01 |
| F77 | 2.26 | −1.38 1.29 1.24 | 0.05 | 0.00 |
| F30 | 2.30 | 0.89 −2.11 0.19 | 0.05 | 0.01 |
| F81 | 2.30 | 0.90 2.11 0.19 | 0.05 | 0.01 |
| F85 | 2.65 | −2.49 0.00 −0.90 | 0.07 | 0.01 |
| Yb116 | 3.54 | −1.82 0.01 3.04 | 0.03 | −0.98 |
| Tl119 | 3.55 | −1.88 −0.01 −3.01 | 0.01 | 0.00 |
| F58 | 3.61 | 3.13 −1.29 1.23 | 0.02 | 0.00 |
| F25 | 3.61 | 3.14 1.28 1.24 | 0.02 | 0.00 |

On the way, 1 of the magnetic ions' moments turned over, so this energy also has that change of spin order in it.

VASP's levels round the last filled one were these, in eV.

```
 spin component 1
 k-point     1 :       0.2300    0.0200   -0.2500
  band No.  band energies     occupation
    652      -0.9463      1.00000
    653      -0.9417      1.00000
    654      -0.9324      1.00000
    655      -0.9207      1.00000
    656      -0.8982      0.99994
    657      -0.8933      0.99977
    658       3.0425      0.00000
    659       3.2696      0.00000
    660       3.4602      0.00000
    661       3.5904      0.00000
    662       3.7333      0.00000
    663       3.7498      0.00000
 spin component 2
 k-point     1 :       0.2300    0.0200   -0.2500
  band No.  band energies     occupation
    656      -0.9156      1.00000
    657      -0.9014      0.99998
    658      -0.8963      0.99990
    659      -0.8690      0.96315
    660      -0.8605      0.88302
    661      -0.8567      0.82214
    662      -0.8375      0.33209
    663       3.0472      0.00000
    664       3.2798      0.00000
    665       3.4666      0.00000
    666       3.5923      0.00000
    667       3.7409      0.00000
```

The mean potential at the atoms differs from the perfect cell's so that +0.109 eV is added to each, and the perfect cell's highest filled level, −0.739 eV, is taken away. The shares are from VASP's projections on the atoms.

| Spin | Band | Level (eV) | Filling | Atoms spanned | Largest shares |
|---|---|---|---|---|---|
| up | 657 | −0.05 | 1.00 | 36.2 | F7 7%, F8 6%, F74 5% |
| up | 658 | 3.89 | 0.00 | 30.5 | Tl125 8%, Tl128 6%, Tl124 5% |
| down | 661 | −0.01 | 0.82 | 51.7 | F14 5%, F60 4%, F84 3% |
| down | 662 | 0.01 | 0.33 | 54.3 | F67 5%, F12 5%, F91 3% |

The orbital that holds the hole, or part of it, spans 51.7 atoms and lies near the valence band's edge, so the hole has gone to the band. From this start the defect doesn't localise that carrier, so this isn't counted as a charge state of its own. The carrier is taken as free, which leaves out any weaker binding.

##### Charge 0

VASP printed this energy after each step of the relaxation, in eV, and then these last iterations.

```
   1 F= -.20272486E+04 E0= -.20272486E+04  d E =-.120189E-49  mag=    -1.0000
   1 F= -.20273065E+04 E0= -.20273065E+04  d E =-.202731E+04  mag=    -1.0000
   2 F= -.20272567E+04 E0= -.20272567E+04  d E =-.202726E+04  mag=    -1.0000
   3 F= -.20273134E+04 E0= -.20273134E+04  d E =-.202731E+04  mag=    -1.0000
   4 F= -.20272730E+04 E0= -.20272730E+04  d E =-.202727E+04  mag=    -1.0000
   5 F= -.20269859E+04 E0= -.20269859E+04  d E =-.202699E+04  mag=    -1.0000
   6 F= -.20272594E+04 E0= -.20272594E+04  d E =-.202726E+04  mag=    -1.0000
   7 F= -.20272195E+04 E0= -.20272195E+04  d E =-.202722E+04  mag=    -1.0000
   8 F= -.20272739E+04 E0= -.20272739E+04  d E =-.202727E+04  mag=    -1.0000
   9 F= -.20273070E+04 E0= -.20273070E+04  d E =-.202731E+04  mag=    -1.0000
  10 F= -.20272221E+04 E0= -.20272221E+04  d E =-.202722E+04  mag=    -1.0000
  11 F= -.20273164E+04 E0= -.20273164E+04  d E =-.202732E+04  mag=    -1.0000
  12 F= -.20273210E+04 E0= -.20273210E+04  d E =-.202732E+04  mag=    -1.0000
  13 F= -.20273240E+04 E0= -.20273240E+04  d E =-.202732E+04  mag=    -1.0000
  14 F= -.20270930E+04 E0= -.20270930E+04  d E =-.202709E+04  mag=    -1.0000
  15 F= -.20273006E+04 E0= -.20273006E+04  d E =-.202730E+04  mag=    -1.0000
  16 F= -.20273166E+04 E0= -.20273166E+04  d E =-.202732E+04  mag=    -1.0000
  17 F= -.20273226E+04 E0= -.20273226E+04  d E =-.202732E+04  mag=    -1.0000
  18 F= -.20273090E+04 E0= -.20273090E+04  d E =-.202731E+04  mag=    -1.0000
  19 F= -.20265613E+04 E0= -.20265613E+04  d E =-.202656E+04  mag=    -1.0000
   1 F= -.20274109E+04 E0= -.20274109E+04  d E =-.118205E-21  mag=    -1.0000
   1 F= -.20273211E+04 E0= -.20273211E+04  d E =-.271918E-24  mag=    -1.0000
   1 F= -.20259204E+04 E0= -.20259204E+04  d E =-.296881E-11  mag=    -1.0000
   1 F= -.20273530E+04 E0= -.20273530E+04  d E =-.781657E-25  mag=    -1.0000
   1 F= -.20273544E+04 E0= -.20273544E+04  d E =-.138340E-24  mag=    -1.0000
   1 F= -.20273109E+04 E0= -.20273109E+04  d E =-.514980E-22  mag=    -1.0000

       N       E                     dE             d eps       ncg     rms          rms(c)
DAV:   1    -0.202731077961E+04   -0.20273E+04   -0.22855E-03  1710   0.385E-01    0.239E-01
DAV:   2    -0.202731084667E+04   -0.67057E-04   -0.68248E-04  1440   0.117E-01    0.211E-01
DAV:   3    -0.202731088405E+04   -0.37386E-04   -0.36946E-04  1440   0.856E-02
   1 F= -.20273109E+04 E0= -.20273109E+04  d E =-.514980E-22  mag=    -1.0000

  free  energy   TOTEN  =     -2027.31088405 eV
  energy  without entropy=    -2027.31088405  energy(sigma->0) =    -2027.31088405
```

At this charge every ion could keep its nominal one. It started from PET-OMat's structure, slightly shaken. In 26 steps F fell by 0.06 eV, E0 ended at −2027.3109 eV, and the largest force ended at 0.273 eV/Å. The relaxation hadn't ended, with about 0.11 eV still to gain, so the energy is an upper bound. The cell's moment is −1.00 μB, against −4.00 without the defect. The relaxation took 390 min of wall time on 60 CPU cores.

Its atoms are F 1 to 96, Yb 97 to 117 and Tl 118 to 128. These are the relaxed atoms nearest to the defect, and any others that moved far, with the moments that VASP found in their spheres.

| Atom | From the defect (Å) | Offset x, y, z (Å) | Moved (Å) | Moment (μB) |
|---|---|---|---|---|
| Yb102 (the defect's) | 0.00 | 0.00 0.00 0.00 | 0.03 | −0.98 |
| F14 | 2.15 | 1.90 0.01 −0.99 | 0.03 | 0.00 |
| F83 | 2.19 | 0.69 0.02 2.07 | 0.10 | 0.00 |
| F40 | 2.23 | −0.40 −1.29 −1.77 | 0.07 | 0.00 |
| F17 | 2.24 | −0.41 1.29 −1.79 | 0.05 | 0.00 |
| F4 | 2.28 | −1.42 −1.26 1.26 | 0.05 | 0.00 |
| F77 | 2.29 | −1.41 1.30 1.25 | 0.06 | 0.00 |
| F30 | 2.31 | 0.86 −2.13 0.25 | 0.05 | 0.00 |
| F81 | 2.32 | 0.87 2.14 0.21 | 0.02 | 0.00 |
| F85 | 2.63 | −2.47 0.01 −0.92 | 0.11 | 0.00 |
| Yb116 | 3.54 | −1.84 0.00 3.03 | 0.04 | 0.98 |
| Tl119 | 3.55 | −1.86 −0.01 −3.03 | 0.05 | 0.00 |
| F58 | 3.61 | 3.12 −1.30 1.27 | 0.03 | 0.00 |
| F25 | 3.63 | 3.13 1.30 1.27 | 0.05 | 0.00 |

On the way, 13 of the magnetic ions' moments turned over, so this energy also has that change of spin order in it.

VASP's levels round the last filled one were these, in eV.

```
 spin component 1
 k-point     1 :       0.2300    0.0200   -0.2500
  band No.  band energies     occupation
    654      -0.8919      1.00000
    655      -0.8877      1.00000
    656      -0.8697      1.00000
    657      -0.8531      1.00000
    658      -0.8364      1.00000
    659      -0.8096      1.00000
    660       3.0455      0.00000
    661       3.2708      0.00000
    662       3.4644      0.00000
    663       3.5854      0.00000
    664       3.7456      0.00000
    665       3.7618      0.00000
 spin component 2
 k-point     1 :       0.2300    0.0200   -0.2500
  band No.  band energies     occupation
    655      -0.8939      1.00000
    656      -0.8857      1.00000
    657      -0.8701      1.00000
    658      -0.8545      1.00000
    659      -0.8367      1.00000
    660      -0.8096      1.00000
    661       3.0461      0.00000
    662       3.2743      0.00000
    663       3.4641      0.00000
    664       3.5803      0.00000
    665       3.7243      0.00000
    666       3.7445      0.00000
```

The mean potential at the atoms differs from the perfect cell's so that +0.082 eV is added to each, and the perfect cell's highest filled level, −0.739 eV, is taken away. The shares are from VASP's projections on the atoms.

| Spin | Band | Level (eV) | Filling | Atoms spanned | Largest shares |
|---|---|---|---|---|---|
| up | 659 | 0.01 | 1.00 | 34.6 | F84 7%, F43 7%, F31 6% |
| up | 660 | 3.87 | 0.00 | 30.9 | Tl128 7%, Tl125 7%, Tl119 5% |
| down | 660 | 0.01 | 1.00 | 30.6 | F43 9%, F14 8%, F84 7% |
| down | 661 | 3.87 | 0.00 | 30.8 | Tl128 7%, Tl125 7%, Tl119 5% |

E_defect − E_perfect = −2027.3109 − (−2036.5946) = 9.284 eV.

The error bar lacks the part for the sampling of k, which wasn't measured. The error bar is √(0.000² + 0.115²), which is rounded to 0.12 eV.

Against the pure elements, with E_F = 0, E_f = 9.284 − (−34.050) + (−52.815) = −9.48 ± 0.12 eV. It becomes −9.48 − (−17.56) + (−8.05) = 0.03 eV when F-rich and −9.48 − (−11.85) + (−2.35) = 0.03 eV when F-poor.

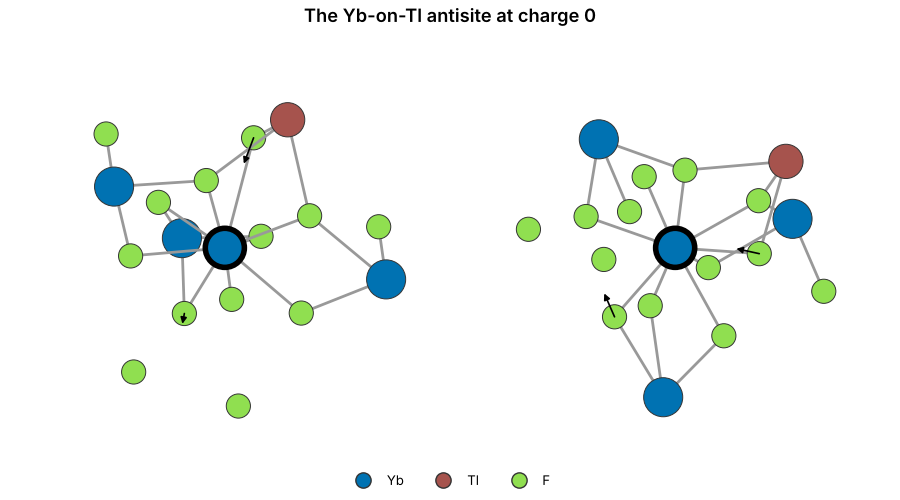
The relaxed atoms within 3.8 Å of the Yb-on-Tl antisite at charge 0, in two views. The defect's own atom has a thick black ring. An arrow starts at an atom's new place and shows the move that brought it there, 6 times enlarged, where that is over 0.1 Å.

##### Charge −1

VASP printed this energy after each step of the relaxation, in eV, and then these last iterations.

```
   1 F= -.20231942E+04 E0= -.20231904E+04  d E =-.761735E-02  mag=    -3.9978
   1 F= -.20240863E+04 E0= -.20240857E+04  d E =-.202409E+04  mag=    -3.9975
   2 F= -.20227208E+04 E0= -.20227207E+04  d E =-.202272E+04  mag=    -3.9977
   3 F= -.20242823E+04 E0= -.20242822E+04  d E =-.202428E+04  mag=    -3.9948
   4 F= -.20241561E+04 E0= -.20241560E+04  d E =-.202416E+04  mag=    -3.9966
   5 F= -.20243060E+04 E0= -.20243059E+04  d E =-.202431E+04  mag=    -3.9960
   6 F= -.20243124E+04 E0= -.20243123E+04  d E =-.202431E+04  mag=    -3.9958
   7 F= -.20236405E+04 E0= -.20236405E+04  d E =-.202364E+04  mag=    -3.9992
   8 F= -.20242704E+04 E0= -.20242703E+04  d E =-.202427E+04  mag=    -3.9973
   9 F= -.20242465E+04 E0= -.20242464E+04  d E =-.202425E+04  mag=    -3.9971
  10 F= -.20236428E+04 E0= -.20236427E+04  d E =-.202364E+04  mag=    -3.9945
  11 F= -.20242058E+04 E0= -.20242057E+04  d E =-.202421E+04  mag=    -3.9952
  12 F= -.20242503E+04 E0= -.20242502E+04  d E =-.202425E+04  mag=    -3.9958
  13 F= -.20242849E+04 E0= -.20242848E+04  d E =-.202428E+04  mag=    -3.9957
   1 F= -.20242896E+04 E0= -.20242895E+04  d E =-.193171E-03  mag=    -3.9956
   1 F= -.20244193E+04 E0= -.20244192E+04  d E =-.186447E-03  mag=    -3.9960

       N       E                     dE             d eps       ncg     rms          rms(c)
DAV:   1    -0.202441908126E+04   -0.20244E+04   -0.56054E-03  2040   0.416E-01    0.381E-01
DAV:   2    -0.202441921449E+04   -0.13322E-03   -0.13856E-03  1440   0.166E-01    0.282E-01
DAV:   3    -0.202441928687E+04   -0.72386E-04   -0.74491E-04  1440   0.127E-01
   1 F= -.20244193E+04 E0= -.20244192E+04  d E =-.186447E-03  mag=    -3.9960

  free  energy   TOTEN  =     -2024.41928687 eV
  energy  without entropy=    -2024.41910042  energy(sigma->0) =    -2024.41919365
```

It started from the perfect crystal's positions, with the bonds round one or two ions bent to hold the extra charge, slightly shaken. In 16 steps F fell by 1.23 eV, E0 ended at −2024.4192 eV, and the largest force ended at 0.282 eV/Å. The cell's moment is −4.00 μB, against −4.00 without the defect. The relaxation and the second sampling of k took 190 min of wall time on 60 CPU cores.

Its atoms are F 1 to 96, Yb 97 to 117 and Tl 118 to 128. These are the relaxed atoms nearest to the defect, and any others that moved far, with the moments that VASP found in their spheres.

| Atom | From the defect (Å) | Offset x, y, z (Å) | Moved (Å) | Moment (μB) |
|---|---|---|---|---|
| Yb102 (the defect's) | 0.00 | 0.00 0.00 0.00 | 0.02 | 0.98 |
| F83 | 2.17 | 0.66 0.00 2.06 | 0.06 | 0.00 |
| F14 | 2.18 | 1.93 −0.01 −1.02 | 0.04 | 0.00 |
| F17 | 2.24 | −0.40 1.28 −1.79 | 0.02 | 0.00 |
| F40 | 2.24 | −0.40 −1.28 −1.79 | 0.03 | 0.00 |
| F77 | 2.26 | −1.40 1.27 1.22 | 0.03 | 0.00 |
| F4 | 2.26 | −1.40 −1.28 1.23 | 0.03 | 0.00 |
| F81 | 2.29 | 0.88 2.11 0.20 | 0.05 | 0.00 |
| F30 | 2.30 | 0.88 −2.11 0.20 | 0.05 | 0.00 |
| F85 | 2.64 | −2.47 −0.01 −0.93 | 0.07 | 0.00 |
| Yb116 | 3.52 | −1.80 0.01 3.02 | 0.04 | −0.98 |
| Tl119 | 3.56 | −1.86 −0.01 −3.04 | 0.02 | −0.03 |
| F25 | 3.59 | 3.12 1.28 1.22 | 0.03 | −0.01 |
| F58 | 3.60 | 3.12 −1.29 1.23 | 0.02 | −0.01 |

On the way, 4 of the magnetic ions' moments turned over, so this energy also has that change of spin order in it.

VASP's levels round the last filled one were these, in eV.

```
 spin component 1
 k-point     1 :       0.2300    0.0200   -0.2500
  band No.  band energies     occupation
    653      -0.8883      1.00000
    654      -0.8835      1.00000
    655      -0.8637      1.00000
    656      -0.8515      1.00000
    657      -0.8452      1.00000
    658      -0.8125      1.00000
    659       3.0161      0.00209
    660       3.2396      0.00000
    661       3.4276      0.00000
    662       3.5566      0.00000
    663       3.7268      0.00000
    664       3.7543      0.00000
 spin component 2
 k-point     1 :       0.2300    0.0200   -0.2500
  band No.  band energies     occupation
    657      -0.8904      1.00000
    658      -0.8731      1.00000
    659      -0.8601      1.00000
    660      -0.8509      1.00000
    661      -0.8200      1.00000
    662       2.9351      0.99791
    663       3.1715      0.00000
    664       3.3457      0.00000
    665       3.5018      0.00000
    666       3.6927      0.00000
    667       3.7579      0.00000
    668       3.7620      0.00000
```

The mean potential at the atoms differs from the perfect cell's so that +0.068 eV is added to each, and the perfect cell's highest filled level, −0.739 eV, is taken away. The shares are from VASP's projections on the atoms.

| Spin | Band | Level (eV) | Filling | Atoms spanned | Largest shares |
|---|---|---|---|---|---|
| up | 658 | 0.00 | 1.00 | 18.1 | F14 17%, F30 7%, F81 7% |
| up | 659 | 3.82 | 0.00 | 30.6 | Tl125 7%, Tl128 7%, Tl124 6% |
| down | 662 | 3.74 | 1.00 | 28.8 | Tl128 9%, Tl125 8%, Tl124 6% |
| down | 663 | 3.98 | 0.00 | 29 | Tl118 8%, Tl128 7%, Tl122 7% |

The orbital that holds the electron, or part of it, spans 28.8 atoms and lies near the conduction band's edge, so the electron has gone to the band. From this start the defect doesn't localise that carrier, so this isn't counted as a charge state of its own. The carrier is taken as free, which leaves out any weaker binding.

##### Its transition levels

Only charge 0 counts as a state of its own, so no level is found.

#### The Tl vacancy, on site Tl2

##### Charge 0

VASP printed this energy after each step of the relaxation, in eV, and then these last iterations.

```
   1 F= -.19703024E+04 E0= -.19702934E+04  d E =-.179077E-01  mag=    -6.0514
   1 F= -.19716152E+04 E0= -.19716099E+04  d E =-.197162E+04  mag=    -6.3004
   2 F= -.19717685E+04 E0= -.19717627E+04  d E =-.197177E+04  mag=    -6.3042
   3 F= -.19704047E+04 E0= -.19703984E+04  d E =-.197040E+04  mag=    -6.2997
   4 F= -.19717781E+04 E0= -.19717725E+04  d E =-.197178E+04  mag=    -6.2896
   5 F= -.19718568E+04 E0= -.19718516E+04  d E =-.197186E+04  mag=    -6.3547
   6 F= -.19699631E+04 E0= -.19699608E+04  d E =-.196996E+04  mag=    -7.0000
   7 F= -.19718346E+04 E0= -.19718324E+04  d E =-.197183E+04  mag=    -7.0000
   8 F= -.19719716E+04 E0= -.19719690E+04  d E =-.197197E+04  mag=    -7.0000
   9 F= -.19719864E+04 E0= -.19719840E+04  d E =-.197199E+04  mag=    -7.0000
  10 F= -.19716621E+04 E0= -.19716596E+04  d E =-.197166E+04  mag=    -7.0000
  11 F= -.19720216E+04 E0= -.19720191E+04  d E =-.197202E+04  mag=    -7.0000
  12 F= -.19721018E+04 E0= -.19720990E+04  d E =-.197210E+04  mag=    -7.0000
  13 F= -.19717255E+04 E0= -.19717212E+04  d E =-.197173E+04  mag=    -7.0000
   1 F= -.19721109E+04 E0= -.19721075E+04  d E =-.682856E-02  mag=    -7.0000

       N       E                     dE             d eps       ncg     rms          rms(c)
DAV:   1    -0.197211275956E+04   -0.19721E+04   -0.23994E-02  2445   0.462E-01    0.160E+00
DAV:   2    -0.197211125555E+04    0.15040E-02   -0.41937E-03  1620   0.184E-01    0.132E+00
DAV:   3    -0.197211094231E+04    0.31324E-03   -0.22733E-03  1440   0.153E-01
   1 F= -.19721109E+04 E0= -.19721075E+04  d E =-.682856E-02  mag=    -7.0000

  free  energy   TOTEN  =     -1972.11094231 eV
  energy  without entropy=    -1972.10411376  energy(sigma->0) =    -1972.10752803
```

It has 3 holes more than the nominal charges would give. It started from PET-OMat's structure, with the bonds round one or two ions bent to hold the extra charge, slightly shaken. In 15 steps F fell by 1.81 eV, E0 ended at −1972.1075 eV, and the largest force ended at 0.353 eV/Å. The relaxation hadn't ended, with about 0.19 eV still to gain, so the energy is an upper bound. The cell's moment is −7.00 μB, against −4.00 without the defect. The relaxation and the second sampling of k took 383 min of wall time on 60 CPU cores.

Its atoms are F 1 to 96, Yb 97 to 116 and Tl 117 to 127. These are the relaxed atoms nearest to the defect, and any others that moved far, with the moments that VASP found in their spheres.

| Atom | From the defect (Å) | Offset x, y, z (Å) | Moved (Å) | Moment (μB) |
|---|---|---|---|---|
| F13 | 2.03 | 1.85 −0.21 −0.82 | 0.30 | −0.52 |
| F44 | 2.30 | 1.05 −2.05 0.03 | 0.27 | −0.34 |
| F8 | 2.33 | 0.66 0.03 2.23 | 0.22 | −0.54 |
| F34 | 2.36 | −1.40 −1.36 1.32 | 0.15 | −0.12 |
| F1 | 2.37 | −1.47 1.35 1.28 | 0.10 | −0.12 |
| F3 | 2.42 | 0.90 2.24 0.14 | 0.09 | −0.12 |
| F95 | 2.45 | −0.53 1.39 −1.94 | 0.18 | −0.27 |
| F46 | 2.48 | −0.52 −1.40 −1.99 | 0.21 | −0.17 |
| F86 | 2.93 | −2.71 0.00 −1.12 | 0.12 | −0.04 |
| Tl118 | 3.49 | −1.88 0.00 2.94 | 0.08 | 0.00 |
| Yb115 | 3.53 | −1.80 0.00 −3.03 | 0.07 | −0.97 |
| F5 | 3.58 | 3.12 1.26 1.22 | 0.02 | −0.01 |
| F28 | 3.67 | 3.18 −1.31 1.29 | 0.12 | 0.00 |
| F36 | 3.76 | −1.53 −3.38 −0.62 | 0.04 | −0.04 |

On the way, 8 of the magnetic ions' moments turned over, so this energy also has that change of spin order in it.

VASP's levels round the last filled one were these, in eV.

```
 spin component 1
 k-point     1 :       0.2300    0.0200   -0.2500
  band No.  band energies     occupation
    639      -0.9369      1.00000
    640      -0.9031      1.00000
    641      -0.8834      1.00000
    642      -0.8489      1.00000
    643      -0.8143      1.00000
    644      -0.7437      0.84189
    645      -0.7153      0.15811
    646      -0.5400      0.00000
    647       0.0421      0.00000
    648       2.9034      0.00000
    649       3.1044      0.00000
    650       3.3288      0.00000
 spin component 2
 k-point     1 :       0.2300    0.0200   -0.2500
  band No.  band energies     occupation
    646      -1.0327      1.00000
    647      -1.0208      1.00000
    648      -1.0090      1.00000
    649      -0.9703      1.00000
    650      -0.9563      1.00000
    651      -0.9290      1.00000
    652       2.8859      0.00000
    653       3.0828      0.00000
    654       3.3188      0.00000
    655       3.4658      0.00000
    656       3.5941      0.00000
    657       3.6174      0.00000
```

The mean potential at the atoms differs from the perfect cell's so that +0.269 eV is added to each, and the perfect cell's highest filled level, −0.739 eV, is taken away. The shares are from VASP's projections on the atoms.

| Spin | Band | Level (eV) | Filling | Atoms spanned | Largest shares |
|---|---|---|---|---|---|
| up | 640 | 0.10 | 1.00 | 18.4 | F1 14%, F34 11%, F86 10% |
| up | 641 | 0.12 | 1.00 | 6.9 | F34 32%, F31 16%, F1 8% |
| up | 642 | 0.16 | 1.00 | 9 | F3 28%, F78 10%, F1 9% |
| up | 643 | 0.19 | 1.00 | 8.4 | F46 29%, F95 13%, F3 8% |
| up | 644 | 0.26 | 0.84 | 5.2 | F3 37%, F1 19%, F12 11% |
| up | 645 | 0.29 | 0.16 | 6.4 | F95 32%, F46 20%, F93 6% |
| up | 646 | 0.47 | 0.00 | 2.8 | F8 57%, F34 12%, F21 8% |
| up | 647 | 1.05 | 0.00 | 2.5 | F13 53%, F44 35% |
| down | 651 | 0.08 | 1.00 | 10.8 | F3 25%, F78 10%, F56 6% |
| down | 652 | 3.89 | 0.00 | 21.4 | Tl121 15%, Tl120 8%, Tl124 7% |

Some of these orbitals are only partly filled, so a further distortion or another spin state could lower the energy.

E_defect − E_perfect = −1972.1075 − (−2036.5946) = 64.487 eV.

With the second sampling of k the same atoms gave this.

```
   1 F= -.19720691E+04 E0= -.19720656E+04  d E =-.701286E-02  mag=     3.0000
```

There the difference is −1972.0656 − (−2036.5820) = 64.516 eV. The error bar is √(0.029² + 0.195²), which is rounded to 0.20 eV.

Against the pure elements, with E_F = 0, E_f = 64.487 + (−52.815) = 11.67 ± 0.20 eV. It becomes 11.67 + (−8.05) = 3.62 eV when F-rich and 11.67 + (−2.35) = 9.32 eV when F-poor.

##### Charge −1

VASP printed this energy after each step of the relaxation, in eV, and then these last iterations.

```
   1 F= -.19708940E+04 E0= -.19708932E+04  d E =-.160197E-02  mag=    -6.0000
   1 F= -.19724365E+04 E0= -.19724354E+04  d E =-.197244E+04  mag=    -6.0000
   2 F= -.19725584E+04 E0= -.19725564E+04  d E =-.197256E+04  mag=    -6.0000
   3 F= -.19726234E+04 E0= -.19726212E+04  d E =-.197262E+04  mag=    -6.0000
   4 F= -.19718666E+04 E0= -.19718665E+04  d E =-.197187E+04  mag=    -6.0000
   5 F= -.19726423E+04 E0= -.19726408E+04  d E =-.197264E+04  mag=    -6.0000
   6 F= -.19725926E+04 E0= -.19725919E+04  d E =-.197259E+04  mag=    -6.0000
   7 F= -.19718209E+04 E0= -.19718209E+04  d E =-.197182E+04  mag=    -6.0000
   8 F= -.19725759E+04 E0= -.19725746E+04  d E =-.197258E+04  mag=    -6.0000
   9 F= -.19726648E+04 E0= -.19726624E+04  d E =-.197266E+04  mag=    -6.0000
  10 F= -.19711128E+04 E0= -.19711095E+04  d E =-.197111E+04  mag=    -6.0000
  11 F= -.19727454E+04 E0= -.19727426E+04  d E =-.197275E+04  mag=    -6.0000
   1 F= -.19727557E+04 E0= -.19727544E+04  d E =-.249703E-02  mag=    -6.0000

       N       E                     dE             d eps       ncg     rms          rms(c)
DAV:   1    -0.197276422361E+04   -0.19728E+04   -0.10044E-02  2280   0.245E-01    0.438E+00
DAV:   2    -0.197274784386E+04    0.16380E-01   -0.15649E-02  2295   0.365E-01    0.154E+00
DAV:   3    -0.197275896005E+04   -0.11116E-01   -0.16083E-02  2145   0.264E-01    0.319E+00
DAV:   4    -0.197275248237E+04    0.64777E-02   -0.12531E-02  2100   0.288E-01    0.157E+00
DAV:   5    -0.197275630547E+04   -0.38231E-02   -0.93738E-03  2055   0.205E-01    0.175E+00
DAV:   6    -0.197275567392E+04    0.63155E-03   -0.49451E-03  1770   0.194E-01
   1 F= -.19727557E+04 E0= -.19727544E+04  d E =-.249703E-02  mag=    -6.0000

  free  energy   TOTEN  =     -1972.75567392 eV
  energy  without entropy=    -1972.75317689  energy(sigma->0) =    -1972.75442540
```

It has 2 holes more than the nominal charges would give. It started from the perfect crystal's positions, with the bonds round one or two ions bent to hold the extra charge, slightly shaken. In 13 steps F fell by 1.86 eV, E0 ended at −1972.7544 eV, and the largest force ended at 0.358 eV/Å. The relaxation hadn't ended, with about 0.09 eV still to gain, so the energy is an upper bound. The cell's moment is −6.00 μB, against −4.00 without the defect. The relaxation took 390 min of wall time on 60 CPU cores.

Its atoms are F 1 to 96, Yb 97 to 116 and Tl 117 to 127. These are the relaxed atoms nearest to the defect, and any others that moved far, with the moments that VASP found in their spheres.

| Atom | From the defect (Å) | Offset x, y, z (Å) | Moved (Å) | Moment (μB) |
|---|---|---|---|---|
| F13 | 2.07 | 1.87 −0.02 −0.89 | 0.15 | −0.45 |
| F8 | 2.28 | 0.68 0.04 2.18 | 0.16 | −0.53 |
| F44 | 2.38 | 0.98 −2.16 0.09 | 0.15 | −0.19 |
| F3 | 2.39 | 0.95 2.18 0.13 | 0.10 | −0.15 |
| F34 | 2.39 | −1.47 −1.37 1.30 | 0.11 | −0.09 |
| F1 | 2.40 | −1.50 1.36 1.29 | 0.12 | −0.07 |
| F95 | 2.49 | −0.49 1.40 −2.01 | 0.23 | −0.05 |
| F46 | 2.51 | −0.47 −1.40 −2.03 | 0.25 | −0.06 |
| F86 | 2.96 | −2.75 0.01 −1.11 | 0.15 | 0.00 |
| Tl118 | 3.47 | −1.86 0.00 2.92 | 0.10 | 0.00 |
| Yb115 | 3.50 | −1.81 0.01 −3.00 | 0.07 | −0.98 |
| F5 | 3.59 | 3.12 1.28 1.23 | 0.02 | 0.00 |
| F28 | 3.61 | 3.14 −1.29 1.24 | 0.04 | 0.00 |
| Yb114 | 3.74 | 0.37 3.35 −1.62 | 0.07 | −0.98 |

VASP's levels round the last filled one were these, in eV.

```
 spin component 1
 k-point     1 :       0.2300    0.0200   -0.2500
  band No.  band energies     occupation
    640      -0.8231      1.00000
    641      -0.7860      1.00000
    642      -0.7715      1.00000
    643      -0.6836      1.00000
    644      -0.6581      1.00000
    645      -0.5681      0.95879
    646      -0.5190      0.04121
    647      -0.3744      0.00000
    648       2.8894      0.00000
    649       3.1158      0.00000
    650       3.3330      0.00000
    651       3.4307      0.00000
 spin component 2
 k-point     1 :       0.2300    0.0200   -0.2500
  band No.  band energies     occupation
    646      -0.9575      1.00000
    647      -0.9324      1.00000
    648      -0.9182      1.00000
    649      -0.8273      1.00000
    650      -0.7953      1.00000
    651      -0.7402      1.00000
    652       2.8886      0.00000
    653       3.1104      0.00000
    654       3.3224      0.00000
    655       3.4516      0.00000
    656       3.5617      0.00000
    657       3.5991      0.00000
```

The mean potential at the atoms differs from the perfect cell's so that +0.248 eV is added to each, and the perfect cell's highest filled level, −0.739 eV, is taken away. The shares are from VASP's projections on the atoms.

| Spin | Band | Level (eV) | Filling | Atoms spanned | Largest shares |
|---|---|---|---|---|---|
| up | 640 | 0.16 | 1.00 | 14 | F1 19%, F3 11%, F2 9% |
| up | 641 | 0.20 | 1.00 | 8.9 | F3 24%, F1 18%, F44 10% |
| up | 642 | 0.22 | 1.00 | 8.4 | F46 28%, F95 13%, F3 9% |
| up | 643 | 0.30 | 1.00 | 5.3 | F95 32%, F46 27%, F79 8% |
| up | 644 | 0.33 | 1.00 | 5.1 | F95 38%, F46 19%, F91 6% |
| up | 645 | 0.42 | 0.96 | 5.1 | F46 31%, F95 30%, F18 4% |
| up | 646 | 0.47 | 0.04 | 2.8 | F8 58%, F34 9%, F21 7% |
| up | 647 | 0.61 | 0.00 | 3.8 | F13 45%, F44 19%, F3 15% |
| down | 649 | 0.16 | 1.00 | 6.7 | F95 31%, F46 20%, F79 9% |
| down | 650 | 0.19 | 1.00 | 4.5 | F46 44%, F95 10%, F86 8% |
| down | 651 | 0.25 | 1.00 | 3.8 | F95 49%, F86 9%, F79 8% |
| down | 652 | 3.88 | 0.00 | 25.8 | Tl124 10%, Tl127 8%, Tl123 7% |

VASP's potentials at the atoms were these, in eV.

```
       1 -80.8567       2 -81.0204       3 -80.9200       4 -81.3412       5 -81.4583
       6 -81.3543       7 -81.0508       8 -82.1821       9 -81.4272      10 -81.6667
      11 -81.5516      12 -80.9571      13 -82.1136      14 -81.1495      15 -81.4730
      16 -81.5649      17 -81.5058      18 -81.1810      19 -81.0258      20 -81.4377
      21 -81.6587      22 -81.5128      23 -81.6287      24 -81.4130      25 -81.6165
      26 -81.0325      27 -81.4034      28 -81.5141      29 -81.5166      30 -81.3196
      31 -81.0992      32 -81.2130      33 -81.4107      34 -80.9521      35 -81.4855
      36 -80.9480      37 -81.4460      38 -81.2132      39 -81.4322      40 -81.5379
      41 -81.7349      42 -81.5756      43 -81.0723      44 -81.1992      45 -81.3144
      46 -80.5176      47 -81.5419      48 -81.2177      49 -81.7555      50 -81.0333
      51 -81.4523      52 -81.4698      53 -81.5622      54 -81.4331      55 -81.0681
      56 -81.2332      57 -81.3160      58 -81.6055      59 -81.4063      60 -81.0916
      61 -81.5251      62 -81.0886      63 -81.4016      64 -81.7058      65 -81.6383
      66 -81.3225      67 -81.0987      68 -81.4114      69 -81.1697      70 -81.6241
      71 -81.4742      72 -81.5252      73 -81.7242      74 -81.0845      75 -81.4077
      76 -81.5488      77 -81.3321      78 -81.3563      79 -80.8570      80 -81.1438
      81 -81.3166      82 -81.7519      83 -81.5283      84 -81.0743      85 -81.3403
      86 -80.8864      87 -81.2596      88 -81.5904      89 -81.5443      90 -81.0946
      91 -80.9330      92 -81.4516      93 -81.1691      94 -81.5618      95 -80.4668
      96 -81.4386      97 -42.7674      98 -42.6606      99 -42.8002     100 -42.9422
     101 -42.7386     102 -42.7364     103 -42.6906     104 -42.8157     105 -42.8560
     106 -42.6674     107 -42.6861     108 -42.8248     109 -42.7308     110 -42.8411
     111 -42.7913     112 -42.7878     113 -42.7377     114 -42.5984     115 -42.4937
     116 -42.7977     117 -92.8100     118 -92.6646     119 -92.9582     120 -92.9450
     121 -93.0356     122 -92.8954     123 -92.9482     124 -92.9752     125 -92.8579
     126 -92.8884     127 -92.9738
```

The point-charge model gives +0.105 eV for the images. Beyond 6.07 Å the 47 far atoms' potentials differ from the model's by +0.255 V, with a scatter of 0.042 V. So E_corr = 0.105 − (−1)(0.255) = +0.360 eV.

E_defect − E_perfect = −1972.7544 − (−2036.5946) = 63.840 eV.

The error bar lacks the part for the sampling of k, which wasn't measured. The error bar is √(0.000² + 0.069² + 0.092²), which is rounded to 0.12 eV.

Against the pure elements, with E_F = 0, E_f = 63.840 + (0.360) + (−52.815) + (−1)(−0.710) = 12.10 ± 0.12 eV. It becomes 12.10 + (−8.05) = 4.04 eV when F-rich and 12.10 + (−2.35) = 9.75 eV when F-poor.

##### Charge −2

VASP printed this energy after each step of the relaxation, in eV, and then these last iterations.

```
   1 F= -.19708548E+04 E0= -.19708531E+04  d E =-.344775E-02  mag=   -11.0000
   1 F= -.19643825E+04 E0= -.19643771E+04  d E =-.196438E+04  mag=   -12.4158
   2 F= -.19681187E+04 E0= -.19681127E+04  d E =-.196812E+04  mag=   -13.0000
   3 F= -.19717825E+04 E0= -.19717759E+04  d E =-.197178E+04  mag=   -13.0000
   4 F= -.19728154E+04 E0= -.19728122E+04  d E =-.197282E+04  mag=   -13.0000
   5 F= -.19730088E+04 E0= -.19730066E+04  d E =-.197301E+04  mag=   -13.0000
   6 F= -.19730344E+04 E0= -.19730327E+04  d E =-.197303E+04  mag=   -13.0000
   7 F= -.19722770E+04 E0= -.19722760E+04  d E =-.197228E+04  mag=   -13.0000
   8 F= -.19730933E+04 E0= -.19730923E+04  d E =-.197309E+04  mag=   -13.0000
   9 F= -.19732186E+04 E0= -.19732176E+04  d E =-.197322E+04  mag=   -13.0000
  10 F= -.19732056E+04 E0= -.19732043E+04  d E =-.197321E+04  mag=   -13.0000
  11 F= -.19732598E+04 E0= -.19732582E+04  d E =-.197326E+04  mag=   -13.0000
  12 F= -.19716811E+04 E0= -.19716775E+04  d E =-.197168E+04  mag=   -13.0000
  13 F= -.19732103E+04 E0= -.19732076E+04  d E =-.197321E+04  mag=   -13.0000
  14 F= -.19732484E+04 E0= -.19732464E+04  d E =-.197325E+04  mag=   -13.0000
   1 F= -.19732685E+04 E0= -.19732676E+04  d E =-.180721E-02  mag=   -13.0000

       N       E                     dE             d eps       ncg     rms          rms(c)
DAV:   1    -0.197327846769E+04   -0.19733E+04   -0.13619E-01  2040   0.138E+00    0.337E+00
DAV:   2    -0.197326849267E+04    0.99750E-02   -0.28007E-02  2880   0.307E-01    0.252E+00
DAV:   3    -0.197326848048E+04    0.12187E-04   -0.70481E-03  1515   0.180E-01
   1 F= -.19732685E+04 E0= -.19732676E+04  d E =-.180721E-02  mag=   -13.0000

  free  energy   TOTEN  =     -1973.26848048 eV
  energy  without entropy=    -1973.26667327  energy(sigma->0) =    -1973.26757687
```

It has 1 hole more than the nominal charges would give. It started from the perfect crystal's positions, with the bonds round one or two ions bent to hold the extra charge, slightly shaken. In 16 steps F fell by 2.41 eV, E0 ended at −1973.2676 eV, and the largest force ended at 0.299 eV/Å. The cell's moment is −13.00 μB, against −4.00 without the defect. The relaxation took 390 min of wall time on 60 CPU cores.

Its atoms are F 1 to 96, Yb 97 to 116 and Tl 117 to 127. These are the relaxed atoms nearest to the defect, and any others that moved far, with the moments that VASP found in their spheres.

| Atom | From the defect (Å) | Offset x, y, z (Å) | Moved (Å) | Moment (μB) |
|---|---|---|---|---|
| F8 | 2.37 | 0.62 −0.01 2.29 | 0.27 | −0.21 |
| F1 | 2.38 | −1.51 1.37 1.24 | 0.11 | −0.07 |
| F34 | 2.39 | −1.51 −1.38 1.24 | 0.11 | −0.08 |
| F13 | 2.43 | 2.27 0.01 −0.88 | 0.29 | −0.12 |
| F3 | 2.44 | 0.91 2.26 0.18 | 0.10 | −0.13 |
| F44 | 2.45 | 0.90 −2.27 0.17 | 0.10 | −0.07 |
| F95 | 2.53 | −0.51 1.39 −2.06 | 0.27 | −0.02 |
| F46 | 2.54 | −0.51 −1.40 −2.06 | 0.28 | −0.01 |
| F86 | 3.02 | −2.79 −0.01 −1.15 | 0.21 | 0.00 |
| Tl118 | 3.38 | −1.77 0.00 2.88 | 0.19 | 0.00 |
| Yb115 | 3.50 | −1.80 −0.01 −3.01 | 0.06 | −0.98 |
| F5 | 3.62 | 3.12 1.29 1.29 | 0.08 | 0.00 |
| F28 | 3.62 | 3.12 −1.30 1.29 | 0.08 | 0.00 |
| Yb114 | 3.70 | 0.33 3.31 −1.61 | 0.13 | −0.98 |

On the way, 6 of the magnetic ions' moments turned over, so this energy also has that change of spin order in it.

VASP's levels round the last filled one were these, in eV.

```
 spin component 1
 k-point     1 :       0.2300    0.0200   -0.2500
  band No.  band energies     occupation
    637      -0.8248      1.00000
    638      -0.7984      1.00000
    639      -0.7755      1.00000
    640      -0.7645      1.00000
    641      -0.7199      0.99906
    642      -0.7034      0.97349
    643      -0.6488      0.02746
    644       2.9072      0.00000
    645       3.1357      0.00000
    646       3.3659      0.00000
    647       3.4609      0.00000
    648       3.5131      0.00000
 spin component 2
 k-point     1 :       0.2300    0.0200   -0.2500
  band No.  band energies     occupation
    650      -0.9308      1.00000
    651      -0.9102      1.00000
    652      -0.8884      1.00000
    653      -0.8657      1.00000
    654      -0.8263      1.00000
    655      -0.8050      1.00000
    656       2.9049      0.00000
    657       3.1336      0.00000
    658       3.3793      0.00000
    659       3.4676      0.00000
    660       3.4994      0.00000
    661       3.6742      0.00000
```

The mean potential at the atoms differs from the perfect cell's so that +0.229 eV is added to each, and the perfect cell's highest filled level, −0.739 eV, is taken away. The shares are from VASP's projections on the atoms.

| Spin | Band | Level (eV) | Filling | Atoms spanned | Largest shares |
|---|---|---|---|---|---|
| up | 637 | 0.14 | 1.00 | 10.9 | F46 25%, F1 9%, F3 8% |
| up | 638 | 0.17 | 1.00 | 12.5 | F46 18%, F1 13%, F3 12% |
| up | 639 | 0.19 | 1.00 | 8.6 | F95 29%, F46 12%, F44 8% |
| up | 640 | 0.20 | 1.00 | 11.3 | F44 21%, F3 14%, F95 10% |
| up | 641 | 0.25 | 1.00 | 9.3 | F95 27%, F46 10%, F13 9% |
| up | 642 | 0.26 | 0.97 | 13.8 | F8 16%, F95 15%, F3 7% |
| up | 643 | 0.32 | 0.03 | 9.8 | F8 21%, F3 14%, F13 12% |
| down | 653 | 0.10 | 1.00 | 5.2 | F46 41%, F86 10%, F36 8% |
| down | 654 | 0.14 | 1.00 | 6.6 | F95 32%, F46 18%, F93 7% |
| down | 655 | 0.16 | 1.00 | 3.8 | F95 49%, F86 9%, F91 9% |
| down | 656 | 3.87 | 0.00 | 24.9 | Tl124 10%, Tl127 9%, Tl123 8% |

VASP's potentials at the atoms were these, in eV.

```
       1 -80.9085       2 -80.9885       3 -80.7333       4 -81.4066       5 -81.4058
       6 -81.3666       7 -81.0254       8 -81.5273       9 -81.2812      10 -81.6756
      11 -81.3579      12 -80.8677      13 -81.0399      14 -81.3499      15 -81.4588
      16 -81.5455      17 -81.6303      18 -81.2533      19 -81.0378      20 -81.4780
      21 -81.5495      22 -81.5388      23 -81.5010      24 -81.5014      25 -81.7017
      26 -81.0555      27 -81.3936      28 -81.3722      29 -81.5287      30 -81.3511
      31 -81.0371      32 -81.1991      33 -81.3301      34 -80.9528      35 -81.4635
      36 -81.0998      37 -81.4820      38 -81.0755      39 -81.5439      40 -81.6325
      41 -81.3923      42 -81.5199      43 -81.2191      44 -80.6694      45 -81.3449
      46 -80.6214      47 -81.6090      48 -81.1621      49 -81.7578      50 -81.0847
      51 -81.5509      52 -81.5261      53 -81.5993      54 -81.2608      55 -81.0143
      56 -81.2062      57 -81.3306      58 -81.6815      59 -81.2328      60 -81.0746
      61 -81.5229      62 -81.1332      63 -81.4921      64 -81.4199      65 -81.5604
      66 -81.3157      67 -80.9106      68 -81.3586      69 -81.1203      70 -81.5251
      71 -81.5352      72 -81.4902      73 -81.6486      74 -80.9916      75 -81.4511
      76 -81.5787      77 -81.3940      78 -81.3322      79 -81.0346      80 -81.1946
      81 -81.3654      82 -81.7455      83 -81.4840      84 -81.1897      85 -81.2855
      86 -80.9080      87 -81.1528      88 -81.5572      89 -81.5359      90 -81.0614
      91 -81.0362      92 -81.5242      93 -81.1799      94 -81.6069      95 -80.5077
      96 -81.5276      97 -42.8369      98 -42.6529      99 -42.8564     100 -42.8792
     101 -42.7078     102 -42.6481     103 -42.7467     104 -42.8498     105 -42.9114
     106 -42.6871     107 -42.7040     108 -42.8830     109 -42.7061     110 -42.8612
     111 -42.8264     112 -42.8575     113 -42.7844     114 -42.6631     115 -42.4038
     116 -42.8269     117 -92.9098     118 -92.6493     119 -92.8136     120 -92.9741
     121 -92.8969     122 -92.9151     123 -92.9854     124 -92.9999     125 -92.8567
     126 -92.9596     127 -93.0153
```

The point-charge model gives +0.421 eV for the images. Beyond 6.07 Å the 47 far atoms' potentials differ from the model's by +0.248 V, with a scatter of 0.069 V. So E_corr = 0.421 − (−2)(0.248) = +0.917 eV.

E_defect − E_perfect = −1973.2676 − (−2036.5946) = 63.327 eV.

The error bar lacks the part for the sampling of k, which wasn't measured. The error bar is √(0.000² + 0.257² + 0.047²), which is rounded to 0.26 eV.

Against the pure elements, with E_F = 0, E_f = 63.327 + (0.917) + (−52.815) + (−2)(−0.710) = 12.85 ± 0.26 eV. It becomes 12.85 + (−8.05) = 4.80 eV when F-rich and 12.85 + (−2.35) = 10.50 eV when F-poor.

##### Charge −3

VASP printed this energy after each step of the relaxation, in eV, and then these last iterations.

```
   1 F= -.19705172E+04 E0= -.19705172E+04  d E =-.348526E-20  mag=    -4.0000
   1 F= -.19732219E+04 E0= -.19732219E+04  d E =-.197322E+04  mag=    -4.0000
   2 F= -.19737336E+04 E0= -.19737336E+04  d E =-.197373E+04  mag=    -4.0000
   3 F= -.19738311E+04 E0= -.19738311E+04  d E =-.197383E+04  mag=    -4.0000
   4 F= -.19738907E+04 E0= -.19738907E+04  d E =-.197389E+04  mag=    -4.0000
   5 F= -.19732983E+04 E0= -.19732983E+04  d E =-.197330E+04  mag=    -4.0000
   6 F= -.19739168E+04 E0= -.19739168E+04  d E =-.197392E+04  mag=    -4.0000
   7 F= -.19739346E+04 E0= -.19739346E+04  d E =-.197393E+04  mag=    -4.0000
   8 F= -.19739180E+04 E0= -.19739180E+04  d E =-.197392E+04  mag=    -4.0000
   9 F= -.19739263E+04 E0= -.19739263E+04  d E =-.197393E+04  mag=    -4.0000
  10 F= -.19733694E+04 E0= -.19733694E+04  d E =-.197337E+04  mag=    -4.0000
  11 F= -.19738953E+04 E0= -.19738953E+04  d E =-.197390E+04  mag=    -4.0000
  12 F= -.19739293E+04 E0= -.19739293E+04  d E =-.197393E+04  mag=    -4.0000
  13 F= -.19739291E+04 E0= -.19739291E+04  d E =-.197393E+04  mag=    -4.0000
  14 F= -.19734430E+04 E0= -.19734430E+04  d E =-.197344E+04  mag=    -4.0000
   1 F= -.19739324E+04 E0= -.19739324E+04  d E =-.238723E-73  mag=    -4.0000

       N       E                     dE             d eps       ncg     rms          rms(c)
DAV:   1    -0.197393227613E+04   -0.19739E+04   -0.91101E-03  2190   0.310E-01    0.104E+00
DAV:   2    -0.197393234201E+04   -0.65876E-04   -0.90936E-04  1470   0.142E-01    0.104E+00
DAV:   3    -0.197393236714E+04   -0.25132E-04   -0.26054E-04  1440   0.732E-02
   1 F= -.19739324E+04 E0= -.19739324E+04  d E =-.238723E-73  mag=    -4.0000

  free  energy   TOTEN  =     -1973.93236714 eV
  energy  without entropy=    -1973.93236714  energy(sigma->0) =    -1973.93236714
```

At this charge every ion could keep its nominal one. It started from the perfect crystal's positions, slightly shaken. In 16 steps F fell by 3.42 eV, E0 ended at −1973.9324 eV, and the largest force ended at 0.180 eV/Å. The cell's moment is −4.00 μB, against −4.00 without the defect. The relaxation and the second sampling of k took 174 min of wall time on 60 CPU cores.

Its atoms are F 1 to 96, Yb 97 to 116 and Tl 117 to 127. These are the relaxed atoms nearest to the defect, and any others that moved far, with the moments that VASP found in their spheres.

| Atom | From the defect (Å) | Offset x, y, z (Å) | Moved (Å) | Moment (μB) |
|---|---|---|---|---|
| F8 | 2.38 | 0.61 0.00 2.30 | 0.29 | 0.00 |
| F1 | 2.41 | −1.55 1.39 1.21 | 0.15 | 0.00 |
| F34 | 2.41 | −1.55 −1.39 1.21 | 0.14 | 0.00 |
| F13 | 2.44 | 2.25 −0.01 −0.92 | 0.27 | 0.00 |
| F3 | 2.45 | 0.89 2.28 0.16 | 0.12 | 0.00 |
| F44 | 2.46 | 0.89 −2.29 0.16 | 0.12 | 0.00 |
| F46 | 2.49 | −0.47 −1.40 −2.01 | 0.23 | 0.00 |
| F95 | 2.49 | −0.48 1.39 −2.01 | 0.23 | 0.00 |
| F86 | 2.95 | −2.74 0.00 −1.11 | 0.14 | 0.00 |
| Tl118 | 3.30 | −1.67 0.00 2.84 | 0.28 | 0.00 |
| Yb115 | 3.43 | −1.75 −0.01 −2.95 | 0.14 | −0.98 |
| F5 | 3.61 | 3.11 1.29 1.28 | 0.07 | 0.00 |
| F28 | 3.61 | 3.11 −1.30 1.28 | 0.07 | 0.00 |
| Yb114 | 3.71 | 0.33 3.33 −1.60 | 0.12 | −0.98 |

VASP's levels round the last filled one were these, in eV.

```
 spin component 1
 k-point     1 :       0.2300    0.0200   -0.2500
  band No.  band energies     occupation
    642      -0.6933      1.00000
    643      -0.6840      1.00000
    644      -0.6615      1.00000
    645      -0.6146      1.00000
    646      -0.5985      1.00000
    647      -0.4727      1.00000
    648       2.8814      0.00000
    649       3.1089      0.00000
    650       3.3501      0.00000
    651       3.4306      0.00000
    652       3.4523      0.00000
    653       3.4946      0.00000
 spin component 2
 k-point     1 :       0.2300    0.0200   -0.2500
  band No.  band energies     occupation
    646      -0.6960      1.00000
    647      -0.6849      1.00000
    648      -0.6582      1.00000
    649      -0.6187      1.00000
    650      -0.6120      1.00000
    651      -0.4770      1.00000
    652       2.8822      0.00000
    653       3.1124      0.00000
    654       3.3431      0.00000
    655       3.4214      0.00000
    656       3.4990      0.00000
    657       3.5186      0.00000
```

The mean potential at the atoms differs from the perfect cell's so that +0.206 eV is added to each, and the perfect cell's highest filled level, −0.739 eV, is taken away. The shares are from VASP's projections on the atoms.

| Spin | Band | Level (eV) | Filling | Atoms spanned | Largest shares |
|---|---|---|---|---|---|
| up | 642 | 0.25 | 1.00 | 14.6 | F3 16%, F44 11%, F46 9% |
| up | 643 | 0.26 | 1.00 | 12.7 | F3 16%, F95 13%, F44 11% |
| up | 644 | 0.28 | 1.00 | 6.2 | F95 32%, F46 21%, F93 6% |
| up | 645 | 0.33 | 1.00 | 7.7 | F44 21%, F13 20%, F3 19% |
| up | 646 | 0.35 | 1.00 | 3.2 | F8 55%, Yb100 6%, F1 5% |
| up | 647 | 0.47 | 1.00 | 2.5 | F8 63%, F34 7%, F1 6% |
| up | 648 | 3.83 | 0.00 | 25 | Tl124 10%, Tl127 9%, Tl123 9% |
| down | 646 | 0.25 | 1.00 | 12.2 | F3 16%, F8 15%, F44 14% |
| down | 647 | 0.26 | 1.00 | 12.2 | F3 18%, F1 14%, F95 10% |
| down | 648 | 0.29 | 1.00 | 5.8 | F95 32%, F46 25%, F93 6% |
| down | 649 | 0.33 | 1.00 | 5.1 | F8 41%, F3 9%, F1 7% |
| down | 650 | 0.33 | 1.00 | 8 | F44 20%, F13 19%, F3 18% |
| down | 651 | 0.47 | 1.00 | 2.5 | F8 62%, F34 7%, F1 6% |
| down | 652 | 3.83 | 0.00 | 24.7 | Tl127 10%, Tl124 9%, Tl123 9% |

VASP's potentials at the atoms were these, in eV.

```
       1 -80.5692       2 -81.0240       3 -80.3219       4 -81.4947       5 -81.3838
       6 -81.3866       7 -80.9776       8 -80.0766       9 -81.2921      10 -81.6550
      11 -81.3155      12 -80.9319      13 -80.7546      14 -81.3070      15 -81.4684
      16 -81.5869      17 -81.6194      18 -81.1810      19 -81.1107      20 -81.5781
      21 -81.3530      22 -81.5551      23 -81.4835      24 -81.4759      25 -81.7060
      26 -81.1214      27 -81.3789      28 -81.3886      29 -81.4919      30 -81.3337
      31 -81.0133      32 -81.1874      33 -81.3269      34 -80.5750      35 -81.4617
      36 -81.0397      37 -81.4998      38 -81.0601      39 -81.5860      40 -81.6195
      41 -81.4048      42 -81.3607      43 -81.1613      44 -80.3369      45 -81.3597
      46 -80.3424      47 -81.6887      48 -81.0909      49 -81.8229      50 -81.0405
      51 -81.5944      52 -81.4898      53 -81.5871      54 -81.2929      55 -81.1208
      56 -81.2747      57 -81.3842      58 -81.6994      59 -81.2085      60 -81.1038
      61 -81.5021      62 -81.1468      63 -81.4709      64 -81.4034      65 -81.5799
      66 -81.3496      67 -80.9336      68 -81.3852      69 -81.1695      70 -81.4765
      71 -81.5474      72 -81.4670      73 -81.6532      74 -80.9885      75 -81.5826
      76 -81.5972      77 -81.4834      78 -81.3324      79 -81.0287      80 -81.1288
      81 -81.3503      82 -81.8190      83 -81.5672      84 -81.1448      85 -81.2294
      86 -81.0086      87 -81.0940      88 -81.5823      89 -81.5912      90 -81.1763
      91 -81.0364      92 -81.5944      93 -81.1604      94 -81.6827      95 -80.3251
      96 -81.5802      97 -42.8703      98 -42.6366      99 -42.8770     100 -42.6335
     101 -42.7414     102 -42.6373     103 -42.6583     104 -42.8743     105 -42.9529
     106 -42.5235     107 -42.6628     108 -42.8931     109 -42.7408     110 -42.9153
     111 -42.8706     112 -42.8934     113 -42.8615     114 -42.5214     115 -42.4129
     116 -42.8645     117 -92.9782     118 -92.5504     119 -92.8320     120 -92.9946
     121 -92.9039     122 -92.9318     123 -93.0765     124 -93.0487     125 -92.9227
     126 -93.0211     127 -93.0489
```

The point-charge model gives +0.948 eV for the images. Beyond 6.07 Å the 47 far atoms' potentials differ from the model's by +0.245 V, with a scatter of 0.077 V. So E_corr = 0.948 − (−3)(0.245) = +1.683 eV.

E_defect − E_perfect = −1973.9324 − (−2036.5946) = 62.662 eV.

With the second sampling of k the same atoms gave this.

```
   1 F= -.19738381E+04 E0= -.19738381E+04  d E =-.157266E-60  mag=    -6.0000
```

There the difference is −1973.8381 − (−2036.5820) = 62.744 eV. The error bar is √(0.082² + 0.541² + 0.008²), which is rounded to 0.55 eV.

Against the pure elements, with E_F = 0, E_f = 62.662 + (1.683) + (−52.815) + (−3)(−0.710) = 13.66 ± 0.55 eV. It becomes 13.66 + (−8.05) = 5.61 eV when F-rich and 13.66 + (−2.35) = 11.31 eV when F-poor.

##### Its transition levels

Its lowest states cross where E_F = (12.10 − (11.67))/1 = 0.42 eV, from 0 to −1, E_F = (12.85 − (12.10))/1 = 0.75 eV, from −1 to −2 and E_F = (13.66 − (12.85))/1 = 0.81 eV, from −2 to −3. This leaves out charge +1, for which no run reached a usable energy, and which could add a level or replace one.

#### The Tl interstitial, from void 32

##### Charge +3

VASP printed this energy after each step of the relaxation, in eV, and then these last iterations.

```
   1 F= -.20900220E+04 E0= -.20900215E+04  d E =-.117360E-02  mag=   -12.0026
   1 F= -.20922061E+04 E0= -.20922061E+04  d E =-.209221E+04  mag=   -14.0000
   2 F= -.20928147E+04 E0= -.20928147E+04  d E =-.209281E+04  mag=   -14.0000
   3 F= -.20930506E+04 E0= -.20930506E+04  d E =-.209305E+04  mag=   -14.0000
   4 F= -.20924215E+04 E0= -.20924215E+04  d E =-.209242E+04  mag=   -14.0000
   5 F= -.20932877E+04 E0= -.20932877E+04  d E =-.209329E+04  mag=   -14.0000
   6 F= -.20932449E+04 E0= -.20932449E+04  d E =-.209324E+04  mag=   -14.0000
   7 F= -.20934599E+04 E0= -.20934599E+04  d E =-.209346E+04  mag=   -14.0000
   8 F= -.20934862E+04 E0= -.20934862E+04  d E =-.209349E+04  mag=   -14.0000
   9 F= -.20925522E+04 E0= -.20925522E+04  d E =-.209255E+04  mag=   -14.0000
  10 F= -.20934136E+04 E0= -.20934136E+04  d E =-.209341E+04  mag=   -14.0000
  11 F= -.20934969E+04 E0= -.20934969E+04  d E =-.209350E+04  mag=   -14.0000
  12 F= -.20935362E+04 E0= -.20935362E+04  d E =-.209354E+04  mag=   -14.0000
  13 F= -.20933448E+04 E0= -.20933448E+04  d E =-.209334E+04  mag=   -14.0000
  14 F= -.20935597E+04 E0= -.20935597E+04  d E =-.209356E+04  mag=   -14.0000
  15 F= -.20935766E+04 E0= -.20935766E+04  d E =-.209358E+04  mag=   -14.0000
  16 F= -.20927965E+04 E0= -.20927965E+04  d E =-.209280E+04  mag=   -14.0000
  17 F= -.20934965E+04 E0= -.20934965E+04  d E =-.209350E+04  mag=   -14.0000
  18 F= -.20935773E+04 E0= -.20935773E+04  d E =-.209358E+04  mag=   -14.0000
  19 F= -.20935725E+04 E0= -.20935725E+04  d E =-.209357E+04  mag=   -14.0000
  20 F= -.20931045E+04 E0= -.20931045E+04  d E =-.209310E+04  mag=   -14.0000
  21 F= -.20935262E+04 E0= -.20935262E+04  d E =-.209353E+04  mag=   -14.0000
  22 F= -.20935759E+04 E0= -.20935759E+04  d E =-.209358E+04  mag=   -14.0000
   1 F= -.20935851E+04 E0= -.20935851E+04  d E =-.342503E-40  mag=   -14.0000
   1 F= -.20936363E+04 E0= -.20936363E+04  d E =-.295467E-30  mag=   -14.0000
   1 F= -.20936572E+04 E0= -.20936572E+04  d E =-.900740E-32  mag=   -14.0000
   1 F= -.20934841E+04 E0= -.20934841E+04  d E =-.252719E-15  mag=   -14.0000
   1 F= -.20936757E+04 E0= -.20936757E+04  d E =-.225770E-30  mag=   -14.0000

       N       E                     dE             d eps       ncg     rms          rms(c)
DAV:   1    -0.209367545593E+04   -0.20937E+04   -0.75371E-03  2295   0.488E-01    0.230E-01
DAV:   2    -0.209367562381E+04   -0.16788E-03   -0.16906E-03  1665   0.140E-01    0.281E-01
DAV:   3    -0.209367567779E+04   -0.53986E-04   -0.54001E-04  1440   0.130E-01
   1 F= -.20936757E+04 E0= -.20936757E+04  d E =-.225770E-30  mag=   -14.0000

  free  energy   TOTEN  =     -2093.67567779 eV
  energy  without entropy=    -2093.67567779  energy(sigma->0) =    -2093.67567779
```

At this charge every ion could keep its nominal one. It started from PET-OMat's structure, slightly shaken. In 28 steps F fell by 3.65 eV, E0 ended at −2093.6757 eV, and the largest force ended at 0.169 eV/Å. The cell's moment is −14.00 μB, against −4.00 without the defect. The relaxation and the second sampling of k took 359 min of wall time on 60 CPU cores.

Its atoms are F 1 to 96, Yb 97 to 116 and Tl 117 to 129. These are the relaxed atoms nearest to the defect, and any others that moved far, with the moments that VASP found in their spheres.

| Atom | From the defect (Å) | Offset x, y, z (Å) | Moved (Å) | Moment (μB) |
|---|---|---|---|---|
| Tl129 (the defect's) | 0.00 | 0.00 0.00 0.00 |  | 0.00 |
| F8 | 2.06 | 1.19 1.45 −0.85 | 0.50 | 0.00 |
| F40 | 2.08 | −0.35 −0.39 2.02 | 0.49 | 0.00 |
| F34 | 2.12 | −1.42 −0.10 −1.57 | 0.24 | 0.00 |
| F31 | 2.18 | −0.31 −2.16 0.01 | 0.20 | 0.00 |
| F42 | 2.20 | 1.94 −0.88 0.56 | 0.07 | 0.00 |
| F44 | 2.51 | 0.94 −0.91 −2.14 | 0.27 | 0.00 |
| F17 | 2.53 | −0.43 2.07 1.39 | 0.54 | 0.00 |
| F48 | 2.68 | −2.48 −0.79 0.63 | 0.20 | 0.00 |
| F1 | 2.99 | −1.37 2.37 −1.19 | 0.22 | 0.00 |
| Tl119 | 3.05 | −2.54 1.51 0.76 | 0.89 | 0.00 |
| F14 | 3.13 | 1.93 1.12 2.19 | 0.31 | 0.00 |
| Tl118 | 3.16 | −0.09 1.46 −2.80 | 0.39 | 0.00 |
| Yb104 | 3.29 | 0.73 −2.41 2.11 | 0.40 | −0.98 |
| Yb100 | 3.43 | 3.14 1.33 0.39 | 0.33 | −0.98 |
| F85 | 3.91 | −2.44 1.18 2.82 | 0.31 | 0.00 |

On the way, 7 of the magnetic ions' moments turned over, so this energy also has that change of spin order in it.

VASP's levels round the last filled one were these, in eV.

```
 spin component 1
 k-point     1 :       0.2300    0.0200   -0.2500
  band No.  band energies     occupation
    647      -0.5163      1.00000
    648      -0.5042      1.00000
    649      -0.4736      1.00000
    650      -0.4493      1.00000
    651      -0.4247      1.00000
    652      -0.3774      1.00000
    653       2.7369      0.00000
    654       3.4574      0.00000
    655       3.6475      0.00000
    656       3.8350      0.00000
    657       3.9103      0.00000
    658       3.9488      0.00000
 spin component 2
 k-point     1 :       0.2300    0.0200   -0.2500
  band No.  band energies     occupation
    661      -0.5338      1.00000
    662      -0.5163      1.00000
    663      -0.4922      1.00000
    664      -0.4636      1.00000
    665      -0.4345      1.00000
    666      -0.3986      1.00000
    667       2.7376      0.00000
    668       3.4580      0.00000
    669       3.6508      0.00000
    670       3.8526      0.00000
    671       3.9498      0.00000
    672       4.0525      0.00000
```

The mean potential at the atoms differs from the perfect cell's so that −0.176 eV is added to each, and the perfect cell's highest filled level, −0.739 eV, is taken away. The shares are from VASP's projections on the atoms.

| Spin | Band | Level (eV) | Filling | Atoms spanned | Largest shares |
|---|---|---|---|---|---|
| up | 650 | 0.11 | 1.00 | 14.3 | F50 18%, F36 15%, F4 5% |
| up | 651 | 0.14 | 1.00 | 8.8 | F36 31%, F65 5%, F7 5% |
| up | 652 | 0.19 | 1.00 | 5.3 | F43 41%, F9 7%, F50 7% |
| up | 653 | 3.30 | 0.00 | 12.4 | Tl129 18%, Tl119 17%, Tl118 6% |
| down | 665 | 0.13 | 1.00 | 12.2 | F36 24%, F50 10%, F43 6% |
| down | 666 | 0.16 | 1.00 | 4.6 | F43 45%, F9 8%, F47 5% |
| down | 667 | 3.30 | 0.00 | 12.4 | Tl129 18%, Tl119 17%, Tl118 6% |

VASP's potentials at the atoms were these, in eV.

```
       1 -81.1861       2 -80.6375       3 -81.0902       4 -80.8769       5 -80.9421
       6 -80.8236       7 -80.3199       8 -82.2544       9 -80.8417      10 -81.3307
      11 -81.1992      12 -80.4261      13 -80.6639      14 -80.7248      15 -80.7810
      16 -81.2118      17 -81.4478      18 -80.6581      19 -80.3405      20 -80.6163
      21 -80.7101      22 -81.2807      23 -81.2323      24 -80.8815      25 -81.0746
      26 -80.6783      27 -81.0683      28 -80.8897      29 -80.8209      30 -80.7639
      31 -81.5183      32 -80.6272      33 -80.8188      34 -81.9430      35 -81.1495
      36 -80.2307      37 -80.9017      38 -80.6668      39 -80.7099      40 -82.1646
      41 -81.0624      42 -81.9769      43 -80.2029      44 -80.8883      45 -80.7021
      46 -81.0623      47 -81.1982      48 -81.4206      49 -81.0627      50 -80.2762
      51 -80.9350      52 -80.9300      53 -80.8929      54 -80.9478      55 -80.5967
      56 -80.7343      57 -80.6902      58 -81.0512      59 -82.0710      60 -80.5640
      61 -81.0289      62 -80.7476      63 -81.0398      64 -81.2649      65 -81.0431
      66 -80.5953      67 -80.8344      68 -81.0244      69 -80.6204      70 -81.0147
      71 -81.3781      72 -80.6926      73 -81.4808      74 -80.6726      75 -80.6342
      76 -80.7756      77 -80.8588      78 -80.7344      79 -80.3884      80 -80.6578
      81 -81.0391      82 -81.1010      83 -80.9925      84 -80.4646      85 -81.4991
      86 -80.8057      87 -81.9694      88 -81.1705      89 -81.1935      90 -80.8384
      91 -80.5048      92 -80.9138      93 -80.6417      94 -80.9007      95 -81.1123
      96 -80.7205      97 -41.9466      98 -42.1627      99 -42.0353     100 -42.4349
     101 -42.3189     102 -42.2808     103 -42.4097     104 -42.4276     105 -42.1738
     106 -42.2392     107 -42.3241     108 -42.0414     109 -42.2529     110 -42.3075
     111 -42.2514     112 -42.2948     113 -42.1337     114 -42.1235     115 -42.1641
     116 -42.2985     117 -92.4102     118 -92.6450     119 -93.0377     120 -92.2714
     121 -92.2549     122 -92.2083     123 -92.3056     124 -92.2657     125 -92.2534
     126 -92.3806     127 -92.3963     128 -92.3833     129 -93.3207
```

The point-charge model gives +0.948 eV for the images. Beyond 6.07 Å the 54 far atoms' potentials differ from the model's by −0.194 V, with a scatter of 0.117 V. So E_corr = 0.948 − (+3)(−0.194) = +1.531 eV.

E_defect − E_perfect = −2093.6757 − (−2036.5946) = −57.081 eV.

With the second sampling of k the same atoms gave this.

```
   1 F= -.20936165E+04 E0= -.20936165E+04  d E =-.565227E-25  mag=   -14.0000
```

There the difference is −2093.6165 − (−2036.5820) = −57.035 eV. The error bar is √(0.047² + 0.602² + 0.039²), which is rounded to 0.61 eV.

Against the pure elements, with E_F = 0, E_f = −57.081 + (1.531) − (−52.815) + (+3)(−0.710) = −4.86 ± 0.61 eV. It becomes −4.86 − (−8.05) = 3.19 eV when F-rich and −4.86 − (−2.35) = −2.52 eV when F-poor.

##### Charge +1

VASP printed this energy after each step of the relaxation, in eV, and then these last iterations.

```
   1 F= -.20880007E+04 E0= -.20880007E+04  d E =-.367184E-53  mag=    -4.0000
   1 F= -.20893374E+04 E0= -.20893374E+04  d E =-.208934E+04  mag=    -4.0000
   2 F= -.20895307E+04 E0= -.20895307E+04  d E =-.208953E+04  mag=    -4.0000
   3 F= -.20895712E+04 E0= -.20895712E+04  d E =-.208957E+04  mag=    -4.0000
   4 F= -.20882334E+04 E0= -.20882334E+04  d E =-.208823E+04  mag=    -4.0000
   5 F= -.20895547E+04 E0= -.20895547E+04  d E =-.208955E+04  mag=    -4.0000
   6 F= -.20895912E+04 E0= -.20895912E+04  d E =-.208959E+04  mag=    -4.0000
   7 F= -.20892310E+04 E0= -.20892310E+04  d E =-.208923E+04  mag=    -4.0000
   8 F= -.20896283E+04 E0= -.20896283E+04  d E =-.208963E+04  mag=    -4.0000
   9 F= -.20896625E+04 E0= -.20896625E+04  d E =-.208966E+04  mag=    -4.0000
  10 F= -.20894704E+04 E0= -.20894704E+04  d E =-.208947E+04  mag=    -4.0000
  11 F= -.20896668E+04 E0= -.20896668E+04  d E =-.208967E+04  mag=    -4.0000
  12 F= -.20897033E+04 E0= -.20897033E+04  d E =-.208970E+04  mag=    -4.0000
  13 F= -.20894956E+04 E0= -.20894956E+04  d E =-.208950E+04  mag=    -4.0000
  14 F= -.20896727E+04 E0= -.20896727E+04  d E =-.208967E+04  mag=    -4.0000
  15 F= -.20897077E+04 E0= -.20897077E+04  d E =-.208971E+04  mag=    -4.0000
  16 F= -.20896978E+04 E0= -.20896978E+04  d E =-.208970E+04  mag=    -4.0000
  17 F= -.20894729E+04 E0= -.20894729E+04  d E =-.208947E+04  mag=    -4.0000
  18 F= -.20888446E+04 E0= -.20888446E+04  d E =-.208884E+04  mag=    -4.0000
  19 F= -.20894430E+04 E0= -.20894430E+04  d E =-.208944E+04  mag=    -4.0000
   1 F= -.20894922E+04 E0= -.20894922E+04  d E =-.419332E-12  mag=    -4.0000
   1 F= -.20897285E+04 E0= -.20897285E+04  d E =-.483516E-28  mag=    -4.0000

       N       E                     dE             d eps       ncg     rms          rms(c)
DAV:   1    -0.208972831701E+04   -0.20897E+04   -0.85563E-03  2370   0.366E-01    0.442E-01
DAV:   2    -0.208972841638E+04   -0.99378E-04   -0.10682E-03  1455   0.151E-01    0.437E-01
DAV:   3    -0.208972846499E+04   -0.48608E-04   -0.49522E-04  1440   0.112E-01
   1 F= -.20897285E+04 E0= -.20897285E+04  d E =-.483516E-28  mag=    -4.0000

  free  energy   TOTEN  =     -2089.72846499 eV
  energy  without entropy=    -2089.72846499  energy(sigma->0) =    -2089.72846499
```

It has 2 electrons more than the nominal charges would give. It started from PET-OMat's structure, with the bonds round one or two ions bent to hold the extra charge, slightly shaken. In 22 steps F fell by 1.73 eV, E0 ended at −2089.7285 eV, and the largest force ended at 0.147 eV/Å. The cell's moment is −4.00 μB, against −4.00 without the defect. The relaxation took 390 min of wall time on 60 CPU cores.

Its atoms are F 1 to 96, Yb 97 to 116 and Tl 117 to 129. These are the relaxed atoms nearest to the defect, and any others that moved far, with the moments that VASP found in their spheres.

| Atom | From the defect (Å) | Offset x, y, z (Å) | Moved (Å) | Moment (μB) |
|---|---|---|---|---|
| Tl129 (the defect's) | 0.00 | 0.00 0.00 0.00 |  | 0.00 |
| F8 | 2.14 | 1.49 1.15 −1.03 | 0.60 | 0.00 |
| F40 | 2.19 | −0.15 −0.60 2.10 | 0.61 | 0.00 |
| F34 | 2.26 | −1.18 −0.46 −1.87 | 0.44 | 0.00 |
| F42 | 2.31 | 2.02 −1.03 0.44 | 0.22 | 0.00 |
| F31 | 2.32 | −0.10 −2.32 −0.11 | 0.22 | 0.00 |
| Tl119 | 2.58 | −2.21 1.18 0.62 | 0.74 | 0.00 |
| F17 | 2.78 | −0.04 2.21 1.68 | 0.14 | 0.00 |
| F48 | 2.82 | −2.45 −1.29 0.49 | 0.10 | 0.00 |
| F44 | 2.96 | 1.19 −1.18 −2.44 | 0.08 | 0.00 |
| F1 | 2.99 | −1.09 2.27 −1.60 | 0.15 | 0.00 |
| Tl118 | 3.12 | 0.21 1.09 −2.91 | 0.30 | 0.00 |
| F14 | 3.27 | 2.25 0.90 2.19 | 0.17 | 0.00 |
| Yb104 | 3.38 | 0.88 −2.58 1.99 | 0.31 | −0.98 |
| F85 | 3.74 | −2.29 1.01 2.78 | 0.38 | 0.00 |
| F59 | 4.09 | −3.93 0.91 −0.65 | 0.34 | 0.00 |

On the way, 6 of the magnetic ions' moments turned over, so this energy also has that change of spin order in it.

These pairs are much closer than any of their kind in the perfect crystal: Tl–Tl at 2.58 Å.

VASP's levels round the last filled one were these, in eV.

```
 spin component 1
 k-point     1 :       0.2300    0.0200   -0.2500
  band No.  band energies     occupation
    653      -0.5140      1.00000
    654      -0.4980      1.00000
    655      -0.4811      1.00000
    656      -0.4610      1.00000
    657      -0.3763      1.00000
    658       1.4270      1.00000
    659       3.3686      0.00000
    660       3.6247      0.00000
    661       3.7720      0.00000
    662       3.8788      0.00000
    663       3.9451      0.00000
    664       4.0169      0.00000
 spin component 2
 k-point     1 :       0.2300    0.0200   -0.2500
  band No.  band energies     occupation
    657      -0.5093      1.00000
    658      -0.4975      1.00000
    659      -0.4846      1.00000
    660      -0.4658      1.00000
    661      -0.3941      1.00000
    662       1.4265      1.00000
    663       3.3709      0.00000
    664       3.6270      0.00000
    665       3.7768      0.00000
    666       3.8861      0.00000
    667       3.9500      0.00000
    668       4.0598      0.00000
```

The mean potential at the atoms differs from the perfect cell's so that −0.205 eV is added to each, and the perfect cell's highest filled level, −0.739 eV, is taken away. The shares are from VASP's projections on the atoms.

| Spin | Band | Level (eV) | Filling | Atoms spanned | Largest shares |
|---|---|---|---|---|---|
| up | 657 | 0.16 | 1.00 | 4.2 | F43 47%, F9 8%, F40 7% |
| up | 658 | 1.96 | 1.00 | 8.4 | Tl119 22%, Tl129 20%, F34 9% |
| up | 659 | 3.90 | 0.00 | 27.1 | Tl128 10%, Tl123 8%, Tl125 7% |
| down | 661 | 0.14 | 1.00 | 4.5 | F43 45%, F9 9%, F40 7% |
| down | 662 | 1.96 | 1.00 | 8.5 | Tl119 22%, Tl129 20%, F34 9% |
| down | 663 | 3.91 | 0.00 | 27.2 | Tl128 10%, Tl123 8%, Tl125 7% |

VASP's potentials at the atoms were these, in eV.

```
       1 -80.6924       2 -80.5914       3 -80.9372       4 -80.7710       5 -80.9666
       6 -80.8211       7 -80.3924       8 -81.7391       9 -80.8812      10 -81.3851
      11 -81.2127      12 -80.4069      13 -80.8590      14 -80.5445      15 -80.7659
      16 -81.2234      17 -80.7051      18 -80.7270      19 -80.4122      20 -80.6217
      21 -80.7511      22 -81.0731      23 -81.2645      24 -80.8157      25 -81.1588
      26 -80.5370      27 -81.0360      28 -80.9352      29 -80.9978      30 -80.5832
      31 -81.1365      32 -80.7078      33 -80.9670      34 -80.9514      35 -81.2300
      36 -80.3393      37 -80.9967      38 -80.7985      39 -80.7892      40 -81.5485
      41 -81.1892      42 -81.7374      43 -80.2811      44 -80.7569      45 -80.6273
      46 -81.1356      47 -81.1314      48 -80.7976      49 -81.1338      50 -80.3984
      51 -80.9595      52 -81.0587      53 -80.9613      54 -80.9903      55 -80.5344
      56 -80.7206      57 -80.7589      58 -81.1888      59 -81.6671      60 -80.5907
      61 -81.1167      62 -80.9104      63 -80.9718      64 -81.2884      65 -81.1942
      66 -80.5811      67 -80.6404      68 -81.0432      69 -80.7566      70 -81.1615
      71 -81.2093      72 -80.7388      73 -81.4611      74 -80.6429      75 -80.6347
      76 -80.8707      77 -80.9175      78 -80.8930      79 -80.4963      80 -80.7388
      81 -80.9240      82 -81.1932      83 -81.0485      84 -80.4503      85 -80.9688
      86 -80.7276      87 -81.6376      88 -81.2316      89 -81.2443      90 -80.8870
      91 -80.5566      92 -80.8845      93 -80.7473      94 -80.8822      95 -81.1154
      96 -80.7866      97 -42.0640      98 -42.2381      99 -42.1672     100 -42.4456
     101 -42.1590     102 -42.3134     103 -42.3524     104 -42.4526     105 -42.2575
     106 -42.2547     107 -42.2945     108 -42.0515     109 -42.2582     110 -42.3685
     111 -42.2935     112 -42.1732     113 -42.1420     114 -42.1666     115 -42.1449
     116 -42.2591     117 -92.2468     118 -92.4807     119 -92.1782     120 -92.3924
     121 -92.3874     122 -92.3366     123 -92.4623     124 -92.3553     125 -92.3926
     126 -92.4193     127 -92.3542     128 -92.5084     129 -92.4934
```

The point-charge model gives +0.105 eV for the images. Beyond 6.07 Å the 54 far atoms' potentials differ from the model's by −0.200 V, with a scatter of 0.112 V. So E_corr = 0.105 − (+1)(−0.200) = +0.305 eV.

E_defect − E_perfect = −2089.7285 − (−2036.5946) = −53.134 eV.

The error bar lacks the part for the sampling of k, which wasn't measured. The error bar is √(0.000² + 0.124² + 0.021²), which is rounded to 0.13 eV.

Against the pure elements, with E_F = 0, E_f = −53.134 + (0.305) − (−52.815) + (+1)(−0.710) = −0.72 ± 0.13 eV. It becomes −0.72 − (−8.05) = 7.33 eV when F-rich and −0.72 − (−2.35) = 1.62 eV when F-poor.

##### Charge +1, another start, started with one Tl reduced by two

VASP printed this energy after each step of the relaxation, in eV, and then these last iterations.

```
   1 F= -.20865741E+04 E0= -.20865741E+04  d E =-.109478E-26  mag=    -8.0000
   1 F= -.20884687E+04 E0= -.20884687E+04  d E =-.208847E+04  mag=    -8.0000
   2 F= -.20891609E+04 E0= -.20891609E+04  d E =-.208916E+04  mag=    -8.0000
   3 F= -.20890550E+04 E0= -.20890550E+04  d E =-.208906E+04  mag=    -8.0000
   4 F= -.20894706E+04 E0= -.20894706E+04  d E =-.208947E+04  mag=    -8.0000
   5 F= -.20895040E+04 E0= -.20895040E+04  d E =-.208950E+04  mag=    -8.0000
   6 F= -.20894555E+04 E0= -.20894555E+04  d E =-.208946E+04  mag=    -8.0000
   7 F= -.20893632E+04 E0= -.20893632E+04  d E =-.208936E+04  mag=    -8.0000
   8 F= -.20895212E+04 E0= -.20895212E+04  d E =-.208952E+04  mag=    -8.0000
   9 F= -.20895000E+04 E0= -.20895000E+04  d E =-.208950E+04  mag=    -8.0000
  10 F= -.20890207E+04 E0= -.20890207E+04  d E =-.208902E+04  mag=    -8.0000
  11 F= -.20895146E+04 E0= -.20895146E+04  d E =-.208951E+04  mag=    -8.0000
  12 F= -.20896170E+04 E0= -.20896170E+04  d E =-.208962E+04  mag=    -8.0000
  13 F= -.20891076E+04 E0= -.20891076E+04  d E =-.208911E+04  mag=    -8.0000
  14 F= -.20896317E+04 E0= -.20896317E+04  d E =-.208963E+04  mag=    -8.0000
  15 F= -.20896604E+04 E0= -.20896604E+04  d E =-.208966E+04  mag=    -8.0000
  16 F= -.20895307E+04 E0= -.20895307E+04  d E =-.208953E+04  mag=    -8.0000
  17 F= -.20896422E+04 E0= -.20896422E+04  d E =-.208964E+04  mag=    -8.0000
  18 F= -.20896680E+04 E0= -.20896680E+04  d E =-.208967E+04  mag=    -8.0000
  19 F= -.20890246E+04 E0= -.20890246E+04  d E =-.208902E+04  mag=    -8.0000
  20 F= -.20896194E+04 E0= -.20896194E+04  d E =-.208962E+04  mag=    -8.0000
  21 F= -.20896663E+04 E0= -.20896663E+04  d E =-.208967E+04  mag=    -8.0000
  22 F= -.20896727E+04 E0= -.20896727E+04  d E =-.208967E+04  mag=    -8.0000
  23 F= -.20895743E+04 E0= -.20895743E+04  d E =-.208957E+04  mag=    -8.0000
  24 F= -.20896706E+04 E0= -.20896706E+04  d E =-.208967E+04  mag=    -8.0000
  25 F= -.20896851E+04 E0= -.20896851E+04  d E =-.208969E+04  mag=    -8.0000
  26 F= -.20894234E+04 E0= -.20894234E+04  d E =-.208942E+04  mag=    -8.0000
  27 F= -.20896449E+04 E0= -.20896449E+04  d E =-.208964E+04  mag=    -8.0000
  28 F= -.20896862E+04 E0= -.20896862E+04  d E =-.208969E+04  mag=    -8.0000
  29 F= -.20896896E+04 E0= -.20896896E+04  d E =-.208969E+04  mag=    -8.0000
  30 F= -.20894624E+04 E0= -.20894624E+04  d E =-.208946E+04  mag=    -8.0000
  31 F= -.20896578E+04 E0= -.20896578E+04  d E =-.208966E+04  mag=    -8.0000
  32 F= -.20896800E+04 E0= -.20896800E+04  d E =-.208968E+04  mag=    -8.0000
   1 F= -.20896877E+04 E0= -.20896877E+04  d E =-.132692E-36  mag=    -8.0000

       N       E                     dE             d eps       ncg     rms          rms(c)
DAV:   1    -0.208968757523E+04   -0.20897E+04   -0.13202E-03  1470   0.863E-01    0.161E-01
DAV:   2    -0.208968769145E+04   -0.11622E-03   -0.11618E-03  1485   0.142E-01    0.254E-01
DAV:   3    -0.208968774915E+04   -0.57699E-04   -0.58332E-04  1485   0.139E-01
   1 F= -.20896877E+04 E0= -.20896877E+04  d E =-.132692E-36  mag=    -8.0000

  free  energy   TOTEN  =     -2089.68774915 eV
  energy  without entropy=    -2089.68774915  energy(sigma->0) =    -2089.68774915
```

It has 2 electrons more than the nominal charges would give. It started from the atoms of charge +3, with that cation's neighbours pushed out. In 34 steps F fell by 3.11 eV, E0 ended at −2089.6878 eV, and the largest force ended at 0.205 eV/Å. The cell's moment is −8.00 μB, against −4.00 without the defect. The relaxation and the second sampling of k took 389 min of wall time on 60 CPU cores.

Its atoms are F 1 to 96, Yb 97 to 116 and Tl 117 to 129. These are the relaxed atoms nearest to the defect, and any others that moved far, with the moments that VASP found in their spheres.

| Atom | From the defect (Å) | Offset x, y, z (Å) | Moved (Å) | Moment (μB) |
|---|---|---|---|---|
| Tl129 (the defect's) | 0.00 | 0.00 0.00 0.00 |  | 0.00 |
| F8 | 2.16 | 1.46 1.26 −0.97 | 0.58 | 0.00 |
| F40 | 2.19 | −0.14 −0.51 2.13 | 0.60 | 0.00 |
| F34 | 2.25 | −1.21 −0.37 −1.86 | 0.47 | 0.00 |
| F31 | 2.27 | −0.13 −2.27 −0.07 | 0.19 | 0.00 |
| F42 | 2.27 | 2.01 −0.95 0.47 | 0.20 | 0.00 |
| Tl119 | 2.58 | −2.15 1.31 0.60 | 0.65 | 0.00 |
| F48 | 2.81 | −2.48 −1.20 0.53 | 0.12 | 0.00 |
| F44 | 2.85 | 1.16 −1.08 −2.37 | 0.10 | 0.00 |
| F17 | 2.88 | −0.04 2.32 1.70 | 0.13 | 0.00 |
| F1 | 3.08 | −1.11 2.41 −1.56 | 0.16 | 0.00 |
| Tl118 | 3.12 | 0.18 1.22 −2.86 | 0.30 | 0.00 |
| F14 | 3.34 | 2.25 1.00 2.25 | 0.16 | 0.00 |
| Yb104 | 3.35 | 0.89 −2.50 2.04 | 0.34 | −0.98 |
| F85 | 3.76 | −2.30 1.12 2.76 | 0.32 | 0.00 |
| F59 | 4.10 | −3.92 1.02 −0.61 | 0.31 | 0.00 |

On the way, 6 of the magnetic ions' moments turned over, so this energy also has that change of spin order in it.

These pairs are much closer than any of their kind in the perfect crystal: Tl–Tl at 2.58 Å.

VASP's levels round the last filled one were these, in eV.

```
 spin component 1
 k-point     1 :       0.2300    0.0200   -0.2500
  band No.  band energies     occupation
    651      -0.5199      1.00000
    652      -0.4920      1.00000
    653      -0.4717      1.00000
    654      -0.4403      1.00000
    655      -0.3868      1.00000
    656       1.4151      1.00000
    657       3.3940      0.00000
    658       3.6217      0.00000
    659       3.8009      0.00000
    660       3.8687      0.00000
    661       3.9054      0.00000
    662       3.9569      0.00000
 spin component 2
 k-point     1 :       0.2300    0.0200   -0.2500
  band No.  band energies     occupation
    659      -0.5235      1.00000
    660      -0.4938      1.00000
    661      -0.4765      1.00000
    662      -0.4428      1.00000
    663      -0.3804      1.00000
    664       1.4134      1.00000
    665       3.3892      0.00000
    666       3.6243      0.00000
    667       3.8037      0.00000
    668       3.9050      0.00000
    669       4.0305      0.00000
    670       4.0634      0.00000
```

The mean potential at the atoms differs from the perfect cell's so that −0.204 eV is added to each, and the perfect cell's highest filled level, −0.739 eV, is taken away. The shares are from VASP's projections on the atoms.

| Spin | Band | Level (eV) | Filling | Atoms spanned | Largest shares |
|---|---|---|---|---|---|
| up | 655 | 0.15 | 1.00 | 4.5 | F43 45%, F9 9%, F40 6% |
| up | 656 | 1.95 | 1.00 | 8.4 | Tl119 23%, Tl129 19%, F34 9% |
| up | 657 | 3.93 | 0.00 | 27.4 | Tl128 11%, Tl124 7%, Tl125 7% |
| down | 663 | 0.15 | 1.00 | 4 | F43 48%, F9 8%, F40 6% |
| down | 664 | 1.95 | 1.00 | 8.4 | Tl119 23%, Tl129 19%, F34 9% |
| down | 665 | 3.92 | 0.00 | 27.4 | Tl128 11%, Tl124 7%, Tl123 7% |

VASP's potentials at the atoms were these, in eV.

```
       1 -80.8181       2 -80.5745       3 -80.9274       4 -80.7773       5 -80.9198
       6 -80.7874       7 -80.3376       8 -81.6701       9 -80.8438      10 -81.3471
      11 -81.2055      12 -80.4054      13 -80.8614      14 -80.5354      15 -80.7636
      16 -81.1798      17 -80.7108      18 -80.7015      19 -80.3549      20 -80.6397
      21 -80.7426      22 -81.0434      23 -81.2163      24 -80.8154      25 -81.1126
      26 -80.5662      27 -81.0264      28 -80.9824      29 -80.9452      30 -80.6018
      31 -81.2343      32 -80.6432      33 -80.9882      34 -80.9464      35 -81.1866
      36 -80.3667      37 -80.9515      38 -80.7523      39 -80.7428      40 -81.5569
      41 -81.1605      42 -81.8443      43 -80.2608      44 -80.8457      45 -80.5991
      46 -81.1672      47 -81.1303      48 -80.7201      49 -81.1264      50 -80.4271
      51 -80.9974      52 -81.0704      53 -80.9778      54 -81.0225      55 -80.6112
      56 -80.6927      57 -80.7765      58 -81.2118      59 -81.6008      60 -80.6351
      61 -81.0564      62 -80.8854      63 -81.0154      64 -81.3099      65 -81.1808
      66 -80.6239      67 -80.7269      68 -81.0555      69 -80.7486      70 -81.1451
      71 -81.1477      72 -80.7711      73 -81.4610      74 -80.6690      75 -80.6463
      76 -80.8292      77 -80.9667      78 -80.8653      79 -80.5035      80 -80.7461
      81 -80.9174      82 -81.2221      83 -81.0564      84 -80.4511      85 -80.9586
      86 -80.7446      87 -81.7083      88 -81.2278      89 -81.2545      90 -80.8552
      91 -80.5583      92 -80.8944      93 -80.7897      94 -80.8479      95 -81.1107
      96 -80.8650      97 -42.0427      98 -42.2070      99 -42.1118     100 -42.4502
     101 -42.1597     102 -42.3452     103 -42.3196     104 -42.5101     105 -42.2009
     106 -42.2840     107 -42.3344     108 -42.0606     109 -42.3060     110 -42.3416
     111 -42.3343     112 -42.1650     113 -42.1904     114 -42.1677     115 -42.2173
     116 -42.2431     117 -92.2829     118 -92.5021     119 -92.1528     120 -92.3787
     121 -92.3424     122 -92.3336     123 -92.4201     124 -92.3499     125 -92.3781
     126 -92.4165     127 -92.3613     128 -92.4924     129 -92.5185
```

The point-charge model gives +0.105 eV for the images. Beyond 6.07 Å the 54 far atoms' potentials differ from the model's by −0.205 V, with a scatter of 0.110 V. So E_corr = 0.105 − (+1)(−0.205) = +0.310 eV.

E_defect − E_perfect = −2089.6878 − (−2036.5946) = −53.093 eV.

With the second sampling of k the same atoms gave this.

```
   1 F= -.20897161E+04 E0= -.20897161E+04  d E =-.714847E-61  mag=   -10.0000
```

There the difference is −2089.7161 − (−2036.5820) = −53.134 eV. The error bar is √(0.041² + 0.122² + 0.008²), which is rounded to 0.13 eV.

Against the pure elements, with E_F = 0, E_f = −53.093 + (0.310) − (−52.815) + (+1)(−0.710) = −0.68 ± 0.13 eV. It becomes −0.68 − (−8.05) = 7.37 eV when F-rich and −0.68 − (−2.35) = 1.67 eV when F-poor. The first start shown for this charge has a formation energy lower by 0.046 eV, and that one counts.

##### Its transition levels

Its lowest states cross where E_F = (−0.72 − (−4.86))/2 = 2.07 eV, from +3 to +1. This leaves out charge +2, for which no run reached a usable energy, and which could add a level or replace one.

#### The Tl-on-Yb antisite, on site Yb1

##### Charge 0

VASP printed this energy after each step of the relaxation, in eV, and then these last iterations.

```
   1 F= -.20457398E+04 E0= -.20457398E+04  d E =-.105071E-14  mag=   -11.0000
   1 F= -.20458280E+04 E0= -.20458280E+04  d E =-.204583E+04  mag=   -11.0000
   2 F= -.20458239E+04 E0= -.20458239E+04  d E =-.204582E+04  mag=   -11.0000
   3 F= -.20458401E+04 E0= -.20458401E+04  d E =-.204584E+04  mag=   -11.0000
   4 F= -.20458411E+04 E0= -.20458411E+04  d E =-.204584E+04  mag=   -11.0000
   5 F= -.20458432E+04 E0= -.20458432E+04  d E =-.204584E+04  mag=   -11.0000
   6 F= -.20453510E+04 E0= -.20453510E+04  d E =-.204535E+04  mag=   -11.0000
   7 F= -.20458227E+04 E0= -.20458227E+04  d E =-.204582E+04  mag=   -11.0000
   8 F= -.20458487E+04 E0= -.20458487E+04  d E =-.204585E+04  mag=   -11.0000
   9 F= -.20458508E+04 E0= -.20458508E+04  d E =-.204585E+04  mag=   -11.0000
  10 F= -.20458154E+04 E0= -.20458154E+04  d E =-.204582E+04  mag=   -11.0000
  11 F= -.20458493E+04 E0= -.20458493E+04  d E =-.204585E+04  mag=   -11.0000
  12 F= -.20458545E+04 E0= -.20458545E+04  d E =-.204585E+04  mag=   -11.0000
  13 F= -.20457588E+04 E0= -.20457588E+04  d E =-.204576E+04  mag=   -11.0000
  14 F= -.20458457E+04 E0= -.20458457E+04  d E =-.204585E+04  mag=   -11.0000
  15 F= -.20458541E+04 E0= -.20458541E+04  d E =-.204585E+04  mag=   -11.0000
   1 F= -.20458562E+04 E0= -.20458562E+04  d E =-.315640E-29  mag=   -11.0000

       N       E                     dE             d eps       ncg     rms          rms(c)
DAV:   1    -0.204585620298E+04   -0.20459E+04   -0.49307E-04  1455   0.504E-01    0.366E-01
DAV:   2    -0.204585621554E+04   -0.12562E-04   -0.13393E-04  1440   0.605E-02    0.314E-01
DAV:   3    -0.204585622225E+04   -0.67080E-05   -0.62586E-05  1440   0.287E-02
   1 F= -.20458562E+04 E0= -.20458562E+04  d E =-.315640E-29  mag=   -11.0000

  free  energy   TOTEN  =     -2045.85622225 eV
  energy  without entropy=    -2045.85622225  energy(sigma->0) =    -2045.85622225
```

At this charge every ion could keep its nominal one. It started from PET-OMat's structure, slightly shaken. In 17 steps F fell by 0.12 eV, E0 ended at −2045.8562 eV, and the largest force ended at 0.061 eV/Å. The cell's moment is −11.00 μB, against −4.00 without the defect. The relaxation took 390 min of wall time on 60 CPU cores.

Its atoms are F 1 to 96, Yb 97 to 115 and Tl 116 to 128. These are the relaxed atoms nearest to the defect, and any others that moved far, with the moments that VASP found in their spheres.

| Atom | From the defect (Å) | Offset x, y, z (Å) | Moved (Å) | Moment (μB) |
|---|---|---|---|---|
| Tl116 (the defect's) | 0.00 | 0.00 0.00 0.00 | 0.05 | 0.00 |
| F43 | 2.21 | 0.66 −0.02 −2.10 | 0.10 | 0.00 |
| F50 | 2.21 | 1.97 −0.02 1.00 | 0.07 | 0.00 |
| F39 | 2.26 | −0.49 −1.25 1.82 | 0.01 | 0.00 |
| F20 | 2.27 | −1.46 1.24 −1.22 | 0.02 | 0.00 |
| F18 | 2.27 | −0.46 1.28 1.82 | 0.02 | 0.00 |
| F9 | 2.28 | −1.46 −1.26 −1.21 | 0.02 | 0.00 |
| F4 | 2.31 | 0.82 2.16 −0.20 | 0.05 | 0.00 |
| F49 | 2.34 | 0.81 −2.18 −0.20 | 0.06 | 0.00 |
| F7 | 2.90 | −2.70 −0.01 1.05 | 0.06 | 0.00 |
| F30 | 3.56 | 3.10 1.23 −1.24 | 0.02 | 0.00 |
| Yb100 | 3.56 | −1.88 −0.01 −3.02 | 0.01 | −0.98 |
| F51 | 3.56 | 3.10 −1.25 −1.24 | 0.02 | 0.00 |
| Yb98 | 3.58 | −1.90 0.00 3.04 | 0.02 | −0.98 |

On the way, 11 of the magnetic ions' moments turned over, so this energy also has that change of spin order in it.

VASP's levels round the last filled one were these, in eV.

```
 spin component 1
 k-point     1 :       0.2300    0.0200   -0.2500
  band No.  band energies     occupation
    638      -0.7154      1.00000
    639      -0.7083      1.00000
    640      -0.6912      1.00000
    641      -0.6766      1.00000
    642      -0.6730      1.00000
    643      -0.6440      1.00000
    644       3.0805      0.00000
    645       3.3803      0.00000
    646       3.5868      0.00000
    647       3.7144      0.00000
    648       3.8680      0.00000
    649       3.9103      0.00000
 spin component 2
 k-point     1 :       0.2300    0.0200   -0.2500
  band No.  band energies     occupation
    649      -0.7207      1.00000
    650      -0.7138      1.00000
    651      -0.6947      1.00000
    652      -0.6823      1.00000
    653      -0.6788      1.00000
    654      -0.6527      1.00000
    655       3.0829      0.00000
    656       3.3843      0.00000
    657       3.6001      0.00000
    658       3.7279      0.00000
    659       3.9040      0.00000
    660       3.9403      0.00000
```

The mean potential at the atoms differs from the perfect cell's so that −0.081 eV is added to each, and the perfect cell's highest filled level, −0.739 eV, is taken away. The shares are from VASP's projections on the atoms.

| Spin | Band | Level (eV) | Filling | Atoms spanned | Largest shares |
|---|---|---|---|---|---|
| up | 643 | 0.01 | 1.00 | 42.2 | F12 8%, F91 5%, F67 5% |
| up | 644 | 3.74 | 0.00 | 32.8 | Tl125 7%, Tl116 7%, Tl122 5% |
| down | 654 | 0.00 | 1.00 | 43.3 | F12 6%, F36 5%, F91 5% |
| down | 655 | 3.74 | 0.00 | 32.4 | Tl125 7%, Tl116 7%, Tl122 5% |

E_defect − E_perfect = −2045.8562 − (−2036.5946) = −9.262 eV.

The error bar lacks the part for the sampling of k, which wasn't measured. The error bar is √(0.000² + 0.006²), which is rounded to 0.01 eV.

Against the pure elements, with E_F = 0, E_f = −9.262 + (−34.050) − (−52.815) = 9.50 ± 0.01 eV. It becomes 9.50 + (−17.56) − (−8.05) = 0.00 eV when F-rich and 9.50 + (−11.85) − (−2.35) = 0.00 eV when F-poor.

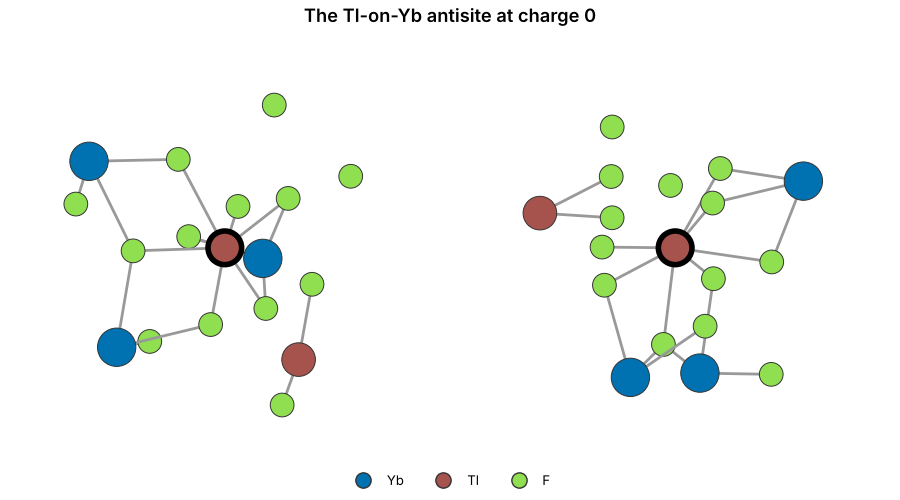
The relaxed atoms within 3.9 Å of the Tl-on-Yb antisite at charge 0, in two views. The defect's own atom has a thick black ring. No atom here has moved over 0.1 Å.

##### Charge −1

VASP printed this energy after each step of the relaxation, in eV, and then these last iterations.

```
   1 F= -.20423869E+04 E0= -.20423869E+04  d E =-.509776E-13  mag=    -4.0000
   1 F= -.20427026E+04 E0= -.20427026E+04  d E =-.204270E+04  mag=    -4.0000
   2 F= -.20427468E+04 E0= -.20427468E+04  d E =-.204275E+04  mag=    -4.0000
   3 F= -.20428125E+04 E0= -.20428125E+04  d E =-.204281E+04  mag=    -4.0001
   4 F= -.20428080E+04 E0= -.20428080E+04  d E =-.204281E+04  mag=    -4.0002
   5 F= -.20428227E+04 E0= -.20428227E+04  d E =-.204282E+04  mag=    -4.0003
   6 F= -.20422333E+04 E0= -.20422332E+04  d E =-.204223E+04  mag=    -4.0027
   7 F= -.20428241E+04 E0= -.20428241E+04  d E =-.204282E+04  mag=    -4.0010
   8 F= -.20428341E+04 E0= -.20428340E+04  d E =-.204283E+04  mag=    -4.0011
   9 F= -.20424507E+04 E0= -.20424507E+04  d E =-.204245E+04  mag=    -4.0005
  10 F= -.20428078E+04 E0= -.20428078E+04  d E =-.204281E+04  mag=    -4.0008
  11 F= -.20428377E+04 E0= -.20428376E+04  d E =-.204284E+04  mag=    -4.0010
  12 F= -.20428398E+04 E0= -.20428397E+04  d E =-.204284E+04  mag=    -4.0011
  13 F= -.20428228E+04 E0= -.20428228E+04  d E =-.204282E+04  mag=    -4.0019
  14 F= -.20428392E+04 E0= -.20428392E+04  d E =-.204284E+04  mag=    -4.0022
  15 F= -.20422529E+04 E0= -.20422529E+04  d E =-.204225E+04  mag=    -4.0015
   1 F= -.20428419E+04 E0= -.20428418E+04  d E =-.105776E-03  mag=    -4.0022

       N       E                     dE             d eps       ncg     rms          rms(c)
DAV:   1    -0.204284170612E+04   -0.20428E+04   -0.44604E-03  1995   0.853E-01    0.437E-01
DAV:   2    -0.204284182242E+04   -0.11630E-03   -0.11902E-03  1455   0.121E-01    0.488E-01
DAV:   3    -0.204284187681E+04   -0.54389E-04   -0.54764E-04  1440   0.105E-01
   1 F= -.20428419E+04 E0= -.20428418E+04  d E =-.105776E-03  mag=    -4.0022

  free  energy   TOTEN  =     -2042.84187681 eV
  energy  without entropy=    -2042.84177103  energy(sigma->0) =    -2042.84182392
```

It started from the perfect crystal's positions, with the bonds round one or two ions bent to hold the extra charge, slightly shaken. In 17 steps F fell by 0.45 eV, E0 ended at −2042.8418 eV, and the largest force ended at 0.172 eV/Å. The cell's moment is −4.00 μB, against −4.00 without the defect. The relaxation and the second sampling of k took 242 min of wall time on 60 CPU cores.

Its atoms are F 1 to 96, Yb 97 to 115 and Tl 116 to 128. These are the relaxed atoms nearest to the defect, and any others that moved far, with the moments that VASP found in their spheres.

| Atom | From the defect (Å) | Offset x, y, z (Å) | Moved (Å) | Moment (μB) |
|---|---|---|---|---|
| Tl116 (the defect's) | 0.00 | 0.00 0.00 0.00 | 0.06 | 0.10 |
| F50 | 2.25 | 2.03 −0.01 0.99 | 0.14 | 0.01 |
| F43 | 2.26 | 0.62 0.00 −2.17 | 0.17 | 0.01 |
| F39 | 2.29 | −0.49 −1.24 1.86 | 0.05 | 0.01 |
| F4 | 2.31 | 0.80 2.16 −0.21 | 0.06 | 0.00 |
| F20 | 2.31 | −1.50 1.25 −1.23 | 0.05 | 0.01 |
| F9 | 2.31 | −1.50 −1.27 −1.23 | 0.04 | 0.01 |
| F18 | 2.31 | −0.46 1.30 1.86 | 0.05 | 0.01 |
| F49 | 2.32 | 0.79 −2.17 −0.20 | 0.04 | 0.00 |
| F7 | 2.91 | −2.71 0.00 1.05 | 0.06 | 0.00 |
| F51 | 3.55 | 3.08 −1.24 −1.25 | 0.03 | 0.00 |
| F30 | 3.55 | 3.09 1.23 −1.25 | 0.03 | 0.00 |
| Yb100 | 3.56 | −1.88 −0.01 −3.02 | 0.01 | −0.98 |
| Yb98 | 3.59 | −1.91 0.00 3.04 | 0.03 | −0.98 |

On the way, 2 of the magnetic ions' moments turned over, so this energy also has that change of spin order in it.

VASP's levels round the last filled one were these, in eV.

```
 spin component 1
 k-point     1 :       0.2300    0.0200   -0.2500
  band No.  band energies     occupation
    642      -0.7037      1.00000
    643      -0.6888      1.00000
    644      -0.6781      1.00000
    645      -0.6699      1.00000
    646      -0.6529      1.00000
    647       2.9527      0.99888
    648       3.2995      0.00000
    649       3.5017      0.00000
    650       3.6470      0.00000
    651       3.7794      0.00000
    652       3.8996      0.00000
    653       3.9215      0.00000
 spin component 2
 k-point     1 :       0.2300    0.0200   -0.2500
  band No.  band energies     occupation
    646      -0.7131      1.00000
    647      -0.7020      1.00000
    648      -0.6832      1.00000
    649      -0.6749      1.00000
    650      -0.6698      1.00000
    651      -0.6495      1.00000
    652       3.0391      0.00112
    653       3.3581      0.00000
    654       3.5658      0.00000
    655       3.6994      0.00000
    656       3.8828      0.00000
    657       3.9415      0.00000
```

The mean potential at the atoms differs from the perfect cell's so that −0.094 eV is added to each, and the perfect cell's highest filled level, −0.739 eV, is taken away. The shares are from VASP's projections on the atoms.

| Spin | Band | Level (eV) | Filling | Atoms spanned | Largest shares |
|---|---|---|---|---|---|
| up | 647 | 3.60 | 1.00 | 26.6 | Tl116 11%, Tl125 9%, Tl124 6% |
| up | 648 | 3.94 | 0.00 | 29.7 | Tl119 9%, Tl125 8%, Tl128 7% |
| down | 651 | −0.01 | 1.00 | 39.4 | F12 9%, F26 5%, F55 4% |
| down | 652 | 3.68 | 0.00 | 30.2 | Tl116 9%, Tl125 8%, Tl124 5% |

The orbital that holds the electron, or part of it, spans 26.6 atoms and lies near the conduction band's edge, so the electron has gone to the band. From this start the defect doesn't localise that carrier, so this isn't counted as a charge state of its own. The carrier is taken as free, which leaves out any weaker binding.

##### Charge −2, started with one Tl reduced by two

VASP printed this energy after each step of the relaxation, in eV, and then these last iterations.

```
   1 F= -.20375780E+04 E0= -.20375780E+04  d E =-.400523E-35  mag=    -5.0000
   1 F= -.20395200E+04 E0= -.20395200E+04  d E =-.203952E+04  mag=    -5.0000
   2 F= -.20398398E+04 E0= -.20398398E+04  d E =-.203984E+04  mag=    -5.0000
   3 F= -.20399049E+04 E0= -.20399049E+04  d E =-.203990E+04  mag=    -5.0000
   4 F= -.20398917E+04 E0= -.20398917E+04  d E =-.203989E+04  mag=    -5.0000
   5 F= -.20399246E+04 E0= -.20399246E+04  d E =-.203992E+04  mag=    -5.0000
   6 F= -.20397528E+04 E0= -.20397528E+04  d E =-.203975E+04  mag=    -5.0000
   7 F= -.20399280E+04 E0= -.20399280E+04  d E =-.203993E+04  mag=    -5.0000
   8 F= -.20399379E+04 E0= -.20399379E+04  d E =-.203994E+04  mag=    -5.0000
   9 F= -.20394250E+04 E0= -.20394250E+04  d E =-.203942E+04  mag=    -5.0000
  10 F= -.20399041E+04 E0= -.20399041E+04  d E =-.203990E+04  mag=    -5.0000
  11 F= -.20399406E+04 E0= -.20399406E+04  d E =-.203994E+04  mag=    -5.0000
  12 F= -.20399447E+04 E0= -.20399447E+04  d E =-.203994E+04  mag=    -5.0000
  13 F= -.20398450E+04 E0= -.20398450E+04  d E =-.203985E+04  mag=    -5.0000
  14 F= -.20399409E+04 E0= -.20399409E+04  d E =-.203994E+04  mag=    -5.0000
  15 F= -.20399442E+04 E0= -.20399442E+04  d E =-.203994E+04  mag=    -5.0000
  16 F= -.20397262E+04 E0= -.20397262E+04  d E =-.203973E+04  mag=    -5.0000
  17 F= -.20399401E+04 E0= -.20399401E+04  d E =-.203994E+04  mag=    -5.0000
  18 F= -.20399421E+04 E0= -.20399421E+04  d E =-.203994E+04  mag=    -5.0000
   1 F= -.20399433E+04 E0= -.20399433E+04  d E =-.299807E-29  mag=    -5.0000

       N       E                     dE             d eps       ncg     rms          rms(c)
DAV:   1    -0.203994327963E+04   -0.20399E+04   -0.69299E-05  1440   0.242E-01    0.106E-01
DAV:   2    -0.203994328578E+04   -0.61491E-05   -0.58175E-05  1440   0.305E-02    0.858E-02
DAV:   3    -0.203994328939E+04   -0.36039E-05   -0.31383E-05  1440   0.222E-02
   1 F= -.20399433E+04 E0= -.20399433E+04  d E =-.299807E-29  mag=    -5.0000

  free  energy   TOTEN  =     -2039.94328939 eV
  energy  without entropy=    -2039.94328939  energy(sigma->0) =    -2039.94328939
```

It has 2 electrons more than the nominal charges would give. It started from the atoms of charge 0, with that cation's neighbours pushed out. In 20 steps F fell by 2.37 eV, E0 ended at −2039.9433 eV, and the largest force ended at 0.069 eV/Å. The cell's moment is −5.00 μB, against −4.00 without the defect. The relaxation and the second sampling of k took 230 min of wall time on 60 CPU cores.

Its atoms are F 1 to 96, Yb 97 to 115 and Tl 116 to 128. These are the relaxed atoms nearest to the defect, and any others that moved far, with the moments that VASP found in their spheres.

| Atom | From the defect (Å) | Offset x, y, z (Å) | Moved (Å) | Moment (μB) |
|---|---|---|---|---|
| Tl116 (the defect's) | 0.00 | 0.00 0.00 0.00 | 0.09 | 0.00 |
| F49 | 2.41 | 0.77 −2.28 −0.17 | 0.15 | 0.00 |
| F4 | 2.42 | 0.80 2.27 −0.18 | 0.16 | 0.00 |
| F20 | 2.47 | −1.63 1.32 −1.32 | 0.19 | 0.00 |
| F9 | 2.49 | −1.62 −1.34 −1.32 | 0.20 | 0.00 |
| F50 | 2.49 | 2.29 −0.01 0.98 | 0.43 | 0.00 |
| F43 | 2.51 | 0.44 0.00 −2.47 | 0.51 | 0.00 |
| F39 | 2.52 | −0.53 −1.34 2.07 | 0.27 | 0.00 |
| F18 | 2.55 | −0.53 1.41 2.07 | 0.28 | 0.00 |
| F7 | 2.98 | −2.77 0.00 1.09 | 0.11 | 0.00 |
| F51 | 3.49 | 3.00 −1.23 −1.29 | 0.11 | 0.00 |
| F30 | 3.49 | 3.00 1.22 −1.30 | 0.11 | 0.00 |
| Yb98 | 3.59 | −1.93 0.01 3.03 | 0.04 | −0.98 |
| Yb100 | 3.60 | −1.89 −0.01 −3.06 | 0.05 | −0.98 |

VASP's levels round the last filled one were these, in eV.

```
 spin component 1
 k-point     1 :       0.2300    0.0200   -0.2500
  band No.  band energies     occupation
    642      -0.6509      1.00000
    643      -0.6331      1.00000
    644      -0.5768      1.00000
    645      -0.5448      1.00000
    646      -0.4573      1.00000
    647       2.6389      1.00000
    648       3.2693      0.00000
    649       3.4628      0.00000
    650       3.6784      0.00000
    651       3.7161      0.00000
    652       3.8756      0.00000
    653       3.8889      0.00000
 spin component 2
 k-point     1 :       0.2300    0.0200   -0.2500
  band No.  band energies     occupation
    647      -0.6584      1.00000
    648      -0.6364      1.00000
    649      -0.5833      1.00000
    650      -0.5485      1.00000
    651      -0.4601      1.00000
    652       2.6408      1.00000
    653       3.2704      0.00000
    654       3.4647      0.00000
    655       3.6770      0.00000
    656       3.7113      0.00000
    657       3.8944      0.00000
    658       3.9302      0.00000
```

The mean potential at the atoms differs from the perfect cell's so that −0.093 eV is added to each, and the perfect cell's highest filled level, −0.739 eV, is taken away. The shares are from VASP's projections on the atoms.

| Spin | Band | Level (eV) | Filling | Atoms spanned | Largest shares |
|---|---|---|---|---|---|
| up | 645 | 0.10 | 1.00 | 4.3 | F18 45%, F80 14%, F46 6% |
| up | 646 | 0.19 | 1.00 | 3.5 | F43 52%, F40 7%, F47 7% |
| up | 647 | 3.28 | 1.00 | 5.6 | Tl116 41%, F43 4%, F39 4% |
| up | 648 | 3.91 | 0.00 | 28.3 | Tl128 9%, Tl119 8%, Tl126 6% |
| down | 651 | 0.19 | 1.00 | 3.5 | F43 51%, F40 7%, F47 7% |
| down | 652 | 3.29 | 1.00 | 5.6 | Tl116 41%, F43 4%, F50 4% |
| down | 653 | 3.92 | 0.00 | 28.1 | Tl128 9%, Tl119 8%, Tl126 6% |

VASP's potentials at the atoms were these, in eV.

```
       1 -81.4025       2 -80.7867       3 -81.1245       4 -81.1363       5 -81.0703
       6 -81.0464       7 -80.6846       8 -80.9205       9 -80.8110      10 -81.3410
      11 -81.0033      12 -80.5126      13 -81.1093      14 -80.8464      15 -81.0399
      16 -81.3607      17 -81.2718      18 -80.3613      19 -80.6597      20 -80.7985
      21 -80.9170      22 -80.8633      23 -81.2057      24 -81.0484      25 -81.3340
      26 -80.6010      27 -81.0744      28 -81.1426      29 -81.1993      30 -80.9415
      31 -80.8553      32 -81.0039      33 -81.0943      34 -81.3540      35 -81.2501
      36 -80.6577      37 -81.1375      38 -80.7446      39 -80.6051      40 -81.1861
      41 -81.0867      42 -80.9517      43 -80.2527      44 -81.1325      45 -80.9316
      46 -81.0966      47 -81.0628      48 -81.1057      49 -81.4396      50 -80.4344
      51 -80.9450      52 -81.1637      53 -81.0678      54 -80.9958      55 -80.5009
      56 -80.6131      57 -81.1293      58 -81.2711      59 -81.2936      60 -80.6029
      61 -81.1663      62 -80.8628      63 -81.1220      64 -81.2746      65 -81.1395
      66 -81.0086      67 -80.7882      68 -81.1372      69 -80.8775      70 -81.2895
      71 -81.2119      72 -81.0233      73 -81.3825      74 -80.8747      75 -81.0186
      76 -81.2103      77 -80.9712      78 -81.1339      79 -80.6279      80 -80.7362
      81 -81.0899      82 -81.1314      83 -80.9634      84 -80.6639      85 -81.1047
      86 -80.8694      87 -81.1529      88 -81.2965      89 -81.4097      90 -80.9470
      91 -80.6561      92 -81.1031      93 -80.9508      94 -81.2019      95 -81.1953
      96 -81.0885      97 -42.4508      98 -42.2199      99 -42.4879     100 -42.3281
     101 -42.5006     102 -42.3700     103 -42.3575     104 -42.5150     105 -42.4110
     106 -42.4670     107 -42.4026     108 -42.5114     109 -42.4073     110 -42.4614
     111 -42.4131     112 -42.3939     113 -42.4661     114 -42.3861     115 -42.4586
     116 -90.6849     117 -92.4126     118 -92.6026     119 -92.6397     120 -92.4182
     121 -92.6104     122 -92.5085     123 -92.6156     124 -92.4166     125 -92.4337
     126 -92.6339     127 -92.4698     128 -92.6417
```

The point-charge model gives +0.421 eV for the images. Beyond 6.07 Å the 47 far atoms' potentials differ from the model's by −0.096 V, with a scatter of 0.077 V. So E_corr = 0.421 − (−2)(−0.096) = +0.230 eV.

E_defect − E_perfect = −2039.9433 − (−2036.5946) = −3.349 eV.

With the second sampling of k the same atoms gave this.

```
   1 F= -.20399123E+04 E0= -.20399123E+04  d E =-.493884E-36  mag=    -5.0000
```

There the difference is −2039.9123 − (−2036.5820) = −3.330 eV. The error bar is √(0.018² + 0.266² + 0.007²), which is rounded to 0.27 eV.

Against the pure elements, with E_F = 0, E_f = −3.349 + (0.230) + (−34.050) − (−52.815) + (−2)(−0.710) = 17.07 ± 0.27 eV. It becomes 17.07 + (−17.56) − (−8.05) = 7.56 eV when F-rich and 17.07 + (−11.85) − (−2.35) = 7.56 eV when F-poor.

##### Its transition levels

Of these states, that at 0 is lowest for every Fermi level in the gap. This leaves out charge +1, for which no run reached a usable energy, and which could add a level.

#### The F vacancy, on site F9

##### Charge +1

VASP printed this energy after each step of the relaxation, in eV, and then these last iterations.

```
   1 F= -.20317846E+04 E0= -.20317846E+04  d E =-.136501E-13  mag=    -4.0000
   1 F= -.20324567E+04 E0= -.20324567E+04  d E =-.203246E+04  mag=    -4.0000
   2 F= -.20326020E+04 E0= -.20326020E+04  d E =-.203260E+04  mag=    -4.0000
   3 F= -.20326194E+04 E0= -.20326194E+04  d E =-.203262E+04  mag=    -4.0000
   4 F= -.20326438E+04 E0= -.20326438E+04  d E =-.203264E+04  mag=    -4.0000
   5 F= -.20320530E+04 E0= -.20320530E+04  d E =-.203205E+04  mag=    -4.0000
   6 F= -.20326580E+04 E0= -.20326580E+04  d E =-.203266E+04  mag=    -4.0000
   7 F= -.20326736E+04 E0= -.20326736E+04  d E =-.203267E+04  mag=    -4.0000
   8 F= -.20326186E+04 E0= -.20326186E+04  d E =-.203262E+04  mag=    -4.0000
   9 F= -.20326695E+04 E0= -.20326695E+04  d E =-.203267E+04  mag=    -4.0000
  10 F= -.20326801E+04 E0= -.20326801E+04  d E =-.203268E+04  mag=    -4.0000
  11 F= -.20326426E+04 E0= -.20326426E+04  d E =-.203264E+04  mag=    -4.0000
  12 F= -.20326823E+04 E0= -.20326823E+04  d E =-.203268E+04  mag=    -4.0000
  13 F= -.20326836E+04 E0= -.20326836E+04  d E =-.203268E+04  mag=    -4.0000
  14 F= -.20326601E+04 E0= -.20326601E+04  d E =-.203266E+04  mag=    -4.0000
  15 F= -.20326800E+04 E0= -.20326800E+04  d E =-.203268E+04  mag=    -4.0000
  16 F= -.20326852E+04 E0= -.20326852E+04  d E =-.203269E+04  mag=    -4.0000
  17 F= -.20326080E+04 E0= -.20326080E+04  d E =-.203261E+04  mag=    -4.0000
   1 F= -.20326866E+04 E0= -.20326866E+04  d E =-.175069E-46  mag=    -4.0000
   1 F= -.20326725E+04 E0= -.20326725E+04  d E =-.673284E-46  mag=    -4.0000

       N       E                     dE             d eps       ncg     rms          rms(c)
DAV:   1    -0.203267234901E+04   -0.20327E+04   -0.30802E-03  1785   0.225E-01    0.292E-01
DAV:   2    -0.203267243699E+04   -0.87988E-04   -0.89987E-04  1470   0.150E-01    0.432E-01
DAV:   3    -0.203267246746E+04   -0.30463E-04   -0.31847E-04  1440   0.756E-02
   1 F= -.20326725E+04 E0= -.20326725E+04  d E =-.673284E-46  mag=    -4.0000

  free  energy   TOTEN  =     -2032.67246746 eV
  energy  without entropy=    -2032.67246746  energy(sigma->0) =    -2032.67246746
```

At this charge every ion could keep its nominal one. It started from the perfect crystal's positions, slightly shaken. In 20 steps F fell by 0.89 eV, E0 ended at −2032.6725 eV, and the largest force ended at 0.249 eV/Å. The cell's moment is −4.00 μB, against −4.00 without the defect. The relaxation and the second sampling of k took 224 min of wall time on 60 CPU cores.

Its atoms are F 1 to 95, Yb 96 to 115 and Tl 116 to 127. These are the relaxed atoms nearest to the defect, and any others that moved far, with the moments that VASP found in their spheres.

| Atom | From the defect (Å) | Offset x, y, z (Å) | Moved (Å) | Moment (μB) |
|---|---|---|---|---|
| Tl121 | 2.33 | 0.80 0.00 −2.19 | 0.19 | 0.00 |
| Tl117 | 2.41 | −2.19 0.00 0.99 | 0.20 | 0.00 |
| F40 | 2.44 | 1.96 1.25 −0.73 | 0.21 | 0.00 |
| F63 | 2.44 | 1.96 −1.25 −0.73 | 0.21 | 0.00 |
| F3 | 2.52 | −1.05 2.02 1.08 | 0.19 | 0.00 |
| F43 | 2.52 | −1.05 −2.02 1.07 | 0.19 | 0.00 |
| F27 | 2.77 | 1.14 −1.26 2.18 | 0.04 | 0.00 |
| F5 | 2.77 | 1.14 1.27 2.18 | 0.04 | 0.00 |
| F94 | 2.83 | −2.39 1.25 −0.87 | 0.08 | 0.00 |
| F45 | 2.84 | −2.39 −1.26 −0.87 | 0.07 | 0.00 |
| F14 | 2.84 | −0.15 2.11 −1.90 | 0.08 | 0.00 |
| F71 | 2.85 | −0.15 −2.12 −1.90 | 0.07 | 0.00 |
| Tl119 | 2.88 | 2.68 0.00 1.05 | 0.17 | 0.00 |
| F8 | 3.19 | −1.24 0.00 2.93 | 0.09 | 0.00 |

VASP's levels round the last filled one were these, in eV.

```
 spin component 1
 k-point     1 :       0.2300    0.0200   -0.2500
  band No.  band energies     occupation
    643      -0.8222      1.00000
    644      -0.8147      1.00000
    645      -0.8047      1.00000
    646      -0.7922      1.00000
    647      -0.7705      1.00000
    648      -0.7399      1.00000
    649       2.8770      0.00000
    650       3.1554      0.00000
    651       3.3682      0.00000
    652       3.5053      0.00000
    653       3.6918      0.00000
    654       3.7713      0.00000
 spin component 2
 k-point     1 :       0.2300    0.0200   -0.2500
  band No.  band energies     occupation
    647      -0.8209      1.00000
    648      -0.8152      1.00000
    649      -0.8087      1.00000
    650      -0.7930      1.00000
    651      -0.7687      1.00000
    652      -0.7395      1.00000
    653       2.8790      0.00000
    654       3.1578      0.00000
    655       3.3677      0.00000
    656       3.5052      0.00000
    657       3.6909      0.00000
    658       3.8197      0.00000
```

The mean potential at the atoms differs from the perfect cell's so that +0.034 eV is added to each, and the perfect cell's highest filled level, −0.739 eV, is taken away. The shares are from VASP's projections on the atoms.

| Spin | Band | Level (eV) | Filling | Atoms spanned | Largest shares |
|---|---|---|---|---|---|
| up | 648 | 0.03 | 1.00 | 24.9 | F59 11%, F18 9%, F13 6% |
| up | 649 | 3.65 | 0.00 | 11.2 | Tl121 27%, Tl117 6%, Tl120 4% |
| down | 652 | 0.03 | 1.00 | 25.1 | F59 10%, F18 10%, F13 6% |
| down | 653 | 3.65 | 0.00 | 11.1 | Tl121 27%, Tl117 6%, Tl120 4% |

VASP's potentials at the atoms were these, in eV.

```
       1 -81.5907       2 -80.7505       3 -81.2624       4 -81.3025       5 -81.2421
       6 -81.0970       7 -80.8292       8 -80.9376       9 -81.2150      10 -81.4339
      11 -81.2824      12 -80.8351      13 -80.9027      14 -81.2145      15 -81.3645
      16 -81.2731      17 -81.0400      18 -80.6889      19 -81.0476      20 -81.0679
      21 -81.2678      22 -81.1986      23 -81.0931      24 -81.4370      25 -80.7273
      26 -81.1746      27 -81.2374      28 -81.2383      29 -81.0430      30 -80.7758
      31 -81.1971      32 -81.0247      33 -81.5865      34 -81.2548      35 -80.6223
      36 -81.2729      37 -81.1843      38 -81.0332      39 -81.2896      40 -81.6361
      41 -81.0374      42 -80.7106      43 -81.2610      44 -81.0221      45 -81.4440
      46 -81.2154      47 -81.1482      48 -81.4490      49 -80.7487      50 -81.1101
      51 -81.2201      52 -81.2076      53 -81.2081      54 -80.7185      55 -81.0117
      56 -81.1042      57 -81.4571      58 -81.3002      59 -80.6813      60 -81.2448
      61 -80.9431      62 -81.0855      63 -81.6329      64 -81.3561      65 -81.0229
      66 -80.8213      67 -81.1520      68 -81.0465      69 -81.1695      70 -81.2573
      71 -81.2104      72 -81.4318      73 -80.7677      74 -81.0580      75 -81.2047
      76 -81.2969      77 -81.0508      78 -80.7679      79 -80.9573      80 -81.0524
      81 -81.4412      82 -81.1658      83 -80.7210      84 -81.2687      85 -81.1454
      86 -81.1635      87 -81.3381      88 -81.3605      89 -81.0306      90 -80.5983
      91 -81.1279      92 -81.0437      93 -81.2160      94 -81.4327      95 -81.0308
      96 -42.5354      97 -42.5494      98 -42.4711      99 -42.5318     100 -42.5737
     101 -42.5496     102 -42.4682     103 -42.4603     104 -42.5803     105 -42.5389
     106 -42.4630     107 -42.4964     108 -42.5732     109 -42.6087     110 -42.4706
     111 -42.4962     112 -42.5385     113 -42.5407     114 -42.6257     115 -42.4458
     116 -92.5451     117 -92.9223     118 -92.6563     119 -92.6489     120 -92.6293
     121 -93.0423     122 -92.6292     123 -92.6231     124 -92.6582     125 -92.6591
     126 -92.5932     127 -92.6584
```

The point-charge model gives +0.105 eV for the images. Beyond 6.07 Å the 48 far atoms' potentials differ from the model's by +0.042 V, with a scatter of 0.048 V. So E_corr = 0.105 − (+1)(0.042) = +0.064 eV.

E_defect − E_perfect = −2032.6725 − (−2036.5946) = 3.922 eV.

With the second sampling of k the same atoms gave this.

```
   1 F= -.20326198E+04 E0= -.20326198E+04  d E =-.386799E-22  mag=    -2.0000
```

There the difference is −2032.6198 − (−2036.5820) = 3.962 eV. The error bar is √(0.040² + 0.072² + 0.020²), which is rounded to 0.09 eV.

Against the pure elements, with E_F = 0, E_f = 3.922 + (0.064) + (−2.857) + (+1)(−0.710) = 0.42 ± 0.09 eV. It becomes 0.42 + (0.00) = 0.42 eV when F-rich and 0.42 + (−1.90) = −1.48 eV when F-poor.

##### Charge 0

VASP printed this energy after each step of the relaxation, in eV, and then these last iterations.

```
   1 F= -.20288532E+04 E0= -.20288507E+04  d E =-.493270E-02  mag=    -4.6590
   1 F= -.20297870E+04 E0= -.20297870E+04  d E =-.202979E+04  mag=    -5.0000
   2 F= -.20298808E+04 E0= -.20298808E+04  d E =-.202988E+04  mag=    -5.0000
   3 F= -.20300860E+04 E0= -.20300860E+04  d E =-.203009E+04  mag=    -5.0000
   4 F= -.20301379E+04 E0= -.20301379E+04  d E =-.203014E+04  mag=    -5.0000
   5 F= -.20299701E+04 E0= -.20299701E+04  d E =-.202997E+04  mag=    -5.0000
   6 F= -.20301931E+04 E0= -.20301931E+04  d E =-.203019E+04  mag=    -5.0000
   7 F= -.20300320E+04 E0= -.20300320E+04  d E =-.203003E+04  mag=    -5.0000
   8 F= -.20302128E+04 E0= -.20302128E+04  d E =-.203021E+04  mag=    -5.0000
   9 F= -.20302100E+04 E0= -.20302100E+04  d E =-.203021E+04  mag=    -5.0000
  10 F= -.20302173E+04 E0= -.20302173E+04  d E =-.203022E+04  mag=    -5.0000
  11 F= -.20298899E+04 E0= -.20298899E+04  d E =-.202989E+04  mag=    -5.0000
  12 F= -.20301765E+04 E0= -.20301765E+04  d E =-.203018E+04  mag=    -5.0000
  13 F= -.20302195E+04 E0= -.20302195E+04  d E =-.203022E+04  mag=    -5.0000
  14 F= -.20301797E+04 E0= -.20301797E+04  d E =-.203018E+04  mag=    -5.0000
  15 F= -.20302177E+04 E0= -.20302177E+04  d E =-.203022E+04  mag=    -5.0000
  16 F= -.20302223E+04 E0= -.20302223E+04  d E =-.203022E+04  mag=    -5.0000
  17 F= -.20299205E+04 E0= -.20299205E+04  d E =-.202992E+04  mag=    -5.0000
   1 F= -.20302244E+04 E0= -.20302244E+04  d E =-.107459E-22  mag=    -5.0000
   1 F= -.20302007E+04 E0= -.20302007E+04  d E =-.874350E-13  mag=    -5.0000
   1 F= -.20302223E+04 E0= -.20302223E+04  d E =-.266503E-35  mag=    -5.0000

       N       E                     dE             d eps       ncg     rms          rms(c)
DAV:   1    -0.203022221852E+04   -0.20302E+04   -0.13931E-03  1560   0.616E-01    0.288E-01
DAV:   2    -0.203022229773E+04   -0.79207E-04   -0.79978E-04  1440   0.125E-01    0.270E-01
DAV:   3    -0.203022234103E+04   -0.43305E-04   -0.43344E-04  1440   0.781E-02
   1 F= -.20302223E+04 E0= -.20302223E+04  d E =-.266503E-35  mag=    -5.0000

  free  energy   TOTEN  =     -2030.22234103 eV
  energy  without entropy=    -2030.22234103  energy(sigma->0) =    -2030.22234103
```

It has 1 electron more than the nominal charges would give. It started from PET-OMat's structure, with the bonds round one or two ions bent to hold the extra charge, slightly shaken. In 21 steps F fell by 1.37 eV, E0 ended at −2030.2223 eV, and the largest force ended at 0.191 eV/Å. The cell's moment is −5.00 μB, against −4.00 without the defect. The relaxation and the second sampling of k took 372 min of wall time on 60 CPU cores.

Its atoms are F 1 to 95, Yb 96 to 115 and Tl 116 to 127. These are the relaxed atoms nearest to the defect, and any others that moved far, with the moments that VASP found in their spheres.

| Atom | From the defect (Å) | Offset x, y, z (Å) | Moved (Å) | Moment (μB) |
|---|---|---|---|---|
| Tl121 | 2.16 | 0.64 0.00 −2.07 | 0.03 | −0.44 |
| Tl117 | 2.37 | −2.16 0.00 0.97 | 0.17 | −0.01 |
| F43 | 2.55 | −1.06 −2.05 1.07 | 0.16 | 0.00 |
| F3 | 2.55 | −1.06 2.06 1.07 | 0.15 | 0.00 |
| F40 | 2.57 | 2.10 1.31 −0.68 | 0.18 | −0.05 |
| F63 | 2.57 | 2.11 −1.31 −0.68 | 0.18 | −0.05 |
| F27 | 2.76 | 1.14 −1.27 2.17 | 0.03 | 0.00 |
| F5 | 2.76 | 1.14 1.27 2.17 | 0.03 | 0.00 |
| F45 | 2.85 | −2.41 −1.26 −0.86 | 0.05 | 0.00 |
| F94 | 2.85 | −2.41 1.27 −0.86 | 0.05 | 0.00 |
| Tl119 | 2.88 | 2.70 0.00 1.02 | 0.16 | −0.01 |
| F71 | 2.95 | −0.19 −2.25 −1.89 | 0.08 | −0.05 |
| F14 | 2.95 | −0.20 2.25 −1.89 | 0.08 | −0.05 |
| F8 | 3.18 | −1.24 0.00 2.93 | 0.09 | 0.00 |

VASP's levels round the last filled one were these, in eV.

```
 spin component 1
 k-point     1 :       0.2300    0.0200   -0.2500
  band No.  band energies     occupation
    643      -0.8292      1.00000
    644      -0.8225      1.00000
    645      -0.7999      1.00000
    646      -0.7844      1.00000
    647      -0.7742      1.00000
    648      -0.7528      1.00000
    649       2.6324      0.00000
    650       3.1115      0.00000
    651       3.3061      0.00000
    652       3.4893      0.00000
    653       3.6552      0.00000
    654       3.7795      0.00000
 spin component 2
 k-point     1 :       0.2300    0.0200   -0.2500
  band No.  band energies     occupation
    648      -0.8306      1.00000
    649      -0.8109      1.00000
    650      -0.7974      1.00000
    651      -0.7844      1.00000
    652      -0.7626      1.00000
    653       1.9635      1.00000
    654       3.0744      0.00000
    655       3.2814      0.00000
    656       3.4844      0.00000
    657       3.6363      0.00000
    658       3.8163      0.00000
    659       3.8309      0.00000
```

The mean potential at the atoms differs from the perfect cell's so that +0.022 eV is added to each, and the perfect cell's highest filled level, −0.739 eV, is taken away. The shares are from VASP's projections on the atoms.

| Spin | Band | Level (eV) | Filling | Atoms spanned | Largest shares |
|---|---|---|---|---|---|
| up | 648 | 0.01 | 1.00 | 39.9 | F25 6%, F54 6%, F31 5% |
| up | 649 | 3.39 | 0.00 | 4.8 | Tl121 44%, F63 5%, F40 5% |
| down | 653 | 2.72 | 1.00 | 3.7 | Tl121 50%, F40 6%, F63 6% |
| down | 654 | 3.83 | 0.00 | 22.3 | Tl117 13%, Tl118 9%, Tl127 7% |

E_defect − E_perfect = −2030.2223 − (−2036.5946) = 6.372 eV.

With the second sampling of k the same atoms gave this.

```
   1 F= -.20301729E+04 E0= -.20301729E+04  d E =-.541110E-39  mag=    -5.0000
```

There the difference is −2030.1729 − (−2036.5820) = 6.409 eV. The error bar is √(0.037² + 0.006²), which is rounded to 0.04 eV.

Against the pure elements, with E_F = 0, E_f = 6.372 + (−2.857) = 3.52 ± 0.04 eV. It becomes 3.52 + (0.00) = 3.52 eV when F-rich and 3.52 + (−1.90) = 1.62 eV when F-poor.

Another start, from the atoms of charge −1, ended at nearly the same energy, in 317 min of wall time on 60 CPU cores.

```
1 F= -.20302043E+04 E0= -.20302043E+04  d E =-.598301E-46  mag=    -3.0000
```

##### Charge −1

VASP printed this energy after each step of the relaxation, in eV, and then these last iterations.

```
   1 F= -.20250980E+04 E0= -.20250979E+04  d E =-.156515E-03  mag=    -4.0000
   1 F= -.20271394E+04 E0= -.20271394E+04  d E =-.202714E+04  mag=    -4.0000
   2 F= -.20276054E+04 E0= -.20276054E+04  d E =-.202761E+04  mag=    -4.0000
   3 F= -.20277555E+04 E0= -.20277555E+04  d E =-.202776E+04  mag=    -4.0000
   4 F= -.20277635E+04 E0= -.20277635E+04  d E =-.202776E+04  mag=    -4.0000
   5 F= -.20279015E+04 E0= -.20279015E+04  d E =-.202790E+04  mag=    -4.0000
   6 F= -.20274275E+04 E0= -.20274275E+04  d E =-.202743E+04  mag=    -4.0000
   7 F= -.20279454E+04 E0= -.20279454E+04  d E =-.202795E+04  mag=    -4.0000
   8 F= -.20279805E+04 E0= -.20279805E+04  d E =-.202798E+04  mag=    -4.0000
   9 F= -.20279906E+04 E0= -.20279906E+04  d E =-.202799E+04  mag=    -4.0000
  10 F= -.20279942E+04 E0= -.20279942E+04  d E =-.202799E+04  mag=    -4.0000
  11 F= -.20276741E+04 E0= -.20276741E+04  d E =-.202767E+04  mag=    -4.0000
  12 F= -.20280004E+04 E0= -.20280004E+04  d E =-.202800E+04  mag=    -4.0000
  13 F= -.20280055E+04 E0= -.20280055E+04  d E =-.202801E+04  mag=    -4.0000
  14 F= -.20278663E+04 E0= -.20278663E+04  d E =-.202787E+04  mag=    -4.0000
  15 F= -.20280083E+04 E0= -.20280083E+04  d E =-.202801E+04  mag=    -4.0000
  16 F= -.20280266E+04 E0= -.20280266E+04  d E =-.202803E+04  mag=    -4.0000
  17 F= -.20277551E+04 E0= -.20277551E+04  d E =-.202776E+04  mag=    -4.0000
  18 F= -.20280132E+04 E0= -.20280132E+04  d E =-.202801E+04  mag=    -4.0000
  19 F= -.20280409E+04 E0= -.20280409E+04  d E =-.202804E+04  mag=    -4.0000
  20 F= -.20275544E+04 E0= -.20275544E+04  d E =-.202755E+04  mag=    -4.0000
  21 F= -.20279839E+04 E0= -.20279839E+04  d E =-.202798E+04  mag=    -4.0000
  22 F= -.20280437E+04 E0= -.20280437E+04  d E =-.202804E+04  mag=    -4.0000
  23 F= -.20280515E+04 E0= -.20280515E+04  d E =-.202805E+04  mag=    -4.0000
  24 F= -.20279931E+04 E0= -.20279931E+04  d E =-.202799E+04  mag=    -4.0000
  25 F= -.20280497E+04 E0= -.20280497E+04  d E =-.202805E+04  mag=    -4.0000
  26 F= -.20280589E+04 E0= -.20280589E+04  d E =-.202806E+04  mag=    -4.0000
  27 F= -.20279306E+04 E0= -.20279306E+04  d E =-.202793E+04  mag=    -4.0000
  28 F= -.20280357E+04 E0= -.20280357E+04  d E =-.202804E+04  mag=    -4.0000
  29 F= -.20280612E+04 E0= -.20280612E+04  d E =-.202806E+04  mag=    -4.0000
  30 F= -.20280666E+04 E0= -.20280666E+04  d E =-.202807E+04  mag=    -4.0000
  31 F= -.20279830E+04 E0= -.20279830E+04  d E =-.202798E+04  mag=    -4.0000
  32 F= -.20280559E+04 E0= -.20280559E+04  d E =-.202806E+04  mag=    -4.0000
  33 F= -.20280657E+04 E0= -.20280657E+04  d E =-.202807E+04  mag=    -4.0000
  34 F= -.20279114E+04 E0= -.20279114E+04  d E =-.202791E+04  mag=    -4.0000
  35 F= -.20280501E+04 E0= -.20280501E+04  d E =-.202805E+04  mag=    -4.0000
  36 F= -.20280686E+04 E0= -.20280686E+04  d E =-.202807E+04  mag=    -4.0000
  37 F= -.20277462E+04 E0= -.20277462E+04  d E =-.202775E+04  mag=    -4.0000
   1 F= -.20280750E+04 E0= -.20280750E+04  d E =-.150906E-47  mag=    -4.0000

       N       E                     dE             d eps       ncg     rms          rms(c)
DAV:   1    -0.202807482925E+04   -0.20281E+04   -0.26665E-03  1845   0.393E-01    0.246E-01
DAV:   2    -0.202807492368E+04   -0.94433E-04   -0.95728E-04  1470   0.145E-01    0.303E-01
DAV:   3    -0.202807496094E+04   -0.37257E-04   -0.37749E-04  1440   0.763E-02
   1 F= -.20280750E+04 E0= -.20280750E+04  d E =-.150906E-47  mag=    -4.0000

  free  energy   TOTEN  =     -2028.07496094 eV
  energy  without entropy=    -2028.07496094  energy(sigma->0) =    -2028.07496094
```

It has 2 electrons more than the nominal charges would give. It started from the perfect crystal's positions, with the bonds round one or two ions bent to hold the extra charge, slightly shaken. In 39 steps F fell by 2.98 eV, E0 ended at −2028.0750 eV, and the largest force ended at 0.177 eV/Å. The cell's moment is −4.00 μB, against −4.00 without the defect. The relaxation took 390 min of wall time on 60 CPU cores.

Its atoms are F 1 to 95, Yb 96 to 115 and Tl 116 to 127. These are the relaxed atoms nearest to the defect, and any others that moved far, with the moments that VASP found in their spheres.

| Atom | From the defect (Å) | Offset x, y, z (Å) | Moved (Å) | Moment (μB) |
|---|---|---|---|---|
| Tl121 | 1.40 | 0.18 0.00 −1.39 | 0.84 | 0.00 |
| Tl117 | 2.14 | −1.93 0.00 0.93 | 0.07 | 0.00 |
| F3 | 2.64 | −1.08 2.16 1.06 | 0.09 | 0.00 |
| F43 | 2.64 | −1.08 −2.16 1.07 | 0.09 | 0.00 |
| F40 | 2.67 | 2.20 1.33 −0.74 | 0.15 | 0.00 |
| F63 | 2.67 | 2.20 −1.32 −0.74 | 0.16 | 0.00 |
| F27 | 2.71 | 1.10 −1.26 2.13 | 0.06 | 0.00 |
| F5 | 2.71 | 1.10 1.26 2.13 | 0.07 | 0.00 |
| Tl119 | 2.86 | 2.70 0.00 0.97 | 0.14 | 0.00 |
| F45 | 2.95 | −2.49 −1.32 −0.87 | 0.07 | 0.00 |
| F94 | 2.96 | −2.50 1.32 −0.87 | 0.07 | 0.00 |
| F71 | 2.99 | −0.22 −2.34 −1.86 | 0.17 | 0.00 |
| F14 | 3.00 | −0.22 2.34 −1.86 | 0.17 | 0.00 |
| F8 | 3.24 | −1.23 0.00 3.00 | 0.03 | 0.00 |

VASP's levels round the last filled one were these, in eV.

```
 spin component 1
 k-point     1 :       0.2300    0.0200   -0.2500
  band No.  band energies     occupation
    644      -0.7566      1.00000
    645      -0.7202      1.00000
    646      -0.6889      1.00000
    647      -0.6631      1.00000
    648      -0.5447      1.00000
    649       1.2014      1.00000
    650       2.9489      0.00000
    651       3.1599      0.00000
    652       3.4118      0.00000
    653       3.5933      0.00000
    654       3.7483      0.00000
    655       3.7697      0.00000
 spin component 2
 k-point     1 :       0.2300    0.0200   -0.2500
  band No.  band energies     occupation
    648      -0.7580      1.00000
    649      -0.7225      1.00000
    650      -0.6900      1.00000
    651      -0.6656      1.00000
    652      -0.5451      1.00000
    653       1.2016      1.00000
    654       2.9480      0.00000
    655       3.1601      0.00000
    656       3.4162      0.00000
    657       3.5832      0.00000
    658       3.7920      0.00000
    659       3.8121      0.00000
```

The mean potential at the atoms differs from the perfect cell's so that +0.012 eV is added to each, and the perfect cell's highest filled level, −0.739 eV, is taken away. The shares are from VASP's projections on the atoms.

| Spin | Band | Level (eV) | Filling | Atoms spanned | Largest shares |
|---|---|---|---|---|---|
| up | 648 | 0.21 | 1.00 | 5.6 | F24 28%, F57 28%, F31 12% |
| up | 649 | 1.95 | 1.00 | 5.2 | Tl121 41%, Tl117 7%, F14 6% |
| up | 650 | 3.70 | 0.00 | 6.8 | Tl117 35%, Tl121 11%, Tl118 5% |
| down | 652 | 0.21 | 1.00 | 5.6 | F57 28%, F24 28%, F31 12% |
| down | 653 | 1.95 | 1.00 | 5.2 | Tl121 41%, Tl117 7%, F14 6% |
| down | 654 | 3.70 | 0.00 | 6.8 | Tl117 35%, Tl121 11%, Tl118 5% |

VASP's potentials at the atoms were these, in eV.

```
       1 -81.4363       2 -80.8139       3 -81.4121       4 -81.1535       5 -81.1960
       6 -81.1743       7 -80.8565       8 -81.0831       9 -81.2245      10 -81.5080
      11 -81.5879      12 -80.7442      13 -80.9815      14 -81.0084      15 -81.4043
      16 -81.4036      17 -81.0423      18 -80.8043      19 -81.1843      20 -81.0741
      21 -81.2534      22 -81.0929      23 -81.1938      24 -80.4412      25 -80.7705
      26 -80.9812      27 -81.1899      28 -81.2913      29 -81.0828      30 -80.8168
      31 -80.5391      32 -81.2611      33 -81.4368      34 -81.3762      35 -80.8503
      36 -80.9205      37 -81.1297      38 -81.2908      39 -81.3917      40 -80.9756
      41 -81.0655      42 -80.8075      43 -81.4049      44 -81.0628      45 -81.3086
      46 -81.2755      47 -81.1884      48 -81.4171      49 -80.8701      50 -81.0450
      51 -81.2864      52 -81.2340      53 -81.2276      54 -80.7899      55 -80.9042
      56 -81.1746      57 -80.4371      58 -81.2490      59 -80.7920      60 -81.2225
      61 -81.0171      62 -81.1951      63 -80.9617      64 -81.5770      65 -81.0508
      66 -80.7467      67 -80.9891      68 -80.9075      69 -81.0776      70 -81.2595
      71 -81.0033      72 -81.5007      73 -80.8672      74 -81.1763      75 -81.2326
      76 -81.1422      77 -81.2618      78 -80.8730      79 -81.0724      80 -81.0870
      81 -81.4136      82 -81.0104      83 -80.8054      84 -81.2062      85 -80.9118
      86 -81.1838      87 -81.5784      88 -81.4027      89 -80.8900      90 -80.8526
      91 -81.0552      92 -81.0317      93 -81.2760      94 -81.3079      95 -81.2802
      96 -42.4754      97 -42.5914      98 -42.5618      99 -42.6459     100 -42.5143
     101 -42.5878     102 -42.5803     103 -42.6019     104 -42.5519     105 -42.4981
     106 -42.5862     107 -42.4196     108 -42.5194     109 -42.5382     110 -42.5583
     111 -42.4270     112 -42.4673     113 -42.5024     114 -42.5620     115 -42.6060
     116 -92.6079     117 -92.9295     118 -92.7479     119 -92.6789     120 -92.3177
     121 -91.6185     122 -92.7648     123 -92.6695     124 -92.7602     125 -92.6603
     126 -92.7161     127 -92.7695
```

The point-charge model gives +0.105 eV for the images. Beyond 6.07 Å the 49 far atoms' potentials differ from the model's by +0.012 V, with a scatter of 0.091 V. So E_corr = 0.105 − (−1)(0.012) = +0.117 eV.

E_defect − E_perfect = −2028.0750 − (−2036.5946) = 8.520 eV.

The error bar lacks the part for the sampling of k, which wasn't measured. The error bar is √(0.000² + 0.106² + 0.030²), which is rounded to 0.11 eV.

Against the pure elements, with E_F = 0, E_f = 8.520 + (0.117) + (−2.857) + (−1)(−0.710) = 6.49 ± 0.11 eV. It becomes 6.49 + (0.00) = 6.49 eV when F-rich and 6.49 + (−1.90) = 4.59 eV when F-poor.

##### Charge −1, another start, from the atoms of charge 0

VASP printed this energy after each step of the relaxation, in eV, and then these last iterations.

```
   1 F= -.20274085E+04 E0= -.20274085E+04  d E =-.993708E-15  mag=    -4.0000

       N       E                     dE             d eps       ncg     rms          rms(c)
DAV:   1    -0.202740834678E+04   -0.20274E+04   -0.42485E-03  1665   0.338E-01    0.341E-01
DAV:   2    -0.202740842856E+04   -0.81779E-04   -0.95501E-04  1530   0.141E-01    0.273E-01
DAV:   3    -0.202740847580E+04   -0.47242E-04   -0.50005E-04  1440   0.859E-02
   1 F= -.20274085E+04 E0= -.20274085E+04  d E =-.993708E-15  mag=    -4.0000

  free  energy   TOTEN  =     -2027.40847580 eV
  energy  without entropy=    -2027.40847580  energy(sigma->0) =    -2027.40847580
```

It has 2 electrons more than the nominal charges would give. It started from an earlier relaxed structure of charge 0, whose atoms had ended in other places. In 1 steps F fell by 0.00 eV, E0 ended at −2027.4085 eV, and the largest force ended at 0.662 eV/Å. The relaxation hadn't ended, with about 0.19 eV still to gain, so the energy is an upper bound. The cell's moment is −4.00 μB, against −4.00 without the defect. The relaxation and the second sampling of k took 369 min of wall time on 60 CPU cores.

Its atoms are F 1 to 95, Yb 96 to 115 and Tl 116 to 127. These are the relaxed atoms nearest to the defect, and any others that moved far, with the moments that VASP found in their spheres.

| Atom | From the defect (Å) | Offset x, y, z (Å) | Moved (Å) | Moment (μB) |
|---|---|---|---|---|
| Tl121 | 2.16 | 0.64 0.00 −2.07 | 0.03 | −0.03 |
| Tl117 | 2.37 | −2.16 0.00 0.97 | 0.17 | 0.01 |
| F43 | 2.55 | −1.06 −2.05 1.07 | 0.16 | 0.00 |
| F3 | 2.55 | −1.06 2.06 1.07 | 0.15 | 0.00 |
| F40 | 2.57 | 2.10 1.31 −0.68 | 0.18 | 0.00 |
| F63 | 2.57 | 2.11 −1.31 −0.68 | 0.18 | 0.00 |
| F27 | 2.76 | 1.14 −1.27 2.17 | 0.03 | 0.00 |
| F5 | 2.76 | 1.14 1.27 2.17 | 0.03 | 0.00 |
| F45 | 2.85 | −2.41 −1.26 −0.86 | 0.05 | 0.00 |
| F94 | 2.85 | −2.41 1.27 −0.86 | 0.05 | 0.00 |
| Tl119 | 2.88 | 2.70 0.00 1.02 | 0.16 | 0.00 |
| F71 | 2.95 | −0.19 −2.25 −1.89 | 0.08 | 0.00 |
| F14 | 2.95 | −0.20 2.25 −1.89 | 0.08 | 0.00 |
| F8 | 3.18 | −1.24 0.00 2.93 | 0.09 | 0.00 |

VASP's levels round the last filled one were these, in eV.

```
 spin component 1
 k-point     1 :       0.2300    0.0200   -0.2500
  band No.  band energies     occupation
    644      -0.7745      1.00000
    645      -0.7588      1.00000
    646      -0.7272      1.00000
    647      -0.6884      1.00000
    648      -0.6588      1.00000
    649       2.8521      1.00000
    650       3.1002      0.00000
    651       3.3753      0.00000
    652       3.4716      0.00000
    653       3.6893      0.00000
    654       3.7158      0.00000
    655       3.7528      0.00000
 spin component 2
 k-point     1 :       0.2300    0.0200   -0.2500
  band No.  band energies     occupation
    648      -0.7759      1.00000
    649      -0.7616      1.00000
    650      -0.7295      1.00000
    651      -0.6926      1.00000
    652      -0.6679      1.00000
    653       2.8164      1.00000
    654       3.1010      0.00000
    655       3.3840      0.00000
    656       3.4743      0.00000
    657       3.7244      0.00000
    658       3.7424      0.00000
    659       3.7606      0.00000
```

The mean potential at the atoms differs from the perfect cell's so that +0.013 eV is added to each, and the perfect cell's highest filled level, −0.739 eV, is taken away. The shares are from VASP's projections on the atoms.

| Spin | Band | Level (eV) | Filling | Atoms spanned | Largest shares |
|---|---|---|---|---|---|
| up | 649 | 3.60 | 1.00 | 7.6 | Tl121 34%, Tl117 5%, F40 4% |
| up | 650 | 3.85 | 0.00 | 24.3 | Tl127 12%, Tl121 8%, Tl123 7% |
| down | 653 | 3.57 | 1.00 | 6.4 | Tl121 38%, Tl117 4%, F63 4% |
| down | 654 | 3.85 | 0.00 | 23.8 | Tl127 13%, Tl123 7%, Tl121 7% |

VASP's potentials at the atoms were these, in eV.

```
       1 -81.5251       2 -80.8514       3 -81.0745       4 -81.1868       5 -81.1347
       6 -81.2387       7 -80.9431       8 -80.8416       9 -81.1611      10 -81.5390
      11 -81.3832      12 -80.7585      13 -80.8451      14 -80.6472      15 -81.4838
      16 -81.3524      17 -81.0830      18 -80.8566      19 -81.1471      20 -81.1660
      21 -81.2739      22 -81.1743      23 -81.2528      24 -80.7279      25 -80.7723
      26 -81.1925      27 -81.1232      28 -81.3973      29 -80.9919      30 -80.8473
      31 -80.6838      32 -81.2532      33 -81.5270      34 -81.4367      35 -80.7969
      36 -81.2076      37 -81.0886      38 -81.1869      39 -81.3511      40 -80.8257
      41 -81.1462      42 -80.8357      43 -81.1099      44 -81.1438      45 -81.1635
      46 -81.3554      47 -81.2048      48 -81.5011      49 -80.8284      50 -81.1880
      51 -81.3833      52 -81.3155      53 -81.1580      54 -80.7900      55 -81.0419
      56 -81.2163      57 -80.7113      58 -81.3686      59 -80.8499      60 -81.3333
      61 -81.1068      62 -81.2424      63 -80.8104      64 -81.5292      65 -81.1323
      66 -80.8125      67 -81.1580      68 -81.0544      69 -81.1679      70 -81.2918
      71 -80.6578      72 -81.5371      73 -80.9394      74 -81.1507      75 -81.2803
      76 -81.1548      77 -81.2280      78 -80.8408      79 -81.0443      80 -81.0291
      81 -81.5066      82 -80.7338      83 -80.8342      84 -81.3240      85 -81.0478
      86 -81.2079      87 -81.5445      88 -81.4728      89 -81.0677      90 -80.7341
      91 -81.2025      92 -81.0543      93 -81.3385      94 -81.1396      95 -81.1816
      96 -42.5312      97 -42.6357      98 -42.6156      99 -42.5649     100 -42.5405
     101 -42.6361     102 -42.6350     103 -42.6280     104 -42.6349     105 -42.5022
     106 -42.6186     107 -42.4326     108 -42.5352     109 -42.6732     110 -42.5928
     111 -42.4398     112 -42.5279     113 -42.4721     114 -42.5823     115 -42.6451
     116 -92.4079     117 -92.5785     118 -92.6673     119 -92.3762     120 -92.3224
     121 -90.8175     122 -92.7695     123 -92.7024     124 -92.7054     125 -92.7245
     126 -92.6753     127 -92.7719
```

The point-charge model gives +0.105 eV for the images. Beyond 6.07 Å the 49 far atoms' potentials differ from the model's by +0.071 V, with a scatter of 0.052 V. So E_corr = 0.105 − (−1)(0.071) = +0.177 eV.

E_defect − E_perfect = −2027.4085 − (−2036.5946) = 9.186 eV.

With the second sampling of k the same atoms gave this.

```
   1 F= -.20273752E+04 E0= -.20273752E+04  d E =-.169661E-13  mag=    -4.0000
```

There the difference is −2027.3752 − (−2036.5820) = 9.207 eV. The error bar is √(0.021² + 0.075² + 0.191²), which is rounded to 0.21 eV.

Against the pure elements, with E_F = 0, E_f = 9.186 + (0.177) + (−2.857) + (−1)(−0.710) = 7.22 ± 0.21 eV. It becomes 7.22 + (0.00) = 7.22 eV when F-rich and 7.22 + (−1.90) = 5.32 eV when F-poor. The first start shown for this charge has a formation energy lower by 0.726 eV, and that one counts.

##### Its transition levels

Its lowest states cross where E_F = (6.49 − (0.42))/2 = 3.04 eV, from +1 to −1.

#### The F interstitial, from void 8

##### Charge +1

VASP printed this energy after each step of the relaxation, in eV, and then these last iterations.

```
   1 F= -.20355160E+04 E0= -.20355088E+04  d E =-.143836E-01  mag=    -8.0000
   1 F= -.20365331E+04 E0= -.20365270E+04  d E =-.203653E+04  mag=    -7.9999
   2 F= -.20365587E+04 E0= -.20365587E+04  d E =-.203656E+04  mag=    -8.0000
   3 F= -.20370271E+04 E0= -.20370271E+04  d E =-.203703E+04  mag=    -8.0000
   4 F= -.20370755E+04 E0= -.20370753E+04  d E =-.203708E+04  mag=    -8.0000
   5 F= -.20372558E+04 E0= -.20372558E+04  d E =-.203726E+04  mag=    -8.0000
   6 F= -.20367677E+04 E0= -.20367677E+04  d E =-.203677E+04  mag=    -8.0000
   7 F= -.20374147E+04 E0= -.20374147E+04  d E =-.203741E+04  mag=    -8.0000
   8 F= -.20375174E+04 E0= -.20375174E+04  d E =-.203752E+04  mag=    -8.0000
   9 F= -.20375594E+04 E0= -.20375594E+04  d E =-.203756E+04  mag=    -8.0000
  10 F= -.20375968E+04 E0= -.20375968E+04  d E =-.203760E+04  mag=    -8.0000
  11 F= -.20376122E+04 E0= -.20376122E+04  d E =-.203761E+04  mag=    -8.0000
  12 F= -.20370518E+04 E0= -.20370515E+04  d E =-.203705E+04  mag=    -8.0000
   1 F= -.20376229E+04 E0= -.20376229E+04  d E =-.305033E-58  mag=    -8.0000

       N       E                     dE             d eps       ncg     rms          rms(c)
DAV:   1    -0.203762275658E+04   -0.20376E+04   -0.62562E-03  2085   0.268E-01    0.500E-01
DAV:   2    -0.203762285580E+04   -0.99214E-04   -0.10663E-03  1530   0.121E-01    0.522E-01
DAV:   3    -0.203762289020E+04   -0.34407E-04   -0.42849E-04  1485   0.842E-02
   1 F= -.20376229E+04 E0= -.20376229E+04  d E =-.305033E-58  mag=    -8.0000

  free  energy   TOTEN  =     -2037.62289020 eV
  energy  without entropy=    -2037.62289020  energy(sigma->0) =    -2037.62289020
```

It has 2 holes more than the nominal charges would give. It started from PET-OMat's structure, with the bonds round one or two ions bent to hold the extra charge, slightly shaken. In 14 steps F fell by 2.11 eV, E0 ended at −2037.6229 eV, and the largest force ended at 0.397 eV/Å. The relaxation hadn't ended, with about 0.07 eV still to gain, so the energy is an upper bound. The cell's moment is −8.00 μB, against −4.00 without the defect. The relaxation took 390 min of wall time on 60 CPU cores.

Its atoms are F 1 to 97, Yb 98 to 117 and Tl 118 to 129. These are the relaxed atoms nearest to the defect, and any others that moved far, with the moments that VASP found in their spheres.

| Atom | From the defect (Å) | Offset x, y, z (Å) | Moved (Å) | Moment (μB) |
|---|---|---|---|---|
| F97 (the defect's) | 0.00 | 0.00 0.00 0.00 |  | −0.65 |
| F26 | 1.98 | −0.90 0.05 1.76 | 0.59 | −0.31 |
| F27 | 2.02 | 0.97 −1.32 −1.18 | 0.40 | −0.34 |
| F6 | 2.04 | 0.94 1.39 −1.15 | 0.36 | −0.35 |
| Yb104 | 2.32 | 2.30 0.01 0.30 | 0.19 | −0.97 |
| F25 | 2.58 | −1.58 −2.04 0.13 | 0.07 | −0.01 |
| Yb113 | 2.61 | −2.59 0.05 0.31 | 0.16 | 0.99 |
| F19 | 2.63 | −1.89 0.04 −1.82 | 0.22 | 0.00 |
| F76 | 2.63 | −1.59 2.10 0.11 | 0.06 | 0.00 |
| Yb100 | 2.82 | 0.11 0.03 −2.81 | 0.15 | −0.97 |
| F48 | 2.87 | 1.60 1.23 2.04 | 0.09 | 0.00 |
| F45 | 2.91 | 1.65 −1.24 2.06 | 0.06 | 0.00 |
| F36 | 3.46 | 3.02 0.04 −1.69 | 0.17 | −0.02 |
| Yb102 | 3.51 | 0.38 0.02 3.49 | 0.17 | −0.98 |

On the way, 7 of the magnetic ions' moments turned over, so this energy also has that change of spin order in it.

These pairs are much closer than any of their kind in the perfect crystal: F–F at 1.98 Å, F–F at 2.02 Å and F–F at 2.04 Å.

VASP's levels round the last filled one were these, in eV.

```
 spin component 1
 k-point     1 :       0.2300    0.0200   -0.2500
  band No.  band energies     occupation
    648      -0.7362      1.00000
    649      -0.7176      1.00000
    650      -0.7010      1.00000
    651      -0.6899      1.00000
    652      -0.6577      1.00000
    653      -0.6498      1.00000
    654      -0.1891      0.00000
    655       0.5457      0.00000
    656       3.1592      0.00000
    657       3.3750      0.00000
    658       3.5616      0.00000
    659       3.6256      0.00000
 spin component 2
 k-point     1 :       0.2300    0.0200   -0.2500
  band No.  band energies     occupation
    656      -0.7501      1.00000
    657      -0.7256      1.00000
    658      -0.7132      1.00000
    659      -0.6921      1.00000
    660      -0.6785      1.00000
    661      -0.6537      1.00000
    662       3.1620      0.00000
    663       3.3710      0.00000
    664       3.6145      0.00000
    665       3.6901      0.00000
    666       3.7325      0.00000
    667       3.8653      0.00000
```

The mean potential at the atoms differs from the perfect cell's so that −0.014 eV is added to each, and the perfect cell's highest filled level, −0.739 eV, is taken away. The shares are from VASP's projections on the atoms.

| Spin | Band | Level (eV) | Filling | Atoms spanned | Largest shares |
|---|---|---|---|---|---|
| up | 653 | 0.07 | 1.00 | 19.6 | F12 19%, F41 4%, F67 4% |
| up | 654 | 0.54 | 0.00 | 5 | F6 27%, F97 26%, F27 21% |
| up | 655 | 1.27 | 0.00 | 3.7 | F97 40%, F26 30%, F27 13% |
| down | 661 | 0.07 | 1.00 | 12.7 | F12 24%, F22 6%, F41 6% |
| down | 662 | 3.89 | 0.00 | 31.2 | Tl123 8%, Tl122 7%, Tl120 6% |

VASP's potentials at the atoms were these, in eV.

```
       1 -81.2770       2 -80.6726       3 -81.1324       4 -81.2019       5 -81.0535
       6 -82.5267       7 -80.9247       8 -80.8440       9 -81.0105      10 -81.2450
      11 -81.1345      12 -80.5098      13 -81.1324      14 -80.8467      15 -81.1044
      16 -81.4521      17 -81.2496      18 -80.9825      19 -80.7442      20 -81.0147
      21 -80.8752      22 -81.1296      23 -81.4048      24 -80.9793      25 -81.4863
      26 -81.9571      27 -82.4860      28 -81.1311      29 -81.2505      30 -81.1054
      31 -80.8953      32 -80.8972      33 -80.9337      34 -81.4651      35 -81.1422
      36 -80.7073      37 -81.3944      38 -80.8306      39 -81.1334      40 -81.1602
      41 -81.1921      42 -80.8506      43 -80.7524      44 -80.9775      45 -80.9410
      46 -81.0567      47 -81.1108      48 -81.0950      49 -81.4279      50 -80.7220
      51 -81.1293      52 -81.0818      53 -81.3466      54 -81.0891      55 -80.7106
      56 -80.7090      57 -81.0747      58 -81.5262      59 -81.1539      60 -80.6422
      61 -81.1728      62 -80.8613      63 -80.9982      64 -81.1936      65 -81.1674
      66 -81.0123      67 -80.7493      68 -81.1126      69 -80.9756      70 -81.3132
      71 -81.0711      72 -81.0604      73 -81.3182      74 -80.7236      75 -81.0886
      76 -81.2714      77 -81.0762      78 -81.1310      79 -80.8055      80 -80.8583
      81 -81.1609      82 -81.2912      83 -80.9993      84 -80.6358      85 -81.1627
      86 -81.2618      87 -81.1353      88 -81.3090      89 -81.3530      90 -80.9467
      91 -80.7120      92 -81.1493      93 -80.8360      94 -81.1594      95 -81.1512
      96 -81.0238      97 -83.5161      98 -42.4492      99 -42.2809     100 -42.7906
     101 -42.4351     102 -42.4441     103 -42.3652     104 -42.5637     105 -42.4405
     106 -42.5150     107 -42.3026     108 -42.4490     109 -42.4503     110 -42.4651
     111 -42.5279     112 -42.4136     113 -42.6797     114 -42.4152     115 -42.4324
     116 -42.4929     117 -42.4348     118 -92.4967     119 -92.4750     120 -92.5988
     121 -92.4709     122 -92.6824     123 -92.6010     124 -92.4876     125 -92.5046
     126 -92.5754     127 -92.6700     128 -92.4659     129 -92.5442
```

The point-charge model gives +0.105 eV for the images. Beyond 6.07 Å the 46 far atoms' potentials differ from the model's by −0.027 V, with a scatter of 0.064 V. So E_corr = 0.105 − (+1)(−0.027) = +0.132 eV.

E_defect − E_perfect = −2037.6229 − (−2036.5946) = −1.028 eV.

The error bar lacks the part for the sampling of k, which wasn't measured. The error bar is √(0.000² + 0.084² + 0.065²), which is rounded to 0.11 eV.

Against the pure elements, with E_F = 0, E_f = −1.028 + (0.132) − (−2.857) + (+1)(−0.710) = 1.25 ± 0.11 eV. It becomes 1.25 − (0.00) = 1.25 eV when F-rich and 1.25 − (−1.90) = 3.15 eV when F-poor.

##### Charge 0

VASP printed this energy after each step of the relaxation, in eV, and then these last iterations.

```
   1 F= -.20365277E+04 E0= -.20365239E+04  d E =-.754729E-02  mag=   -11.0000
   1 F= -.20371424E+04 E0= -.20371406E+04  d E =-.203714E+04  mag=   -11.0000
   2 F= -.20373430E+04 E0= -.20373430E+04  d E =-.203734E+04  mag=   -11.0000
   3 F= -.20372739E+04 E0= -.20372739E+04  d E =-.203727E+04  mag=   -11.0000
   4 F= -.20374016E+04 E0= -.20374016E+04  d E =-.203740E+04  mag=   -11.0000
   5 F= -.20374444E+04 E0= -.20374444E+04  d E =-.203744E+04  mag=   -11.0000
   6 F= -.20374766E+04 E0= -.20374766E+04  d E =-.203748E+04  mag=   -11.0000
   7 F= -.20369905E+04 E0= -.20369905E+04  d E =-.203699E+04  mag=   -11.0000
   8 F= -.20375211E+04 E0= -.20375211E+04  d E =-.203752E+04  mag=   -11.0000
   9 F= -.20375726E+04 E0= -.20375726E+04  d E =-.203757E+04  mag=   -11.0000
  10 F= -.20371730E+04 E0= -.20371730E+04  d E =-.203717E+04  mag=   -11.0000
  11 F= -.20376154E+04 E0= -.20376154E+04  d E =-.203762E+04  mag=   -11.0000
  12 F= -.20375804E+04 E0= -.20375804E+04  d E =-.203758E+04  mag=   -11.0000
  13 F= -.20376628E+04 E0= -.20376628E+04  d E =-.203766E+04  mag=   -11.0000
  14 F= -.20377418E+04 E0= -.20377418E+04  d E =-.203774E+04  mag=   -11.0000
  15 F= -.20377892E+04 E0= -.20377892E+04  d E =-.203779E+04  mag=   -11.0000
  16 F= -.20376427E+04 E0= -.20376427E+04  d E =-.203764E+04  mag=   -11.0000
  17 F= -.20378702E+04 E0= -.20378702E+04  d E =-.203787E+04  mag=   -11.0000
  18 F= -.20379841E+04 E0= -.20379841E+04  d E =-.203798E+04  mag=   -11.0000
  19 F= -.20380350E+04 E0= -.20380350E+04  d E =-.203803E+04  mag=   -11.0000
  20 F= -.20375429E+04 E0= -.20375429E+04  d E =-.203754E+04  mag=   -11.0000
  21 F= -.20380558E+04 E0= -.20380558E+04  d E =-.203806E+04  mag=   -11.0000
  22 F= -.20380498E+04 E0= -.20380498E+04  d E =-.203805E+04  mag=   -11.0000
  23 F= -.20381085E+04 E0= -.20381085E+04  d E =-.203811E+04  mag=   -11.0000
  24 F= -.20380797E+04 E0= -.20380797E+04  d E =-.203808E+04  mag=   -11.0000
  25 F= -.20381390E+04 E0= -.20381390E+04  d E =-.203814E+04  mag=   -11.0000
  26 F= -.20381673E+04 E0= -.20381673E+04  d E =-.203817E+04  mag=   -11.0000
  27 F= -.20380129E+04 E0= -.20380129E+04  d E =-.203801E+04  mag=   -11.0000
  28 F= -.20381715E+04 E0= -.20381715E+04  d E =-.203817E+04  mag=   -11.0000
  29 F= -.20381832E+04 E0= -.20381832E+04  d E =-.203818E+04  mag=   -11.0000
  30 F= -.20377728E+04 E0= -.20377728E+04  d E =-.203777E+04  mag=   -11.0000
  31 F= -.20381720E+04 E0= -.20381720E+04  d E =-.203817E+04  mag=   -11.0000
  32 F= -.20381611E+04 E0= -.20381611E+04  d E =-.203816E+04  mag=   -11.0000
  33 F= -.20380919E+04 E0= -.20380919E+04  d E =-.203809E+04  mag=   -11.0000
  34 F= -.20381798E+04 E0= -.20381798E+04  d E =-.203818E+04  mag=   -11.0000
  35 F= -.20381998E+04 E0= -.20381998E+04  d E =-.203820E+04  mag=   -11.0000
  36 F= -.20374133E+04 E0= -.20374133E+04  d E =-.203741E+04  mag=   -11.0000
  37 F= -.20381858E+04 E0= -.20381858E+04  d E =-.203819E+04  mag=   -11.0000
  38 F= -.20382040E+04 E0= -.20382040E+04  d E =-.203820E+04  mag=   -11.0000
  39 F= -.20377436E+04 E0= -.20377436E+04  d E =-.203774E+04  mag=   -11.0000
  40 F= -.20381896E+04 E0= -.20381896E+04  d E =-.203819E+04  mag=   -11.0000
  41 F= -.20382144E+04 E0= -.20382144E+04  d E =-.203821E+04  mag=   -11.0000
  42 F= -.20377813E+04 E0= -.20377813E+04  d E =-.203778E+04  mag=   -11.0000
  43 F= -.20381700E+04 E0= -.20381700E+04  d E =-.203817E+04  mag=   -11.0000
  44 F= -.20382198E+04 E0= -.20382198E+04  d E =-.203822E+04  mag=   -11.0000
  45 F= -.20382152E+04 E0= -.20382152E+04  d E =-.203822E+04  mag=   -11.0000
  46 F= -.20381385E+04 E0= -.20381385E+04  d E =-.203814E+04  mag=   -11.0000
  47 F= -.20382055E+04 E0= -.20382055E+04  d E =-.203821E+04  mag=   -11.0000
  48 F= -.20382181E+04 E0= -.20382181E+04  d E =-.203822E+04  mag=   -11.0000
   1 F= -.20382195E+04 E0= -.20382195E+04  d E =-.726559E-11  mag=   -11.0000

       N       E                     dE             d eps       ncg     rms          rms(c)
DAV:   1    -0.203821952588E+04   -0.20382E+04   -0.17869E-04  1470   0.359E-01    0.474E-02
DAV:   2    -0.203821954176E+04   -0.15880E-04   -0.15271E-04  1440   0.497E-02    0.799E-02
DAV:   3    -0.203821954775E+04   -0.59952E-05   -0.53045E-05  1440   0.339E-02
   1 F= -.20382195E+04 E0= -.20382195E+04  d E =-.726559E-11  mag=   -11.0000

  free  energy   TOTEN  =     -2038.21954775 eV
  energy  without entropy=    -2038.21954775  energy(sigma->0) =    -2038.21954775
```

It has 1 hole more than the nominal charges would give. It started from PET-OMat's structure, with the bonds round one or two ions bent to hold the extra charge, slightly shaken. In 50 steps F fell by 1.69 eV, E0 ended at −2038.2196 eV, and the largest force ended at 0.071 eV/Å. The cell's moment is −11.00 μB, against −4.00 without the defect. The relaxation and the second sampling of k took 368 min of wall time on 60 CPU cores.

Its atoms are F 1 to 97, Yb 98 to 117 and Tl 118 to 129. These are the relaxed atoms nearest to the defect, and any others that moved far, with the moments that VASP found in their spheres.

| Atom | From the defect (Å) | Offset x, y, z (Å) | Moved (Å) | Moment (μB) |
|---|---|---|---|---|
| F97 (the defect's) | 0.00 | 0.00 0.00 0.00 |  | 0.50 |
| F26 | 1.88 | −0.91 0.63 1.52 | 0.81 | 0.33 |
| F27 | 2.10 | 0.98 −0.91 −1.62 | 0.38 | 0.11 |
| Yb104 | 2.28 | 2.24 0.39 −0.16 | 0.08 | 0.98 |
| F25 | 2.42 | −1.63 −1.76 −0.32 | 0.10 | 0.00 |
| F6 | 2.43 | 0.88 1.69 −1.50 | 0.21 | 0.00 |
| Yb113 | 2.45 | −2.41 0.42 −0.11 | 0.05 | −0.99 |
| F45 | 2.60 | 1.77 −0.87 1.70 | 0.02 | 0.00 |
| F19 | 2.76 | −1.66 0.40 −2.16 | 0.04 | 0.00 |
| F48 | 2.84 | 1.66 1.62 1.63 | 0.09 | 0.00 |
| F76 | 2.90 | −1.48 2.47 −0.28 | 0.09 | 0.00 |
| F32 | 3.06 | 0.65 −2.95 0.50 | 0.06 | 0.00 |
| Yb102 | 3.16 | 0.49 0.39 3.10 | 0.22 | −0.98 |
| Yb100 | 3.24 | 0.24 0.43 −3.21 | 0.10 | −0.98 |

On the way, 4 of the magnetic ions' moments turned over, so this energy also has that change of spin order in it.

These pairs are much closer than any of their kind in the perfect crystal: F–F at 1.88 Å.

VASP's levels round the last filled one were these, in eV.

```
 spin component 1
 k-point     1 :       0.2300    0.0200   -0.2500
  band No.  band energies     occupation
    647      -0.7421      1.00000
    648      -0.7283      1.00000
    649      -0.7176      1.00000
    650      -0.6650      1.00000
    651      -0.6351      1.00000
    652      -0.5107      1.00000
    653       3.1454      0.00000
    654       3.3679      0.00000
    655       3.5867      0.00000
    656       3.6764      0.00000
    657       3.7616      0.00000
    658       3.8443      0.00000
 spin component 2
 k-point     1 :       0.2300    0.0200   -0.2500
  band No.  band energies     occupation
    658      -0.7563      1.00000
    659      -0.7391      1.00000
    660      -0.7307      1.00000
    661      -0.6637      1.00000
    662      -0.6447      1.00000
    663      -0.5524      1.00000
    664       1.5542      0.00000
    665       3.1503      0.00000
    666       3.3764      0.00000
    667       3.5996      0.00000
    668       3.6864      0.00000
    669       3.9107      0.00000
```

The mean potential at the atoms differs from the perfect cell's so that −0.031 eV is added to each, and the perfect cell's highest filled level, −0.739 eV, is taken away. The shares are from VASP's projections on the atoms.

| Spin | Band | Level (eV) | Filling | Atoms spanned | Largest shares |
|---|---|---|---|---|---|
| up | 652 | 0.20 | 1.00 | 7.5 | F90 21%, F26 18%, F97 16% |
| up | 653 | 3.85 | 0.00 | 31.4 | Tl123 8%, Tl122 6%, Tl120 6% |
| down | 663 | 0.16 | 1.00 | 12.3 | F90 20%, F27 9%, F6 8% |
| down | 664 | 2.26 | 0.00 | 2.6 | F97 50%, F26 33%, F27 11% |

E_defect − E_perfect = −2038.2196 − (−2036.5946) = −1.625 eV.

With the second sampling of k the same atoms gave this.

```
   1 F= -.20381849E+04 E0= -.20381849E+04  d E =-.299929E-19  mag=   -11.0000
```

There the difference is −2038.1849 − (−2036.5820) = −1.603 eV. The error bar is √(0.022² + 0.006²), which is rounded to 0.02 eV.

Against the pure elements, with E_F = 0, E_f = −1.625 − (−2.857) = 1.23 ± 0.02 eV. It becomes 1.23 − (0.00) = 1.23 eV when F-rich and 1.23 − (−1.90) = 3.13 eV when F-poor.

##### Charge 0, another start, from the atoms of charge −1

VASP printed this energy after each step of the relaxation, in eV, and then these last iterations.

```
   1 F= -.20370250E+04 E0= -.20370203E+04  d E =-.942278E-02  mag=    -4.9995
   1 F= -.20372848E+04 E0= -.20372826E+04  d E =-.203728E+04  mag=    -5.0000
   2 F= -.20374082E+04 E0= -.20374082E+04  d E =-.203741E+04  mag=    -5.0000
   3 F= -.20374200E+04 E0= -.20374200E+04  d E =-.203742E+04  mag=    -5.0000
   4 F= -.20374086E+04 E0= -.20374086E+04  d E =-.203741E+04  mag=    -5.0000
   5 F= -.20373801E+04 E0= -.20373801E+04  d E =-.203738E+04  mag=    -5.0000
   6 F= -.20373893E+04 E0= -.20373893E+04  d E =-.203739E+04  mag=    -5.0000
   7 F= -.20362355E+04 E0= -.20362355E+04  d E =-.203624E+04  mag=    -5.0000
   8 F= -.20374013E+04 E0= -.20374013E+04  d E =-.203740E+04  mag=    -5.0000
   9 F= -.20374579E+04 E0= -.20374579E+04  d E =-.203746E+04  mag=    -5.0000
  10 F= -.20370601E+04 E0= -.20370601E+04  d E =-.203706E+04  mag=    -5.0000
  11 F= -.20374985E+04 E0= -.20374985E+04  d E =-.203750E+04  mag=    -5.0000
  12 F= -.20375548E+04 E0= -.20375548E+04  d E =-.203755E+04  mag=    -5.0000
  13 F= -.20372338E+04 E0= -.20372338E+04  d E =-.203723E+04  mag=    -5.0000
  14 F= -.20375943E+04 E0= -.20375943E+04  d E =-.203759E+04  mag=    -5.0000
  15 F= -.20376475E+04 E0= -.20376475E+04  d E =-.203765E+04  mag=    -5.0000
  16 F= -.20373609E+04 E0= -.20373609E+04  d E =-.203736E+04  mag=    -5.0000
  17 F= -.20377019E+04 E0= -.20377019E+04  d E =-.203770E+04  mag=    -5.0000
  18 F= -.20377617E+04 E0= -.20377617E+04  d E =-.203776E+04  mag=    -5.0000
  19 F= -.20378056E+04 E0= -.20378056E+04  d E =-.203781E+04  mag=    -5.0000
  20 F= -.20378987E+04 E0= -.20378987E+04  d E =-.203790E+04  mag=    -5.0000
  21 F= -.20376187E+04 E0= -.20376187E+04  d E =-.203762E+04  mag=    -5.0000
  22 F= -.20380055E+04 E0= -.20380055E+04  d E =-.203801E+04  mag=    -5.0000
  23 F= -.20380704E+04 E0= -.20380704E+04  d E =-.203807E+04  mag=    -5.0000
  24 F= -.20381137E+04 E0= -.20381137E+04  d E =-.203811E+04  mag=    -5.0000
  25 F= -.20379301E+04 E0= -.20379301E+04  d E =-.203793E+04  mag=    -5.0000
  26 F= -.20381527E+04 E0= -.20381527E+04  d E =-.203815E+04  mag=    -5.0000
  27 F= -.20380719E+04 E0= -.20380719E+04  d E =-.203807E+04  mag=    -5.0000
  28 F= -.20381872E+04 E0= -.20381872E+04  d E =-.203819E+04  mag=    -5.0000
  29 F= -.20381791E+04 E0= -.20381791E+04  d E =-.203818E+04  mag=    -5.0000
  30 F= -.20382056E+04 E0= -.20382056E+04  d E =-.203821E+04  mag=    -5.0000
  31 F= -.20382015E+04 E0= -.20382015E+04  d E =-.203820E+04  mag=    -5.0000
  32 F= -.20382004E+04 E0= -.20382004E+04  d E =-.203820E+04  mag=    -5.0000
  33 F= -.20377198E+04 E0= -.20377198E+04  d E =-.203772E+04  mag=    -5.0000
  34 F= -.20381729E+04 E0= -.20381729E+04  d E =-.203817E+04  mag=    -5.0000
  35 F= -.20380968E+04 E0= -.20380968E+04  d E =-.203810E+04  mag=    -5.0000
  36 F= -.20381808E+04 E0= -.20381808E+04  d E =-.203818E+04  mag=    -5.0000
  37 F= -.20381898E+04 E0= -.20381898E+04  d E =-.203819E+04  mag=    -5.0000
   1 F= -.20381935E+04 E0= -.20381935E+04  d E =-.629618E-12  mag=    -5.0000

       N       E                     dE             d eps       ncg     rms          rms(c)
DAV:   1    -0.203819347886E+04   -0.20382E+04   -0.14954E-04  1455   0.595E-01    0.283E-02
DAV:   2    -0.203819349289E+04   -0.14027E-04   -0.13472E-04  1440   0.530E-02    0.453E-02
DAV:   3    -0.203819350120E+04   -0.83124E-05   -0.76914E-05  1440   0.339E-02
   1 F= -.20381935E+04 E0= -.20381935E+04  d E =-.629618E-12  mag=    -5.0000

  free  energy   TOTEN  =     -2038.19350120 eV
  energy  without entropy=    -2038.19350120  energy(sigma->0) =    -2038.19350120
```

It has 1 hole more than the nominal charges would give. It started from an earlier relaxed structure of charge −1, whose atoms had ended in other places. In 39 steps F fell by 1.17 eV, E0 ended at −2038.1935 eV, and the largest force ended at 0.240 eV/Å. The cell's moment is −5.00 μB, against −4.00 without the defect. The relaxation and the second sampling of k took 185 min of wall time on 60 CPU cores.

Its atoms are F 1 to 97, Yb 98 to 117 and Tl 118 to 129. These are the relaxed atoms nearest to the defect, and any others that moved far, with the moments that VASP found in their spheres.

| Atom | From the defect (Å) | Offset x, y, z (Å) | Moved (Å) | Moment (μB) |
|---|---|---|---|---|
| F97 (the defect's) | 0.00 | 0.00 0.00 0.00 |  | −0.50 |
| F26 | 1.88 | −0.92 0.65 1.50 | 0.89 | −0.35 |
| F27 | 2.13 | 0.97 −0.91 −1.66 | 0.31 | −0.10 |
| Yb104 | 2.32 | 2.27 0.39 −0.25 | 0.08 | 0.98 |
| F25 | 2.43 | −1.62 −1.77 −0.39 | 0.12 | 0.00 |
| Yb113 | 2.44 | −2.39 0.42 −0.17 | 0.07 | 0.99 |
| F6 | 2.45 | 0.88 1.68 −1.56 | 0.16 | 0.00 |
| F45 | 2.58 | 1.81 −0.86 1.63 | 0.03 | 0.00 |
| F19 | 2.77 | −1.62 0.39 −2.21 | 0.03 | 0.00 |
| F48 | 2.81 | 1.68 1.63 1.54 | 0.10 | 0.00 |
| F76 | 2.88 | −1.46 2.46 −0.34 | 0.09 | 0.00 |
| F32 | 3.06 | 0.67 −2.95 0.43 | 0.06 | 0.00 |
| Yb102 | 3.09 | 0.55 0.40 3.02 | 0.24 | −0.98 |
| F41 | 3.21 | −0.46 −1.68 2.70 | 0.07 | 0.00 |

These pairs are much closer than any of their kind in the perfect crystal: F–F at 1.88 Å.

VASP's levels round the last filled one were these, in eV.

```
 spin component 1
 k-point     1 :       0.2300    0.0200   -0.2500
  band No.  band energies     occupation
    650      -0.7420      1.00000
    651      -0.7342      1.00000
    652      -0.7204      1.00000
    653      -0.6537      1.00000
    654      -0.6178      1.00000
    655      -0.5371      1.00000
    656       1.6260      0.00000
    657       3.1458      0.00000
    658       3.3738      0.00000
    659       3.5893      0.00000
    660       3.6856      0.00000
    661       3.8510      0.00000
 spin component 2
 k-point     1 :       0.2300    0.0200   -0.2500
  band No.  band energies     occupation
    655      -0.7445      1.00000
    656      -0.7335      1.00000
    657      -0.7137      1.00000
    658      -0.6512      1.00000
    659      -0.6192      1.00000
    660      -0.4783      1.00000
    661       3.1487      0.00000
    662       3.3709      0.00000
    663       3.5949      0.00000
    664       3.6871      0.00000
    665       3.7178      0.00000
    666       3.8893      0.00000
```

The mean potential at the atoms differs from the perfect cell's so that −0.031 eV is added to each, and the perfect cell's highest filled level, −0.739 eV, is taken away. The shares are from VASP's projections on the atoms.

| Spin | Band | Level (eV) | Filling | Atoms spanned | Largest shares |
|---|---|---|---|---|---|
| up | 655 | 0.17 | 1.00 | 10.8 | F90 23%, F27 9%, F56 9% |
| up | 656 | 2.33 | 0.00 | 2.6 | F97 50%, F26 35%, F27 10% |
| down | 660 | 0.23 | 1.00 | 7.1 | F90 20%, F26 20%, F97 17% |
| down | 661 | 3.86 | 0.00 | 30 | Tl123 9%, Tl120 7%, Tl122 6% |

E_defect − E_perfect = −2038.1935 − (−2036.5946) = −1.599 eV.

With the second sampling of k the same atoms gave this.

```
   1 F= -.20381490E+04 E0= -.20381490E+04  d E =-.160678E-21  mag=     3.0000
```

There the difference is −2038.1490 − (−2036.5820) = −1.567 eV. The error bar is √(0.032² + 0.018²), which is rounded to 0.04 eV.

Against the pure elements, with E_F = 0, E_f = −1.599 − (−2.857) = 1.26 ± 0.04 eV. It becomes 1.26 − (0.00) = 1.26 eV when F-rich and 1.26 − (−1.90) = 3.16 eV when F-poor. The first start shown for this charge has a formation energy lower by 0.026 eV, and that one counts.

##### Charge −1

VASP printed this energy after each step of the relaxation, in eV, and then these last iterations.

```
   1 F= -.20372297E+04 E0= -.20372297E+04  d E =-.131994E-15  mag=     8.0000
   1 F= -.20373314E+04 E0= -.20373314E+04  d E =-.203733E+04  mag=     8.0000
   2 F= -.20373537E+04 E0= -.20373537E+04  d E =-.203735E+04  mag=     8.0000
   3 F= -.20356782E+04 E0= -.20356782E+04  d E =-.203568E+04  mag=     8.0000
   4 F= -.20372159E+04 E0= -.20372159E+04  d E =-.203722E+04  mag=     8.0000
   5 F= -.20373298E+04 E0= -.20373298E+04  d E =-.203733E+04  mag=     8.0000
   6 F= -.20373627E+04 E0= -.20373627E+04  d E =-.203736E+04  mag=     8.0000
   7 F= -.20373652E+04 E0= -.20373652E+04  d E =-.203737E+04  mag=     8.0000
   8 F= -.20371611E+04 E0= -.20371611E+04  d E =-.203716E+04  mag=     8.0000
   9 F= -.20373367E+04 E0= -.20373367E+04  d E =-.203734E+04  mag=     8.0000
  10 F= -.20373641E+04 E0= -.20373641E+04  d E =-.203736E+04  mag=     8.0000
  11 F= -.20373077E+04 E0= -.20373077E+04  d E =-.203731E+04  mag=     8.0000
  12 F= -.20369980E+04 E0= -.20369980E+04  d E =-.203700E+04  mag=     8.0000
  13 F= -.20372712E+04 E0= -.20372712E+04  d E =-.203727E+04  mag=     8.0000
   1 F= -.20373173E+04 E0= -.20373173E+04  d E =-.193128E-27  mag=     8.0000
   1 F= -.20373725E+04 E0= -.20373725E+04  d E =-.542958E-56  mag=     8.0000

       N       E                     dE             d eps       ncg     rms          rms(c)
DAV:   1    -0.203737228303E+04   -0.20374E+04   -0.61940E-03  1965   0.444E-01    0.396E-01
DAV:   2    -0.203737239920E+04   -0.11616E-03   -0.12165E-03  1440   0.149E-01    0.334E-01
DAV:   3    -0.203737246271E+04   -0.63512E-04   -0.62645E-04  1395   0.118E-01
   1 F= -.20373725E+04 E0= -.20373725E+04  d E =-.542958E-56  mag=     8.0000

  free  energy   TOTEN  =     -2037.37246271 eV
  energy  without entropy=    -2037.37246271  energy(sigma->0) =    -2037.37246271
```

At this charge every ion could keep its nominal one. It started from PET-OMat's structure, slightly shaken. In 16 steps F fell by 0.14 eV, E0 ended at −2037.3725 eV, and the largest force ended at 0.219 eV/Å. The cell's moment is 8.00 μB, against −4.00 without the defect. The relaxation and the second sampling of k took 232 min of wall time on 60 CPU cores.

Its atoms are F 1 to 97, Yb 98 to 117 and Tl 118 to 129. These are the relaxed atoms nearest to the defect, and any others that moved far, with the moments that VASP found in their spheres.

| Atom | From the defect (Å) | Offset x, y, z (Å) | Moved (Å) | Moment (μB) |
|---|---|---|---|---|
| F97 (the defect's) | 0.00 | 0.00 0.00 0.00 |  | 0.00 |
| Yb113 | 2.10 | −1.97 0.09 0.72 | 0.09 | 0.98 |
| Yb100 | 2.24 | 0.47 0.08 −2.18 | 0.15 | 0.98 |
| F27 | 2.24 | 1.54 −1.39 −0.84 | 0.64 | 0.00 |
| F6 | 2.25 | 1.46 1.53 −0.76 | 0.53 | 0.00 |
| F26 | 2.29 | −0.44 0.09 2.24 | 0.56 | 0.00 |
| F19 | 2.35 | −1.73 0.09 −1.59 | 0.53 | 0.00 |
| F25 | 2.50 | −1.22 −2.10 0.56 | 0.06 | 0.00 |
| Yb104 | 2.54 | 2.44 0.05 0.67 | 0.11 | −0.98 |
| F76 | 2.58 | −1.19 2.22 0.55 | 0.06 | 0.00 |
| F23 | 3.17 | −0.33 −2.05 −2.39 | 0.10 | 0.00 |
| F16 | 3.28 | −0.30 2.19 −2.42 | 0.09 | 0.00 |
| Tl122 | 3.42 | 0.28 −3.34 −0.64 | 0.06 | 0.00 |
| F48 | 3.42 | 1.96 1.29 2.49 | 0.11 | 0.00 |

On the way, 14 of the magnetic ions' moments turned over, so this energy also has that change of spin order in it.

VASP's levels round the last filled one were these, in eV.

```
 spin component 1
 k-point     1 :       0.2300    0.0200   -0.2500
  band No.  band energies     occupation
    657      -0.6219      1.00000
    658      -0.5948      1.00000
    659      -0.5066      1.00000
    660      -0.3371      1.00000
    661      -0.1291      1.00000
    662       0.0476      1.00000
    663       3.1318      0.00000
    664       3.3530      0.00000
    665       3.5800      0.00000
    666       3.6694      0.00000
    667       3.8347      0.00000
    668       3.8513      0.00000
 spin component 2
 k-point     1 :       0.2300    0.0200   -0.2500
  band No.  band energies     occupation
    649      -0.6165      1.00000
    650      -0.5901      1.00000
    651      -0.4775      1.00000
    652      -0.3258      1.00000
    653      -0.1031      1.00000
    654       0.0507      1.00000
    655       3.1262      0.00000
    656       3.3515      0.00000
    657       3.5596      0.00000
    658       3.6619      0.00000
    659       3.8149      0.00000
    660       3.8432      0.00000
```

The mean potential at the atoms differs from the perfect cell's so that −0.047 eV is added to each, and the perfect cell's highest filled level, −0.739 eV, is taken away. The shares are from VASP's projections on the atoms.

| Spin | Band | Level (eV) | Filling | Atoms spanned | Largest shares |
|---|---|---|---|---|---|
| up | 659 | 0.19 | 1.00 | 5.4 | F26 39%, F90 13%, F15 12% |
| up | 660 | 0.36 | 1.00 | 8.3 | F97 23%, F27 16%, F6 13% |
| up | 661 | 0.56 | 1.00 | 5.2 | F26 33%, F97 26%, F6 9% |
| up | 662 | 0.74 | 1.00 | 4 | F97 42%, F27 19%, F6 19% |
| up | 663 | 3.82 | 0.00 | 31.4 | Tl123 8%, Tl120 6%, Tl122 6% |
| down | 650 | 0.10 | 1.00 | 9.9 | F19 26%, F21 11%, F24 7% |
| down | 651 | 0.21 | 1.00 | 5.4 | F26 39%, F15 12%, F90 11% |
| down | 652 | 0.37 | 1.00 | 8.6 | F97 23%, F27 15%, F6 13% |
| down | 653 | 0.59 | 1.00 | 5.4 | F26 31%, F97 26%, F6 9% |
| down | 654 | 0.74 | 1.00 | 4 | F97 42%, F27 20%, F6 18% |
| down | 655 | 3.82 | 0.00 | 32.2 | Tl123 7%, Tl120 6%, Tl126 6% |

VASP's potentials at the atoms were these, in eV.

```
       1 -81.4365       2 -80.6506       3 -81.0844       4 -81.2415       5 -81.1429
       6 -80.7261       7 -80.6599       8 -80.9102       9 -81.0088      10 -81.3506
      11 -81.1762      12 -80.5435      13 -81.1855      14 -80.8771      15 -80.9441
      16 -81.4367      17 -81.2674      18 -80.7972      19 -80.5500      20 -81.0498
      21 -80.8846      22 -81.1676      23 -81.3809      24 -81.0258      25 -81.4822
      26 -80.2250      27 -80.6549      28 -81.2403      29 -81.0999      30 -81.0440
      31 -80.6028      32 -81.0554      33 -81.0034      34 -81.3550      35 -81.1748
      36 -80.4973      37 -81.2101      38 -80.9305      39 -80.9541      40 -81.3924
      41 -81.2430      42 -81.0133      43 -80.8564      44 -81.0167      45 -80.8943
      46 -81.1811      47 -81.3207      48 -81.0114      49 -81.4896      50 -80.7286
      51 -81.1165      52 -81.2064      53 -81.1518      54 -81.1990      55 -80.7843
      56 -80.8667      57 -81.1379      58 -81.2892      59 -81.3233      60 -80.7296
      61 -81.1666      62 -80.8365      63 -81.1586      64 -81.2516      65 -81.2719
      66 -81.0406      67 -80.8179      68 -81.1316      69 -81.0027      70 -81.2627
      71 -81.1660      72 -81.1687      73 -81.4782      74 -80.8260      75 -81.2311
      76 -81.2667      77 -81.1996      78 -81.0762      79 -80.6451      80 -80.9385
      81 -80.8858      82 -81.4419      83 -81.1327      84 -80.5958      85 -81.2292
      86 -80.8885      87 -81.1937      88 -81.1983      89 -81.3454      90 -80.7637
      91 -80.6640      92 -80.8972      93 -80.9212      94 -81.2008      95 -81.1296
      96 -81.0386      97 -80.2661      98 -42.4812      99 -42.3275     100 -42.4210
     101 -42.5385     102 -42.1777     103 -42.4933     104 -42.4975     105 -42.5517
     106 -42.5664     107 -42.3667     108 -42.4910     109 -42.5401     110 -42.5405
     111 -42.5889     112 -42.5503     113 -42.1636     114 -42.4283     115 -42.4259
     116 -42.5183     117 -42.3314     118 -92.5879     119 -92.6068     120 -92.6936
     121 -92.5864     122 -92.6613     123 -92.6786     124 -92.5937     125 -92.6060
     126 -92.6626     127 -92.6402     128 -92.6002     129 -92.6665
```

The point-charge model gives +0.105 eV for the images. Beyond 6.07 Å the 41 far atoms' potentials differ from the model's by −0.034 V, with a scatter of 0.062 V. So E_corr = 0.105 − (−1)(−0.034) = +0.071 eV.

E_defect − E_perfect = −2037.3725 − (−2036.5946) = −0.778 eV.

With the second sampling of k the same atoms gave this.

```
   1 F= -.20338034E+04 E0= -.20338012E+04  d E =-.431671E-02  mag=     8.0000
```

There the difference is −2033.8012 − (−2036.5820) = 2.781 eV. The error bar is √(3.559² + 0.083² + 0.007²), which is rounded to 3.56 eV.

Against the pure elements, with E_F = 0, E_f = −0.778 + (0.071) − (−2.857) + (−1)(−0.710) = 2.86 ± 3.56 eV. It becomes 2.86 − (0.00) = 2.86 eV when F-rich and 2.86 − (−1.90) = 4.76 eV when F-poor.

##### Charge −1, another start, from the atoms of charge 0

VASP printed this energy after each step of the relaxation, in eV, and then these last iterations.

```
   1 F= -.20355906E+04 E0= -.20355851E+04  d E =-.109809E-01  mag=   -15.3475
   1 F= -.20367116E+04 E0= -.20367116E+04  d E =-.203671E+04  mag=   -16.0000
   2 F= -.20370528E+04 E0= -.20370528E+04  d E =-.203705E+04  mag=   -16.0000
   3 F= -.20371113E+04 E0= -.20371113E+04  d E =-.203711E+04  mag=   -16.0000
   4 F= -.20360527E+04 E0= -.20360527E+04  d E =-.203605E+04  mag=   -16.0000
   5 F= -.20370922E+04 E0= -.20370922E+04  d E =-.203709E+04  mag=   -16.0000
   6 F= -.20371601E+04 E0= -.20371601E+04  d E =-.203716E+04  mag=   -16.0000
   7 F= -.20370046E+04 E0= -.20370046E+04  d E =-.203700E+04  mag=   -16.0000
   8 F= -.20371958E+04 E0= -.20371958E+04  d E =-.203720E+04  mag=   -16.0000
   9 F= -.20372139E+04 E0= -.20372139E+04  d E =-.203721E+04  mag=   -16.0000
  10 F= -.20368273E+04 E0= -.20368273E+04  d E =-.203683E+04  mag=   -16.0000
  11 F= -.20371909E+04 E0= -.20371909E+04  d E =-.203719E+04  mag=   -16.0000
  12 F= -.20372254E+04 E0= -.20372254E+04  d E =-.203723E+04  mag=   -16.0000
  13 F= -.20372304E+04 E0= -.20372304E+04  d E =-.203723E+04  mag=   -16.0000
  14 F= -.20369673E+04 E0= -.20369673E+04  d E =-.203697E+04  mag=   -16.0000
  15 F= -.20372115E+04 E0= -.20372115E+04  d E =-.203721E+04  mag=   -16.0000
  16 F= -.20372304E+04 E0= -.20372304E+04  d E =-.203723E+04  mag=   -16.0000
  17 F= -.20371062E+04 E0= -.20371062E+04  d E =-.203711E+04  mag=   -16.0000
  18 F= -.20369625E+04 E0= -.20369625E+04  d E =-.203696E+04  mag=   -16.0000
  19 F= -.20365056E+04 E0= -.20365056E+04  d E =-.203651E+04  mag=   -16.0000
   1 F= -.20369791E+04 E0= -.20369791E+04  d E =-.142049E-27  mag=   -16.0000
   1 F= -.20372551E+04 E0= -.20372551E+04  d E =-.835626E-11  mag=   -16.0000

       N       E                     dE             d eps       ncg     rms          rms(c)
DAV:   1    -0.203725477746E+04   -0.20373E+04   -0.20535E-02  2760   0.460E-01    0.135E+00
DAV:   2    -0.203725498834E+04   -0.21088E-03   -0.26315E-03  1680   0.184E-01    0.132E+00
DAV:   3    -0.203725506584E+04   -0.77497E-04   -0.77104E-04  1440   0.119E-01
   1 F= -.20372551E+04 E0= -.20372551E+04  d E =-.835626E-11  mag=   -16.0000

  free  energy   TOTEN  =     -2037.25506584 eV
  energy  without entropy=    -2037.25506584  energy(sigma->0) =    -2037.25506584
```

At this charge every ion could keep its nominal one. It started from an earlier relaxed structure of charge 0, whose atoms had ended in other places. In 22 steps F fell by 1.66 eV, E0 ended at −2037.2551 eV, and the largest force ended at 0.254 eV/Å. The cell's moment is −16.00 μB, against −4.00 without the defect. The relaxation and the second sampling of k took 307 min of wall time on 60 CPU cores.

Its atoms are F 1 to 97, Yb 98 to 117 and Tl 118 to 129. These are the relaxed atoms nearest to the defect, and any others that moved far, with the moments that VASP found in their spheres.

| Atom | From the defect (Å) | Offset x, y, z (Å) | Moved (Å) | Moment (μB) |
|---|---|---|---|---|
| F97 (the defect's) | 0.00 | 0.00 0.00 0.00 |  | 0.00 |
| Yb104 | 2.14 | 2.13 0.23 −0.02 | 0.10 | −0.98 |
| Yb113 | 2.18 | −2.16 0.27 0.11 | 0.20 | −0.98 |
| F26 | 2.23 | −1.04 0.49 1.91 | 1.06 | 0.00 |
| F27 | 2.29 | 1.15 −1.12 −1.64 | 0.63 | 0.00 |
| F6 | 2.36 | 0.96 1.62 −1.43 | 0.34 | 0.00 |
| F25 | 2.50 | −1.58 −1.93 −0.16 | 0.10 | 0.00 |
| F19 | 2.69 | −1.70 0.27 −2.07 | 0.13 | 0.00 |
| F45 | 2.78 | 1.75 −1.01 1.90 | 0.03 | 0.00 |
| F76 | 2.78 | −1.43 2.38 −0.10 | 0.10 | 0.00 |
| F48 | 2.89 | 1.66 1.50 1.83 | 0.08 | 0.00 |
| Yb100 | 3.05 | 0.25 0.28 −3.03 | 0.08 | −0.98 |
| F32 | 3.23 | 0.68 −3.09 0.69 | 0.04 | 0.00 |
| Yb102 | 3.28 | 0.43 0.27 3.24 | 0.16 | −0.98 |

On the way, 6 of the magnetic ions' moments turned over, so this energy also has that change of spin order in it.

VASP's levels round the last filled one were these, in eV.

```
 spin component 1
 k-point     1 :       0.2300    0.0200   -0.2500
  band No.  band energies     occupation
    645      -0.6520      1.00000
    646      -0.5719      1.00000
    647      -0.3903      1.00000
    648      -0.2887      1.00000
    649      -0.0190      1.00000
    650       0.6266      1.00000
    651       3.1230      0.00000
    652       3.3506      0.00000
    653       3.5755      0.00000
    654       3.6517      0.00000
    655       3.7813      0.00000
    656       3.7995      0.00000
 spin component 2
 k-point     1 :       0.2300    0.0200   -0.2500
  band No.  band energies     occupation
    661      -0.6714      1.00000
    662      -0.6054      1.00000
    663      -0.4299      1.00000
    664      -0.3083      1.00000
    665      -0.0320      1.00000
    666       0.6181      1.00000
    667       3.1244      0.00000
    668       3.3514      0.00000
    669       3.5805      0.00000
    670       3.6681      0.00000
    671       3.8734      0.00000
    672       3.9317      0.00000
```

The mean potential at the atoms differs from the perfect cell's so that −0.041 eV is added to each, and the perfect cell's highest filled level, −0.739 eV, is taken away. The shares are from VASP's projections on the atoms.

| Spin | Band | Level (eV) | Filling | Atoms spanned | Largest shares |
|---|---|---|---|---|---|
| up | 646 | 0.13 | 1.00 | 5.4 | F36 40%, F27 10%, F46 6% |
| up | 647 | 0.31 | 1.00 | 7.1 | F26 31%, F15 13%, F90 10% |
| up | 648 | 0.41 | 1.00 | 7.9 | F90 24%, F26 20%, F97 13% |
| up | 649 | 0.68 | 1.00 | 4 | F97 45%, F6 13%, F26 13% |
| up | 650 | 1.32 | 1.00 | 3.3 | F97 43%, F26 32%, F27 11% |
| up | 651 | 3.82 | 0.00 | 30.7 | Tl123 8%, Tl122 7%, Tl126 6% |
| down | 663 | 0.27 | 1.00 | 6.7 | F26 33%, F15 15%, F90 9% |
| down | 664 | 0.39 | 1.00 | 7.3 | F90 26%, F26 20%, F97 13% |
| down | 665 | 0.67 | 1.00 | 3.8 | F97 47%, F6 13%, F26 12% |
| down | 666 | 1.32 | 1.00 | 3.2 | F97 44%, F26 32%, F27 11% |
| down | 667 | 3.82 | 0.00 | 30.4 | Tl123 8%, Tl122 8%, Tl126 6% |

VASP's potentials at the atoms were these, in eV.

```
       1 -81.4404       2 -80.7080       3 -81.0687       4 -81.2222       5 -81.0942
       6 -80.9247       7 -80.7081       8 -80.9487       9 -81.0064      10 -81.3020
      11 -81.1853      12 -80.3573      13 -81.1857      14 -80.9409      15 -80.9537
      16 -81.3033      17 -81.2788      18 -80.9895      19 -80.7057      20 -81.0023
      21 -80.9578      22 -81.2320      23 -81.2315      24 -81.1035      25 -81.5344
      26 -80.1043      27 -80.6720      28 -81.2798      29 -81.2295      30 -81.0308
      31 -80.5204      32 -81.0134      33 -81.0431      34 -81.3493      35 -81.2131
      36 -80.4853      37 -81.1790      38 -80.8492      39 -81.1275      40 -81.3450
      41 -81.2564      42 -81.1402      43 -80.9461      44 -81.0624      45 -80.7666
      46 -81.1995      47 -81.2809      48 -80.9218      49 -81.4494      50 -80.7945
      51 -81.1008      52 -81.2696      53 -81.1505      54 -81.1330      55 -80.7930
      56 -80.9242      57 -81.1085      58 -81.2215      59 -81.2256      60 -80.7123
      61 -81.2660      62 -80.8833      63 -81.2535      64 -81.3216      65 -81.2802
      66 -81.0775      67 -80.8844      68 -81.0662      69 -81.0058      70 -81.2596
      71 -81.0605      72 -81.1813      73 -81.4882      74 -80.8022      75 -81.2978
      76 -81.3362      77 -81.2026      78 -81.0980      79 -80.6353      80 -81.0280
      81 -80.8532      82 -81.4441      83 -81.1692      84 -80.7008      85 -81.1693
      86 -80.9184      87 -81.1914      88 -81.2717      89 -81.3148      90 -80.5788
      91 -80.7409      92 -80.8831      93 -80.9319      94 -81.2630      95 -81.2192
      96 -81.0960      97 -79.8156      98 -42.4392      99 -42.2482     100 -42.3106
     101 -42.5031     102 -42.0804     103 -42.5385     104 -42.1687     105 -42.5398
     106 -42.5926     107 -42.4222     108 -42.5943     109 -42.5385     110 -42.5771
     111 -42.6249     112 -42.5422     113 -42.1892     114 -42.3682     115 -42.4087
     116 -42.5259     117 -42.4624     118 -92.5790     119 -92.6355     120 -92.6832
     121 -92.5867     122 -92.6870     123 -92.6868     124 -92.6228     125 -92.6071
     126 -92.6737     127 -92.6586     128 -92.5602     129 -92.6526
```

The point-charge model gives +0.105 eV for the images. Beyond 6.07 Å the 46 far atoms' potentials differ from the model's by −0.026 V, with a scatter of 0.078 V. So E_corr = 0.105 − (−1)(−0.026) = +0.079 eV.

E_defect − E_perfect = −2037.2551 − (−2036.5946) = −0.660 eV.

With the second sampling of k the same atoms gave this.

```
   1 F= -.20372253E+04 E0= -.20372253E+04  d E =-.245249E-50  mag=   -16.0000
```

There the difference is −2037.2253 − (−2036.5820) = −0.643 eV. The error bar is √(0.017² + 0.095² + 0.025²), which is rounded to 0.10 eV.

Against the pure elements, with E_F = 0, E_f = −0.660 + (0.079) − (−2.857) + (−1)(−0.710) = 2.98 ± 0.10 eV. It becomes 2.98 − (0.00) = 2.98 eV when F-rich and 2.98 − (−1.90) = 4.88 eV when F-poor. The first start shown for this charge has a formation energy lower by 0.125 eV, and that one counts.

##### Its transition levels

Its lowest states cross where E_F = (2.86 − (1.23))/1 = 1.63 eV, from 0 to −1.

### All the formation energies

| Defect | Charge | F-rich (eV) | F-poor (eV) | Error bar (eV) |
|---|---|---|---|---|
| Yb vacancy | 0 | 3.71 | 9.41 | 0.05 |
| Yb vacancy | −1 | 3.92 | 9.63 | 0.08 |
| Yb vacancy | −3 | 5.50 | 11.21 | 0.56 |
| Yb interstitial | +3 | 3.61 | −2.09 | 0.62 |
| Yb interstitial | +2 | 6.43 | 0.72 | 0.31 |
| Yb interstitial | +1 | 9.03 | 3.33 | 0.14 |
| Yb-on-Tl antisite | 0 | 0.03 | 0.03 | 0.12 |
| Tl vacancy | 0 | 3.62 | 9.32 | 0.20 |
| Tl vacancy | −1 | 4.04 | 9.75 | 0.12 |
| Tl vacancy | −2 | 4.80 | 10.50 | 0.26 |
| Tl vacancy | −3 | 5.61 | 11.31 | 0.55 |
| Tl interstitial | +3 | 3.19 | −2.52 | 0.61 |
| Tl interstitial | +1 | 7.33 | 1.62 | 0.13 |
| Tl-on-Yb antisite | 0 | 0.00 | 0.00 | 0.01 |
| Tl-on-Yb antisite | −2 | 7.56 | 7.56 | 0.27 |
| F vacancy | +1 | 0.42 | −1.48 | 0.09 |
| F vacancy | 0 | 3.52 | 1.62 | 0.04 |
| F vacancy | −1 | 6.49 | 4.59 | 0.11 |
| F interstitial | +1 | 1.25 | 3.15 | 0.11 |
| F interstitial | 0 | 1.23 | 3.13 | 0.02 |
| F interstitial | −1 | 2.86 | 4.76 | 3.56 |

These are for a Fermi level at the valence band's top, and each grows by its charge times the Fermi level.

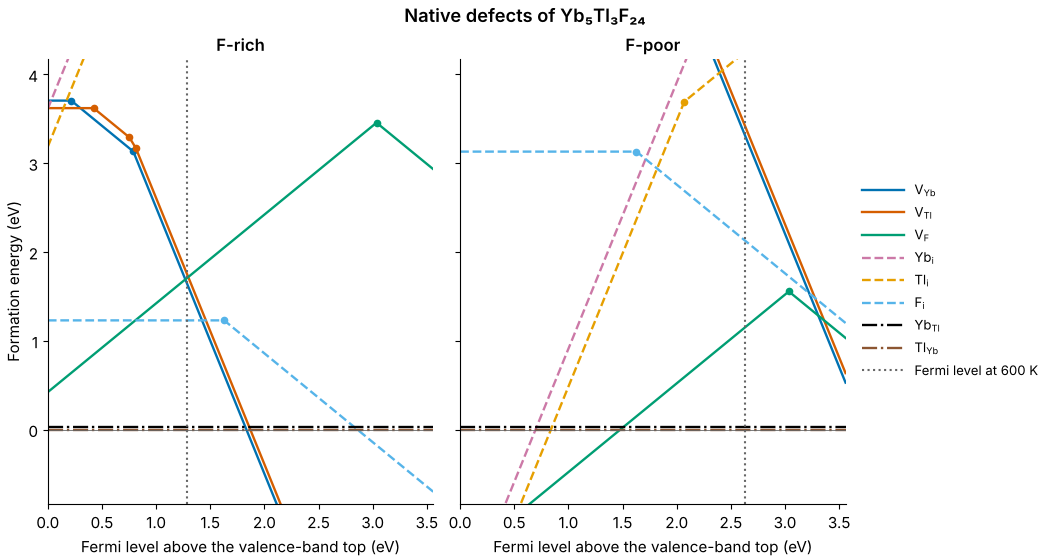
Each defect's formation energy against the Fermi level, in the lowest of the charge states that gave an energy, under F-rich and F-poor conditions. A line's slope is the charge, and a dot is a transition level. Vacancies (V) are solid, interstitials (i) dashed and antisites dash-dotted. The dotted line is the Fermi level at which the undoped crystal is neutral at 600 K. Lines above 4.2 eV or below −0.8 eV are cut off.

| Defect | Transition levels (eV above the valence band's top) |
|---|---|
| Yb vacancy | (0/−1) at 0.22 ± 0.08; (−1/−3) at 0.79 ± 0.28 (doubtful: partly filled orbitals at 0) (no energy for charge −2 and +1) |
| Yb interstitial | (+3/+1) at 2.71 ± 0.32 |
| Yb-on-Tl antisite | 0 throughout, of the charges tried |
| Tl vacancy | (0/−1) at 0.42 ± 0.23; (−1/−2) at 0.75 ± 0.29; (−2/−3) at 0.81 ± 0.61 (doubtful: partly filled orbitals at 0) (no energy for charge +1) |
| Tl interstitial | (+3/+1) at 2.07 ± 0.31 (no energy for charge +2) |
| Tl-on-Yb antisite | 0 throughout, of the charges tried (no energy for charge +1) |
| F vacancy | (+1/−1) at 3.04 ± 0.07 |
| F interstitial | (0/−1) at 1.63 ± 3.54 |

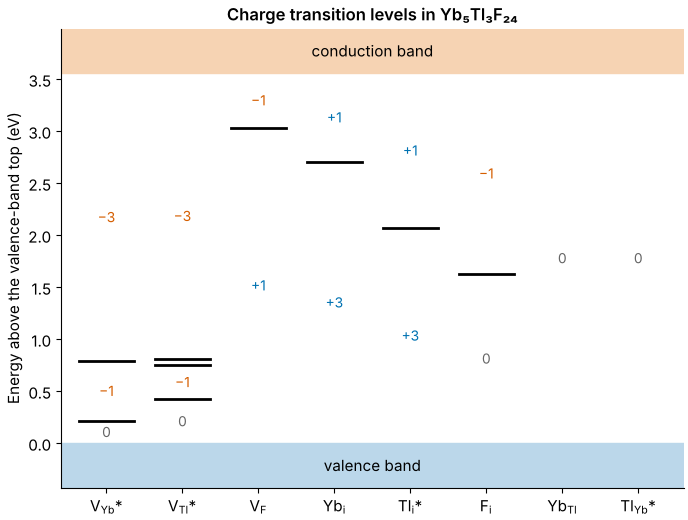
Each defect's transition levels in the gap, as black bars, with the charge that it takes for a Fermi level between them. Only some charges were tried, so a level can be missing, most of all for a dear defect. A defect without a bar keeps one of those charges across the gap, and a range too narrow for a label has none. A star marks one for which some charge gave no energy, so that its levels may be incomplete or misplaced. No error bars are drawn, though for 1 of these levels they exceed 1 eV.

### Disorder that keeps the composition

A set of defects that changes neither the composition nor the charge has an energy that depends on no chemical potential or band edge. Its members are far apart, and take the cheapest of their calculated charges that cancel, one for each kind. Where a charge gave no energy, that can force unlikely ones, and the sum is only an upper bound. In its error bar their changes with k add with their signs.

| Set | Defects | Their E_f against the pure elements (eV) | Sum (eV) | For each defect (eV) |
|---|---|---|---|---|
| Yb–Tl exchange | Yb-on-Tl antisite at 0, Tl-on-Yb antisite at 0 | (−9.48) + (9.50) | 0.02 ± 0.12 | 0.01 |
| F Frenkel pair | F vacancy at +1, F interstitial at −1 | (0.42) + (2.86) | 3.28 ± 3.61 | 1.64 |
| Schottky set | 24 × F vacancy at +1, 3 × Tl vacancy at −3, 5 × Yb vacancy at −3 | 24 × (0.42) + 3 × (13.66) + 5 × (23.06), with 32 atoms returned to the crystal at −3.497 each | 54.44 ± 5.71 | 1.70 |
| Tl Frenkel pair | Tl vacancy at −3, Tl interstitial at +3 | (13.66) + (−4.86) | 8.80 ± 1.08 | 4.40 |
| Yb Frenkel pair | Yb vacancy at −3, Yb interstitial at +3 | (23.06) + (−13.94) | 9.11 ± 1.09 | 4.56 |

### A larger supercell

The error bars leave out the supercell's size, so the leading defects were relaxed again in 192 atoms, a cell with edges of 13.62, 14.65 and 15.18 Å. Only the directions in which it grew are tested. Each started from the smaller cell's displacements, with the k-point (0.230, −0.188, −0.250).

The perfect supercell's runs took 323 min of wall time on 60 CPU cores. VASP's last iterations for it, and its energy in eV, were these.

```
       N       E                     dE             d eps       ncg     rms          rms(c)
DAV:   1    -0.305494539725E+04   -0.30549E+04   -0.13107E-02  3495   0.576E-01    0.111E+00
DAV:   2    -0.305494581216E+04   -0.41490E-03   -0.43023E-03  2520   0.204E-01    0.115E+00
DAV:   3    -0.305494593251E+04   -0.12035E-03   -0.11864E-03  2190   0.124E-01
   1 F= -.30549459E+04 E0= -.30549459E+04  d E =-.220891E-11  mag=    -6.0000

  free  energy   TOTEN  =     -3054.94593251 eV
  energy  without entropy=    -3054.94593251  energy(sigma->0) =    -3054.94593251
```

It printed this electrostatic potential at each atom, as an electron's energy in eV. Its atoms are F 1 to 144, Yb 145 to 174 and Tl 175 to 192.

```
       1 -81.4271       2 -80.7638       3 -81.1131       4 -81.1957       5 -81.2045
       6 -81.0540       7 -80.7715       8 -80.9488       9 -81.0556      10 -81.4317
      11 -81.1907      12 -80.7463      13 -81.2031      14 -80.9108      15 -81.1298
      16 -81.3330      17 -81.3239      18 -80.9964      19 -80.7522      20 -81.1109
      21 -80.9893      22 -81.2467      23 -81.2311      24 -81.1359      25 -81.4342
      26 -80.7794      27 -81.1227      28 -81.1978      29 -81.2198      30 -81.0778
      31 -80.7551      32 -80.9544      33 -81.0743      34 -81.4220      35 -81.1898
      36 -80.7355      37 -81.2097      38 -80.9175      39 -81.1248      40 -81.3288
      41 -81.3357      42 -80.9914      43 -80.7423      44 -81.0930      45 -81.0012
      46 -81.2261      47 -81.2385      48 -81.1163      49 -81.4291      50 -80.7689
      51 -81.1146      52 -81.2029      53 -81.2159      54 -81.0596      55 -80.7719
      56 -80.9440      57 -81.0579      58 -81.4319      59 -81.1924      60 -80.7447
      61 -81.1998      62 -80.9101      63 -81.1276      64 -81.3252      65 -81.3274
      66 -80.9979      67 -80.7358      68 -81.1214      69 -81.0001      70 -81.2482
      71 -81.2491      72 -81.1297      73 -81.4333      74 -80.7726      75 -81.0948
      76 -81.2178      77 -81.2099      78 -81.0630      79 -80.7589      80 -80.9500
      81 -81.0633      82 -81.4352      83 -81.1865      84 -80.7372      85 -81.2017
      86 -80.9073      87 -81.1177      88 -81.3288      89 -81.3341      90 -80.9917
      91 -80.7336      92 -81.1131      93 -80.9833      94 -81.2374      95 -81.2391
      96 -81.1311      97 -81.4320      98 -80.7597      99 -81.1188     100 -81.2074
     101 -81.2050     102 -81.0585     103 -80.7726     104 -80.9586     105 -81.0715
     106 -81.4290     107 -81.1975     108 -80.7489     109 -81.2071     110 -80.9087
     111 -81.1273     112 -81.3251     113 -81.3370     114 -81.0028     115 -80.7329
     116 -81.1005     117 -81.0092     118 -81.2345     119 -81.2414     120 -81.1164
     121 -81.4290     122 -80.7643     123 -81.1140     124 -81.2117     125 -81.2049
     126 -81.0604     127 -80.7702     128 -80.9463     129 -81.0596     130 -81.4339
     131 -81.1900     132 -80.7489     133 -81.2087     134 -80.9107     135 -81.1336
     136 -81.3308     137 -81.3262     138 -80.9986     139 -80.7413     140 -81.1161
     141 -80.9991     142 -81.2415     143 -81.2495     144 -81.1248     145 -42.4972
     146 -42.4952     147 -42.5027     148 -42.5590     149 -42.5113     150 -42.4878
     151 -42.5183     152 -42.5038     153 -42.5574     154 -42.5086     155 -42.4921
     156 -42.4999     157 -42.5116     158 -42.5607     159 -42.5140     160 -42.4979
     161 -42.5026     162 -42.5111     163 -42.5519     164 -42.5075     165 -42.4969
     166 -42.4971     167 -42.5188     168 -42.5706     169 -42.5014     170 -42.4922
     171 -42.4967     172 -42.5132     173 -42.5651     174 -42.5084     175 -92.5987
     176 -92.6202     177 -92.6619     178 -92.6053     179 -92.6262     180 -92.6686
     181 -92.6012     182 -92.6160     183 -92.6630     184 -92.5991     185 -92.6199
     186 -92.6714     187 -92.6045     188 -92.6261     189 -92.6699     190 -92.5991
     191 -92.6242     192 -92.6653
```

#### The Tl-on-Yb antisite at 0

VASP's energies, step by step, were these.

```
   1 F= -.30641776E+04 E0= -.30641776E+04  d E =-.408546E-11  mag=    -1.0000
   1 F= -.30641883E+04 E0= -.30641883E+04  d E =-.306419E+04  mag=    -1.0000
   2 F= -.30641878E+04 E0= -.30641878E+04  d E =-.306419E+04  mag=    -1.0000
   3 F= -.30639378E+04 E0= -.30639378E+04  d E =-.306394E+04  mag=    -1.0000
   4 F= -.30629530E+04 E0= -.30629530E+04  d E =-.306295E+04  mag=    -1.0000
   5 F= -.30639371E+04 E0= -.30639371E+04  d E =-.306394E+04  mag=    -1.0000
   6 F= -.30640109E+04 E0= -.30640109E+04  d E =-.306401E+04  mag=    -1.0000
   7 F= -.30620404E+04 E0= -.30620404E+04  d E =-.306204E+04  mag=    -1.0000
   8 F= -.30640185E+04 E0= -.30640185E+04  d E =-.306402E+04  mag=    -1.0000
   9 F= -.30640846E+04 E0= -.30640846E+04  d E =-.306408E+04  mag=    -1.0000
  10 F= -.30615613E+04 E0= -.30615613E+04  d E =-.306156E+04  mag=    -1.0000
  11 F= -.30640669E+04 E0= -.30640669E+04  d E =-.306407E+04  mag=    -1.0000
  12 F= -.30641003E+04 E0= -.30641003E+04  d E =-.306410E+04  mag=    -1.0000
   1 F= -.30641084E+04 E0= -.30641084E+04  d E =-.296391E-22  mag=    -1.0000
   1 F= -.30642136E+04 E0= -.30642136E+04  d E =-.418671E-13  mag=    -1.0000

  free  energy   TOTEN  =     -3064.21362935 eV
  energy  without entropy=    -3064.21362935  energy(sigma->0) =    -3064.21362935
```

The difference from the perfect cell is −3064.2136 − (−3054.9459) = −9.268 eV. So the formation energy changes by (−9.268) − (−9.262) = −0.01 eV. The relaxation took 361 min of wall time on 60 CPU cores.

The tables and diagrams keep the smaller cell's energies, so that all the defects are treated alike.

### Equilibrium

A charge state's concentration is its sites per cm³ times exp(−E_f/kT), held below the number of sites, which a defect's charges share, and the Fermi level is where all charges cancel. Different defects don't compete for a site. Only the chosen site and its equivalents are counted. The entropy of vibrations and of spins is left out, as are clusters of defects. Free carriers follow Boltzmann's statistics in one parabolic valley, whose mass comes from the curvatures along x, y and z at the band's very edge. Those are taken from the calculation that relaxed the crystal with no Hubbard term. In a band this undercounts the states, and so the carriers, if there are several valleys, other bands near the edge, or a heavy direction between the axes. No curvature was calculated for the band that holds the holes here, so they take the free electron's mass. No curvature was calculated for the band that holds the electrons here, so they take the free electron's mass. With a net moment each edge is taken to have one spin, so a band offers (2πmkT/h²)^(3/2) states, which at 600 K is 3.5×10¹⁹ cm⁻³ for holes and 3.5×10¹⁹ cm⁻³ for electrons. The temperatures are chosen to show the trend, and aren't a recipe for growth. The crystal may not survive the higher ones.

#### F-rich

|  | 450 K | 600 K | 750 K | 900 K | E_f at 600 K (eV) |
|---|---|---|---|---|---|
| Fermi level (eV) | 1.31 | 1.29 | 1.27 | 1.25 |  |
| Tl-on-Yb antisite at 0 (cm⁻³) | 2.8×10²¹ | 2.7×10²¹ | 2.7×10²¹ | 2.7×10²¹ | 0.00 |
| Yb-on-Tl antisite at 0 (cm⁻³) | 9.0×10²⁰ | 1.0×10²¹ | 1.1×10²¹ | 1.1×10²¹ | 0.03 |
| F interstitial at 0 (cm⁻³) | 9.0×10⁷ | 2.5×10¹¹ | 2.9×10¹³ | 6.9×10¹⁴ | 1.23 |
| F interstitial at −1 (cm⁻³) | 2.2×10⁴ | 3.3×10⁸ | 1.1×10¹¹ | 5.2×10¹² | 1.57 |
| Yb vacancy at −3 (cm⁻³) | 1.0×10⁴ | 8.0×10⁷ | 1.9×10¹⁰ | 7.9×10¹¹ | 1.65 |
| F vacancy at +1 (cm⁻³) | 1.2×10² | 1.2×10⁷ | 1.2×10¹⁰ | 1.2×10¹² | 1.71 |
| Tl vacancy at −3 (cm⁻³) | 3.2×10² | 5.0×10⁶ | 1.8×10⁹ | 9.8×10¹⁰ | 1.75 |
| Tl vacancy at −2 (cm⁻³) | under 1 | 5.3×10² | 1.6×10⁶ | 3.5×10⁸ | 2.23 |
| F interstitial at +1 (cm⁻³) | under 1 | 2.8×10⁰ | 6.8×10⁴ | 5.5×10⁷ | 2.53 |
| Yb vacancy at −1 (cm⁻³) | under 1 | under 1 | 7.5×10³ | 5.7×10⁶ | 2.64 |
| Free holes (cm⁻³) | 5.4×10⁴ | 5.7×10⁸ | 1.6×10¹¹ | 6.6×10¹² |  |
| Free electrons (cm⁻³) | under 1 | 2.8×10⁰ | 1.9×10⁴ | 7.5×10⁶ |  |
| Fermi level after cooling to 300 K (eV) | 0.87 | 0.67 | 0.55 | 0.77 |  |
| Free holes after cooling (cm⁻³) | 3.1×10⁴ | 7.3×10⁷ | 8.3×10⁹ | 1.7×10⁶ |  |
| Free electrons after cooling (cm⁻³) | under 1 | under 1 | under 1 | under 1 |  |

The neutrality was solved again 300 times, with each formation energy drawn independently from its error bar. The middle 68% of those put the Fermi level at 600 K at −0.25 to 1.28 eV and the Tl-on-Yb antisite at 0 at 2.5×10²¹ to 3.0×10²¹ cm⁻³, and after cooling gave 5.9×10⁷ to 4.2×10²¹ free holes and under 1 free electrons per cm³.

When F-rich, the Tl-on-Yb antisite at 0 fills 52% of the sites equivalent to its own at 600 K, which is beyond the dilute limit, so the figures only show that such disorder is easy.

#### F-poor

|  | 450 K | 600 K | 750 K | 900 K | E_f at 600 K (eV) |
|---|---|---|---|---|---|
| Fermi level (eV) | 2.61 | 2.63 | 2.65 | 2.66 |  |
| Tl-on-Yb antisite at 0 (cm⁻³) | 2.8×10²¹ | 2.7×10²¹ | 2.7×10²¹ | 2.7×10²¹ | 0.00 |
| Yb-on-Tl antisite at 0 (cm⁻³) | 9.1×10²⁰ | 1.0×10²¹ | 1.1×10²¹ | 1.1×10²¹ | 0.03 |
| F vacancy at +1 (cm⁻³) | 5.6×10⁸ | 5.7×10¹¹ | 3.8×10¹³ | 6.3×10¹⁴ | 1.15 |
| F vacancy at 0 (cm⁻³) | 2.1×10³ | 7.0×10⁷ | 3.6×10¹⁰ | 2.4×10¹² | 1.62 |
| F vacancy at −1 (cm⁻³) | under 1 | 9.2×10⁴ | 2.3×10⁸ | 4.3×10¹⁰ | 1.96 |
| F interstitial at −1 (cm⁻³) | under 1 | 7.1×10³ | 3.5×10⁷ | 9.7×10⁹ | 2.13 |
| Tl-on-Yb antisite at −2 (cm⁻³) | under 1 | 1.3×10² | 1.6×10⁶ | 8.1×10⁸ | 2.30 |
| Free holes (cm⁻³) | under 1 | under 1 | 8.0×10¹ | 8.0×10⁴ |  |
| Free electrons (cm⁻³) | 5.6×10⁸ | 5.7×10¹¹ | 3.8×10¹³ | 6.3×10¹⁴ |  |
| Fermi level after cooling to 300 K (eV) | 2.94 | 3.03 | 3.04 | 3.04 |  |
| Free holes after cooling (cm⁻³) | under 1 | under 1 | under 1 | under 1 |  |
| Free electrons after cooling (cm⁻³) | 5.6×10⁸ | 1.9×10¹⁰ | 2.0×10¹⁰ | 2.0×10¹⁰ |  |

The neutrality was solved again 300 times, with each formation energy drawn independently from its error bar. The middle 68% of those put the Fermi level at 600 K at 1.43 to 2.66 eV and the Tl-on-Yb antisite at 0 at 2.5×10²¹ to 3.0×10²¹ cm⁻³, and after cooling gave under 1 to 2.6×10⁷ free holes and under 1 to 8.7×10¹⁰ free electrons per cm³.

When F-poor, the Tl-on-Yb antisite at 0 fills 52% of the sites equivalent to its own at 600 K, which is beyond the dilute limit, so the figures only show that such disorder is easy.

In cooling, each kind of defect keeps the number that it had when hot, and only its charge changes.

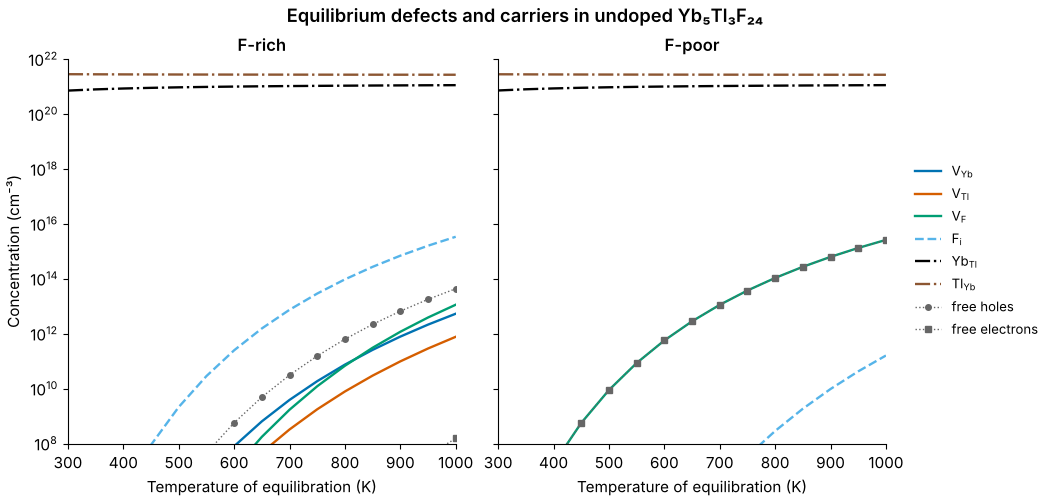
The concentrations of defects, summed over their charge states, and of carriers, if the crystal reaches equilibrium at each temperature. The formation energies and chemical potentials are those at 0 K. Two defects that compensate each other have nearly the same curve, so one can hide the other. What stays below the axis is left out.

#### With the masses of the whole bands

The calculation of the carriers' transport fitted the whole of its own r²SCAN+U bands, and gave density-of-states masses at 300 K of 16.33 for holes and 0.71 for electrons. Such masses change with the temperature, but held at those values they make 2(2πmkT/h²)^(3/2) at 600 K 4.7×10²¹ and 4.2×10¹⁹ cm⁻³. Solving the neutrality again with them shows how much the masses matter.

| Condition | Fermi level at 600 K (eV) | Free holes (cm⁻³) | Free electrons (cm⁻³) | Holes after cooling (cm⁻³) | Electrons after cooling (cm⁻³) |
|---|---|---|---|---|---|
| F-rich | 1.36 | 1.8×10¹⁰ | 1.4×10¹ | 5.7×10⁹ | under 1 |
| F-poor | 2.63 | under 1 | 6.2×10¹¹ | under 1 | 2.3×10¹⁰ |

Everything else here keeps the masses at the edges.

### Limits on doping

Doping moves the Fermi level towards a band, which makes the defects of opposite sign cheaper, and it stops where one of them costs nothing. Each limit is taken at the point of the chemical potentials' region that favours it most, which a linear programme finds, and which can lie between corners. For p-type doping that is Δμ = −17.56 eV for Yb, −8.05 eV for Tl and 0.00 eV for F. For n-type doping that is Δμ = −11.85 eV for Yb, −2.35 eV for Tl and −1.90 eV for F. No native donor forbids p-type doping under the best conditions: the first, the F vacancy at +1, would cost nothing only with the Fermi level 0.42 eV inside the band. No native acceptor forbids n-type doping under the best conditions: the first, the Yb vacancy at −3, would cost nothing only with the Fermi level 0.18 eV inside the band. This says nothing of whether a suitable dopant exists.

### Limits

The supercell has 128 atoms. In 192 atoms the energy changed by −0.01 eV for the Tl-on-Yb antisite at 0. Each kind was calculated on one site, from one start for each charge, except for the few that were started again, where the lowest corrected formation energy counts. Clusters and impurities are left out, so the commonest defect is only that among defects of single atoms. The diagrams, the sets and the equilibrium lack the Yb vacancy at −2, Yb vacancy at +1, Tl vacancy at +1, Tl interstitial at +2 and Tl-on-Yb antisite at +1, for which no run reached a usable energy. Of the 21 states that count, 4 hadn't finished relaxing. In 13 of the others the energy had nearly stopped falling, but a force of over 0.1 eV/Å was left. The error bars cover the k-points, the charge correction and the unfinished relaxation, and leave out the cell's size, the functional and any lower minimum that no start found. The gap of 3.56 eV is that of r²SCAN+rVV10+U, against 5.05 eV in HSE06, and the free carriers and doping limits depend on it. Charges beyond those listed weren't tried. Semilocal DFT tends to bind holes on anions too weakly. The charge corrections rest on a permittivity of 17 that was only roughly fitted to the supercells' potentials, whose error adds 0.054 q² eV to each error bar in quadrature. Self-trapping wasn't tried. The filling of the shells with U wasn't controlled, so part of an energy's change with k may be a change of filling. Spin–orbit coupling is left out. The balance between an ion's charges, and so the levels and chemical potentials, depends on U. Only one of the polymorph's orderings was used, and it stands for orderings with 5% of the weight at 300 K. The ions' moments start with 2 Yb up and 3 Yb down in the cell of 32 atoms, an order taken from the study of its magnetism. A Hubbard term is added, with U − J = 4.5 eV on the f shell of Yb (fitted so that the shell has HSE06's moment), in the crystal and in every phase that holds that element.

## Dopants and hydrogen in polymorph F1 of Yb₅Tl₃F₂₄

### The set-up

A dopant is useful if it takes a site as an ion of another charge, and leaves its spare electron or hole in a band. For each of the crystal's ions, the ion of one charge more or less that is nearest to it in tabulated radius, from a list of common dopants, was tried where one was near enough. Hydrogen, which gets into most crystals, was put between the sites.

The supercell of 128 atoms, the settings of VASP's r²SCAN+rVV10+U, the formation energy and the crystal's chemical potentials are those of the native point defects. There the perfect cell's energy was −2036.5946 eV, and the band edges gave E_v = −0.710 eV and a gap of 3.56 eV.

The charge corrections rest on a permittivity of 17 that was only roughly fitted to the supercells' potentials, whose error adds 0.054 q² eV to each error bar in quadrature.

### The dopants' chemical potentials

Each dopant is as rich as it can be without forming its pure element, or one of a few of its binaries with the crystal's elements. Unlike the crystal's own competing phases, these keep their calculated energies. Its other compounds weren't calculated, and any that form first would raise its formation energy, so these values favour dissolving it. The transition levels don't depend on that. A substitute was tried ionised and neutral, and with one more carrier if the neutral one kept its first, since two carriers together can be cheaper than one.

VASP's last line for each pure dopant is this, with the cell that it's for.

```
Cd2     1 F= -.39438721E+02 E0= -.39436471E+02  d E =-.450003E-02
O2      1 F= -.11352063E+02 E0= -.11352063E+02  d E =-.307837E-23  mag=     2.0000
Zr2     1 F= -.45071006E+02 E0= -.45065775E+02  d E =-.104626E-01
H2      1 F= -.68199768E+01 E0= -.68199768E+01  d E =-.303716E-40
```

So for each atom they have −19.7182 eV for Cd, −5.6760 eV for O, −22.5329 eV for Zr and −3.4100 eV for H.

For the binaries it printed these.

```
Cd1F2       1 F= -.32878309E+02 E0= -.32878309E+02  d E =-.251808E-15
Yb6O9       1 F= -.31342145E+03 E0= -.31342145E+03  d E =-.270331E-30  mag=     6.0000
Yb1O1       1 F= -.46478974E+02 E0= -.46478964E+02  d E =-.202274E-04
Tl4O6       1 F= -.25398378E+03 E0= -.25398334E+03  d E =-.867815E-03
Tl8O6       1 F= -.46774282E+03 E0= -.46774282E+03  d E =-.135431E-33
Tl4O2       1 F= -.22687273E+03 E0= -.22687273E+03  d E =-.256397E-26
Zr4F16      1 F= -.21690929E+03 E0= -.21690929E+03  d E =-.135928E-27
Yb1H3       1 F= -.46077462E+02 E0= -.46077335E+02  d E =-.254727E-03
Yb1H2       1 F= -.43003626E+02 E0= -.43003409E+02  d E =-.432819E-03  mag=     0.1953
F2H2        1 F= -.19069991E+02 E0= -.19069991E+02  d E =-.144227E-22
```

A binary D_m X_n with a formation energy ΔH from the pure elements allows at most Δμ(D) = (ΔH − n Δμ(X))/m.

| Binary | ΔH (eV for its formula) | Most Δμ of the dopant, F-rich (eV) | Most Δμ of the dopant, F-poor (eV) |
|---|---|---|---|
| CdF₂ | −7.45 | −7.45 | −3.65 |
| Yb₂O₃ | −19.34 | 5.26 | 1.45 |
| YbO | −6.75 | 10.81 | 5.10 |
| Tl₂O₃ | −4.33 | 3.92 | 0.12 |
| Tl₄O₃ | −5.58 | 8.87 | 1.27 |
| Tl₂O | −2.13 | 13.97 | 2.56 |
| ZrF₄ | −20.27 | −20.28 | −12.67 |
| YbH₃ | −1.80 | 5.25 | 3.35 |
| YbH₂ | −2.13 | 7.71 | 4.86 |
| HF | −3.27 | −3.27 | −1.37 |

The lowest limit counts, and the pure element's is 0.

| Dopant | Δμ, F-rich (eV) | Δμ, F-poor (eV) |
|---|---|---|
| Cd | −7.45, by CdF₂ | −3.65, by CdF₂ |
| O | 0.00, by O | 0.00, by O |
| Zr | −20.28, by ZrF₄ | −12.67, by ZrF₄ |
| H | −3.27, by HF | −1.37, by HF |

### Choosing each dopant's site

Each was first relaxed on every distinct site, neutral, in the potential PET-OMat, which returned these energies in eV. A star marks a relaxation that hadn't ended. An element's distinct sites are numbered, and so are the voids between the atoms, the widest first.

| Dopant | Sites |
|---|---|
| Cd-on-Tl substitute | Tl1 −703.827; Tl2 −703.849; Tl3 −703.893 |
| O-on-F substitute | F1 −704.922; F2 −704.249; F3 −704.465; F4 −704.525; F5 −704.485; F6 −704.670; F7 −704.904; F8 −704.245; F9 −704.950; F10 −704.556; F11 −704.487; F12 −704.841; F13 −704.253; F14 −704.629 |
| Cd-on-Yb substitute | Yb1 −691.810; Yb2 −691.812; Yb3 −691.823 |
| Zr-on-Yb substitute | Yb1 −708.975; Yb2 −708.975; Yb3 −708.941 |
| Zr-on-Tl substitute | Tl1 −720.800; Tl2 −720.822; Tl3 −720.772 |
| H interstitial | void 1 −708.682; void 2 −708.601; void 3 −708.441; void 4 −708.682; void 5 −708.682; void 6 −708.637; void 7 −708.671; void 8 −708.358; void 9 −708.680; void 10 −708.776; void 11 −708.442; void 12 −708.442; void 13 −708.656; void 14 −708.436; void 15 −708.610; void 16 −708.678; void 17 −708.630; void 18 −708.501; void 19 −708.702; void 20 −708.708; void 21 −708.681; void 22 −708.690; void 23 −708.683; void 24 −708.782; void 25 −708.684; void 26 −708.671; void 27 −708.291; void 28 −708.639; void 29 −708.612; void 30 −708.564; void 31 −708.574; void 32 −708.720; void 33 −708.717; void 34 −708.617; void 35 −708.645; void 36 −708.532; void 37 −708.483; void 38 −708.709; void 39 −708.569; void 40 −708.688; void 41 −708.641; void 42 −708.699 |

Together these 68 relaxations took 2 min of wall time on 60 CPU cores.

### The dopants, one by one

Each cell's orbitals, correction and error bar are found as for the native defects.

#### The Cd-on-Tl substitute, on site Tl3

##### Charge 0

VASP printed this energy after each step of the relaxation, in eV, and then these last iterations.

```
   1 F= -.20013920E+04 E0= -.20013852E+04  d E =-.135123E-01  mag=    -3.7170
   1 F= -.20018704E+04 E0= -.20018632E+04  d E =-.200187E+04  mag=    -3.8978
   2 F= -.20019304E+04 E0= -.20019241E+04  d E =-.200193E+04  mag=    -4.3067
   3 F= -.20019664E+04 E0= -.20019599E+04  d E =-.200197E+04  mag=    -4.2719
   4 F= -.20018921E+04 E0= -.20018861E+04  d E =-.200189E+04  mag=    -4.3218
   5 F= -.20019744E+04 E0= -.20019681E+04  d E =-.200197E+04  mag=    -4.2834
   6 F= -.20019783E+04 E0= -.20019724E+04  d E =-.200198E+04  mag=    -4.3694
   7 F= -.20015277E+04 E0= -.20015247E+04  d E =-.200153E+04  mag=    -4.7732
   8 F= -.20019695E+04 E0= -.20019646E+04  d E =-.200197E+04  mag=    -4.9998
   9 F= -.20019688E+04 E0= -.20019645E+04  d E =-.200197E+04  mag=    -5.0000
  10 F= -.20008674E+04 E0= -.20008658E+04  d E =-.200087E+04  mag=    -5.0000
  11 F= -.20019234E+04 E0= -.20019196E+04  d E =-.200192E+04  mag=    -5.0000
  12 F= -.20019609E+04 E0= -.20019564E+04  d E =-.200196E+04  mag=    -4.9997
   1 F= -.20019640E+04 E0= -.20019603E+04  d E =-.729284E-02  mag=    -4.9998

       N       E                     dE             d eps       ncg     rms          rms(c)
DAV:   1    -0.200196401742E+04   -0.20020E+04   -0.35220E-03  1350   0.100E+00    0.417E-01
DAV:   2    -0.200196402366E+04   -0.62366E-05   -0.10389E-03  1350   0.769E-02    0.430E-01
DAV:   3    -0.200196395450E+04    0.69161E-04   -0.41954E-04  1350   0.949E-02
   1 F= -.20019640E+04 E0= -.20019603E+04  d E =-.729284E-02  mag=    -4.9998

  free  energy   TOTEN  =     -2001.96395450 eV
  energy  without entropy=    -2001.95666166  energy(sigma->0) =    -2001.96030808
```

It has 1 hole more than the nominal charges would give. It started from PET-OMat's structure, with the bonds round one or two ions bent to hold the extra charge, slightly shaken. In 14 steps F fell by 0.57 eV, E0 ended at −2001.9603 eV, and the largest force ended at 0.147 eV/Å. The cell's moment is −5.00 μB, against −4.00 without the defect. The relaxation and the second sampling of k took 379 min of wall time on 60 CPU cores.

Its atoms are F 1 to 96, Cd 97, Yb 98 to 117 and Tl 118 to 128. These are the relaxed atoms nearest to the defect, and any others that moved far, with the moments that VASP found in their spheres.

| Atom | From the defect (Å) | Offset x, y, z (Å) | Moved (Å) | Moment (μB) |
|---|---|---|---|---|
| Cd97 (the defect's) | 0.00 | 0.00 0.00 0.00 | 0.05 | 0.00 |
| F85 | 2.28 | −0.60 0.02 2.19 | 0.10 | −0.14 |
| F34 | 2.31 | 0.49 −1.31 −1.83 | 0.08 | −0.01 |
| F1 | 2.31 | 0.47 1.33 −1.83 | 0.06 | −0.01 |
| F59 | 2.32 | −2.14 0.01 −0.89 | 0.13 | −0.02 |
| F40 | 2.35 | 1.46 −1.31 1.29 | 0.07 | −0.07 |
| F17 | 2.36 | 1.46 1.34 1.28 | 0.06 | −0.08 |
| F48 | 2.36 | −0.82 −2.21 0.19 | 0.06 | −0.01 |
| F87 | 2.38 | −0.84 2.22 0.18 | 0.05 | −0.01 |
| F8 | 2.87 | 2.71 0.01 −0.94 | 0.04 | −0.01 |
| Tl119 | 3.52 | 1.90 0.02 −2.96 | 0.04 | 0.00 |
| F22 | 3.56 | −3.07 −1.27 1.28 | 0.02 | −0.01 |
| F71 | 3.57 | −3.07 1.31 1.28 | 0.02 | −0.01 |
| Tl118 | 3.59 | 1.88 0.02 3.05 | 0.04 | 0.00 |

VASP's levels round the last filled one were these, in eV.

```
 spin component 1
 k-point     1 :       0.2300    0.0200   -0.2500
  band No.  band energies     occupation
    646      -0.9048      1.00000
    647      -0.8948      1.00000
    648      -0.8755      0.99999
    649      -0.8649      0.99980
    650      -0.8463      0.98712
    651      -0.8294      0.84910
    652      -0.8009      0.16405
    653       3.0471      0.00000
    654       3.2721      0.00000
    655       3.4814      0.00000
    656       3.6694      0.00000
    657       3.6955      0.00000
 spin component 2
 k-point     1 :       0.2300    0.0200   -0.2500
  band No.  band energies     occupation
    651      -0.9362      1.00000
    652      -0.9286      1.00000
    653      -0.9134      1.00000
    654      -0.9010      1.00000
    655      -0.8903      1.00000
    656      -0.8685      0.99993
    657       3.0432      0.00000
    658       3.2740      0.00000
    659       3.4818      0.00000
    660       3.7007      0.00000
    661       3.7194      0.00000
    662       3.7230      0.00000
```

The mean potential at the atoms differs from the perfect cell's so that +0.118 eV is added to each, and the perfect cell's highest filled level, −0.739 eV, is taken away. The shares are from VASP's projections on the atoms.

| Spin | Band | Level (eV) | Filling | Atoms spanned | Largest shares |
|---|---|---|---|---|---|
| up | 651 | 0.03 | 0.85 | 24.7 | F8 9%, F2 8%, F31 7% |
| up | 652 | 0.06 | 0.16 | 15.1 | F85 18%, F17 9%, F40 9% |
| down | 656 | −0.01 | 1.00 | 27.1 | F91 11%, F36 10%, F86 4% |
| down | 657 | 3.90 | 0.00 | 27.1 | Tl128 9%, Tl125 8%, Tl124 7% |

Some of these orbitals are only partly filled, so a further distortion or another spin state could lower the energy.

E_defect − E_perfect = −2001.9603 − (−2036.5946) = 34.634 eV.

With the second sampling of k the same atoms gave this.

```
   1 F= -.20019296E+04 E0= -.20019236E+04  d E =-.119679E-01  mag=    -4.9996
```

There the difference is −2001.9236 − (−2036.5820) = 34.658 eV. The error bar is √(0.024² + 0.020²), which is rounded to 0.03 eV.

Against the pure elements, with E_F = 0, E_f = 34.634 + (−52.815) − (−19.718) = 1.54 ± 0.03 eV. It becomes 1.54 + (−8.05) − (−7.45) = 0.94 eV when F-rich and 1.54 + (−2.35) − (−3.65) = 2.84 eV when F-poor.

##### Charge −1

VASP printed this energy after each step of the relaxation, in eV, and then these last iterations.

```
   1 F= -.20022297E+04 E0= -.20022297E+04  d E =-.306479E-17  mag=    -4.0000
   1 F= -.20026553E+04 E0= -.20026553E+04  d E =-.200266E+04  mag=    -4.0000
   2 F= -.20027224E+04 E0= -.20027224E+04  d E =-.200272E+04  mag=    -4.0000
   3 F= -.20027185E+04 E0= -.20027185E+04  d E =-.200272E+04  mag=    -4.0000
   4 F= -.20027276E+04 E0= -.20027276E+04  d E =-.200273E+04  mag=    -4.0000
   5 F= -.20022086E+04 E0= -.20022086E+04  d E =-.200221E+04  mag=    -4.0000
   6 F= -.20027296E+04 E0= -.20027296E+04  d E =-.200273E+04  mag=    -4.0000
   7 F= -.20027421E+04 E0= -.20027421E+04  d E =-.200274E+04  mag=    -4.0000
   8 F= -.20024538E+04 E0= -.20024538E+04  d E =-.200245E+04  mag=    -4.0000
   9 F= -.20027110E+04 E0= -.20027110E+04  d E =-.200271E+04  mag=    -4.0000
  10 F= -.20027465E+04 E0= -.20027465E+04  d E =-.200275E+04  mag=    -4.0000
  11 F= -.20027445E+04 E0= -.20027445E+04  d E =-.200274E+04  mag=    -4.0000
  12 F= -.20023082E+04 E0= -.20023082E+04  d E =-.200231E+04  mag=    -4.0000
  13 F= -.20027275E+04 E0= -.20027275E+04  d E =-.200273E+04  mag=    -4.0000
  14 F= -.20027311E+04 E0= -.20027311E+04  d E =-.200273E+04  mag=    -4.0000
   1 F= -.20027332E+04 E0= -.20027332E+04  d E =-.523935E-18  mag=    -4.0000

       N       E                     dE             d eps       ncg     rms          rms(c)
DAV:   1    -0.200273316000E+04   -0.20027E+04   -0.24791E-04  1350   0.237E-01    0.971E-02
DAV:   2    -0.200273317801E+04   -0.18002E-04   -0.17429E-04  1350   0.606E-02    0.115E-01
DAV:   3    -0.200273318490E+04   -0.68902E-05   -0.64177E-05  1350   0.320E-02
   1 F= -.20027332E+04 E0= -.20027332E+04  d E =-.523935E-18  mag=    -4.0000

  free  energy   TOTEN  =     -2002.73318490 eV
  energy  without entropy=    -2002.73318490  energy(sigma->0) =    -2002.73318490
```

At this charge every ion could keep its nominal one. It started from the perfect crystal's positions, slightly shaken. In 16 steps F fell by 0.50 eV, E0 ended at −2002.7332 eV, and the largest force ended at 0.198 eV/Å. The cell's moment is −4.00 μB, against −4.00 without the defect. The relaxation and the second sampling of k took 291 min of wall time on 60 CPU cores.

Its atoms are F 1 to 96, Cd 97, Yb 98 to 117 and Tl 118 to 128. These are the relaxed atoms nearest to the defect, and any others that moved far, with the moments that VASP found in their spheres.

| Atom | From the defect (Å) | Offset x, y, z (Å) | Moved (Å) | Moment (μB) |
|---|---|---|---|---|
| Cd97 (the defect's) | 0.00 | 0.00 0.00 0.00 | 0.06 | 0.00 |
| F85 | 2.24 | −0.59 0.00 2.16 | 0.11 | 0.00 |
| F59 | 2.31 | −2.13 0.00 −0.91 | 0.14 | 0.00 |
| F34 | 2.32 | 0.47 −1.31 −1.85 | 0.05 | 0.00 |
| F1 | 2.32 | 0.47 1.31 −1.85 | 0.05 | 0.00 |
| F40 | 2.36 | 1.51 −1.33 1.23 | 0.05 | 0.00 |
| F17 | 2.36 | 1.51 1.33 1.23 | 0.05 | 0.00 |
| F48 | 2.37 | −0.84 −2.21 0.17 | 0.06 | 0.00 |
| F87 | 2.37 | −0.83 2.21 0.17 | 0.05 | 0.00 |
| F8 | 2.88 | 2.71 0.00 −0.97 | 0.02 | 0.00 |
| Tl118 | 3.52 | 1.88 0.00 2.97 | 0.08 | 0.00 |
| Tl119 | 3.54 | 1.90 0.00 −2.99 | 0.08 | 0.00 |
| F71 | 3.55 | −3.06 1.29 1.26 | 0.04 | 0.00 |
| F22 | 3.56 | −3.07 −1.29 1.26 | 0.05 | 0.00 |

VASP's levels round the last filled one were these, in eV.

```
 spin component 1
 k-point     1 :       0.2300    0.0200   -0.2500
  band No.  band energies     occupation
    647      -0.8540      1.00000
    648      -0.8433      1.00000
    649      -0.8244      1.00000
    650      -0.8107      1.00000
    651      -0.8015      1.00000
    652      -0.7465      1.00000
    653       3.0129      0.00000
    654       3.2598      0.00000
    655       3.4435      0.00000
    656       3.6715      0.00000
    657       3.6998      0.00000
    658       3.7085      0.00000
 spin component 2
 k-point     1 :       0.2300    0.0200   -0.2500
  band No.  band energies     occupation
    651      -0.8587      1.00000
    652      -0.8470      1.00000
    653      -0.8270      1.00000
    654      -0.8123      1.00000
    655      -0.8045      1.00000
    656      -0.7475      1.00000
    657       3.0128      0.00000
    658       3.2606      0.00000
    659       3.4459      0.00000
    660       3.6739      0.00000
    661       3.7041      0.00000
    662       3.7183      0.00000
```

The mean potential at the atoms differs from the perfect cell's so that +0.094 eV is added to each, and the perfect cell's highest filled level, −0.739 eV, is taken away. The shares are from VASP's projections on the atoms.

| Spin | Band | Level (eV) | Filling | Atoms spanned | Largest shares |
|---|---|---|---|---|---|
| up | 652 | 0.09 | 1.00 | 8.8 | F85 27%, F17 11%, F40 11% |
| up | 653 | 3.85 | 0.00 | 25.1 | Tl125 10%, Tl121 7%, Tl124 7% |
| down | 656 | 0.09 | 1.00 | 8.8 | F85 27%, F17 11%, F40 11% |
| down | 657 | 3.85 | 0.00 | 25 | Tl125 10%, Tl124 7%, Tl128 7% |

VASP's potentials at the atoms were these, in eV.

```
       1 -80.9685       2 -80.8685       3 -81.1560       4 -81.3424       5 -81.3554
       6 -81.2359       7 -80.9366       8 -80.8611       9 -81.2333      10 -81.6135
      11 -81.3262      12 -80.8555      13 -81.2082      14 -80.8812      15 -81.3152
      16 -81.4729      17 -80.9756      18 -81.1243      19 -80.8638      20 -81.2162
      21 -81.1518      22 -81.2860      23 -81.4327      24 -81.2437      25 -81.4956
      26 -80.8361      27 -81.2155      28 -81.3494      29 -81.3252      30 -81.1140
      31 -80.8913      32 -81.0293      33 -81.2713      34 -80.9891      35 -81.3559
      36 -80.8786      37 -81.3311      38 -81.0211      39 -81.3117      40 -80.9753
      41 -81.4759      42 -81.1436      43 -80.8380      44 -81.1879      45 -81.0867
      46 -81.3330      47 -81.3697      48 -80.8734      49 -81.6201      50 -80.9264
      51 -81.3117      52 -81.3208      53 -81.2753      54 -81.2246      55 -80.8646
      56 -81.0565      57 -81.2256      58 -81.4919      59 -80.9779      60 -80.8716
      61 -81.4192      62 -80.9670      63 -81.2655      64 -81.4682      65 -81.5080
      66 -81.0983      67 -80.8788      68 -81.2238      69 -81.1007      70 -81.4167
      71 -81.2927      72 -81.3226      73 -81.6140      74 -80.9439      75 -81.2395
      76 -81.2545      77 -81.3282      78 -81.2776      79 -80.9136      80 -81.1140
      81 -81.0976      82 -81.6135      83 -81.2693      84 -80.8359      85 -80.7897
      86 -81.0539      87 -80.8738      88 -81.5110      89 -81.4653      90 -81.0775
      91 -80.8529      92 -81.2773      93 -81.1279      94 -81.3679      95 -81.3293
      96 -81.2977      97 -43.0020      98 -42.6645      99 -42.6641     100 -42.6644
     101 -42.6609     102 -42.5961     103 -42.6703     104 -42.5355     105 -42.6054
     106 -42.6921     107 -42.6945     108 -42.5503     109 -42.6224     110 -42.5986
     111 -42.6758     112 -42.6736     113 -42.6036     114 -42.6682     115 -42.6812
     116 -42.6974     117 -42.5751     118 -92.5966     119 -92.6013     120 -92.7592
     121 -92.7851     122 -92.8204     123 -92.7792     124 -92.8077     125 -92.8585
     126 -92.7311     127 -92.6817     128 -92.8611
```

The point-charge model gives +0.105 eV for the images. Beyond 6.07 Å the 47 far atoms' potentials differ from the model's by +0.121 V, with a scatter of 0.043 V. So E_corr = 0.105 − (−1)(0.121) = +0.226 eV.

E_defect − E_perfect = −2002.7332 − (−2036.5946) = 33.861 eV.

With the second sampling of k the same atoms gave this.

```
   1 F= -.20027263E+04 E0= -.20027263E+04  d E =-.828003E-20  mag=    -4.0000
```

There the difference is −2002.7263 − (−2036.5820) = 33.856 eV. The error bar is √(0.006² + 0.069² + 0.019²), which is rounded to 0.07 eV.

Against the pure elements, with E_F = 0, E_f = 33.861 + (0.226) + (−52.815) − (−19.718) + (−1)(−0.710) = 1.70 ± 0.07 eV. It becomes 1.70 + (−8.05) − (−7.45) = 1.10 eV when F-rich and 1.70 + (−2.35) − (−3.65) = 3.00 eV when F-poor.

##### Its transition levels

Its lowest states cross where E_F = (1.70 − (1.54))/1 = 0.16 eV, from 0 to −1. This leaves out charge +1, for which no run reached a usable energy, and which could add a level or replace one.

#### The O-on-F substitute, on site F9

##### Charge +1

VASP printed this energy after each step of the relaxation, in eV, and then these last iterations.

```
   1 F= -.20357371E+04 E0= -.20357353E+04  d E =-.369327E-02  mag=    -2.0040
   1 F= -.20359392E+04 E0= -.20359383E+04  d E =-.203594E+04  mag=    -2.0022
   2 F= -.20354580E+04 E0= -.20354580E+04  d E =-.203546E+04  mag=    -2.0000
   3 F= -.20361671E+04 E0= -.20361671E+04  d E =-.203617E+04  mag=    -2.0000
   4 F= -.20362082E+04 E0= -.20362082E+04  d E =-.203621E+04  mag=    -2.0000
   5 F= -.20362487E+04 E0= -.20362487E+04  d E =-.203625E+04  mag=    -2.0000
   6 F= -.20362666E+04 E0= -.20362666E+04  d E =-.203627E+04  mag=    -2.0000
   7 F= -.20362710E+04 E0= -.20362710E+04  d E =-.203627E+04  mag=    -2.0000
   8 F= -.20358606E+04 E0= -.20358606E+04  d E =-.203586E+04  mag=    -2.0000
   9 F= -.20362704E+04 E0= -.20362704E+04  d E =-.203627E+04  mag=    -2.0000
  10 F= -.20362808E+04 E0= -.20362808E+04  d E =-.203628E+04  mag=    -2.0000
  11 F= -.20359346E+04 E0= -.20359346E+04  d E =-.203593E+04  mag=    -2.0000
  12 F= -.20362620E+04 E0= -.20362620E+04  d E =-.203626E+04  mag=    -2.0000
  13 F= -.20362908E+04 E0= -.20362908E+04  d E =-.203629E+04  mag=    -2.0000
  14 F= -.20362072E+04 E0= -.20362072E+04  d E =-.203621E+04  mag=    -2.0000
  15 F= -.20362910E+04 E0= -.20362910E+04  d E =-.203629E+04  mag=    -2.0000
  16 F= -.20362971E+04 E0= -.20362971E+04  d E =-.203630E+04  mag=    -2.0000
  17 F= -.20359642E+04 E0= -.20359642E+04  d E =-.203596E+04  mag=    -2.0000
  18 F= -.20362775E+04 E0= -.20362775E+04  d E =-.203628E+04  mag=    -2.0000
   1 F= -.20362808E+04 E0= -.20362808E+04  d E =-.449084E-31  mag=    -2.0000
   1 F= -.20363003E+04 E0= -.20363003E+04  d E =-.115655E-34  mag=    -2.0000

       N       E                     dE             d eps       ncg     rms          rms(c)
DAV:   1    -0.203630024460E+04   -0.20363E+04   -0.51025E-03  2070   0.274E-01    0.513E-01
DAV:   2    -0.203630032343E+04   -0.78834E-04   -0.84794E-04  1485   0.134E-01    0.616E-01
DAV:   3    -0.203630034821E+04   -0.24778E-04   -0.26585E-04  1440   0.796E-02
   1 F= -.20363003E+04 E0= -.20363003E+04  d E =-.115655E-34  mag=    -2.0000

  free  energy   TOTEN  =     -2036.30034821 eV
  energy  without entropy=    -2036.30034821  energy(sigma->0) =    -2036.30034821
```

It has 2 holes more than the nominal charges would give. It started from the neutral state's atoms. In 21 steps F fell by 0.56 eV, E0 ended at −2036.3003 eV, and the largest force ended at 0.237 eV/Å. The cell's moment is −2.00 μB, against −4.00 without the defect. The relaxation took 390 min of wall time on 60 CPU cores.

Its atoms are O 1, F 2 to 96, Yb 97 to 116 and Tl 117 to 128. These are the relaxed atoms nearest to the defect, and any others that moved far, with the moments that VASP found in their spheres.

| Atom | From the defect (Å) | Offset x, y, z (Å) | Moved (Å) | Moment (μB) |
|---|---|---|---|---|
| O1 (the defect's) | 0.00 | 0.00 0.00 0.00 | 0.18 | 1.45 |
| Tl118 | 2.33 | −2.14 0.00 0.93 | 0.31 | −0.01 |
| Tl122 | 2.48 | 0.98 0.00 −2.28 | 0.19 | −0.01 |
| F4 | 2.52 | −0.96 2.10 1.02 | 0.08 | 0.04 |
| F44 | 2.53 | −0.96 −2.10 1.01 | 0.08 | 0.04 |
| F28 | 2.68 | 1.26 −1.25 2.01 | 0.09 | 0.04 |
| F6 | 2.69 | 1.27 1.26 2.01 | 0.09 | 0.04 |
| F41 | 2.71 | 2.23 1.26 −0.88 | 0.10 | 0.01 |
| F64 | 2.71 | 2.22 −1.27 −0.88 | 0.09 | 0.01 |
| F95 | 2.76 | −2.26 1.26 −0.95 | 0.05 | 0.03 |
| F46 | 2.76 | −2.27 −1.26 −0.95 | 0.04 | 0.03 |
| F15 | 2.90 | 0.01 2.12 −1.97 | 0.07 | 0.01 |
| F72 | 2.90 | 0.00 −2.12 −1.97 | 0.07 | 0.01 |
| Tl120 | 3.02 | 2.88 0.00 0.92 | 0.18 | 0.00 |

VASP's levels round the last filled one were these, in eV.

```
 spin component 1
 k-point     1 :       0.2300    0.0200   -0.2500
  band No.  band energies     occupation
    647      -0.7720      1.00000
    648      -0.7649      1.00000
    649      -0.7590      1.00000
    650      -0.7432      1.00000
    651      -0.7220      1.00000
    652      -0.6939      1.00000
    653       3.0657      0.00000
    654       3.2850      0.00000
    655       3.5301      0.00000
    656       3.6053      0.00000
    657       3.7966      0.00000
    658       3.8344      0.00000
 spin component 2
 k-point     1 :       0.2300    0.0200   -0.2500
  band No.  band energies     occupation
    649      -0.7684      1.00000
    650      -0.7629      1.00000
    651      -0.7552      1.00000
    652      -0.7421      1.00000
    653      -0.7188      1.00000
    654      -0.6936      1.00000
    655       0.4760      0.00000
    656       0.9498      0.00000
    657       3.1022      0.00000
    658       3.3178      0.00000
    659       3.5584      0.00000
    660       3.6108      0.00000
```

The mean potential at the atoms differs from the perfect cell's so that −0.016 eV is added to each, and the perfect cell's highest filled level, −0.739 eV, is taken away. The shares are from VASP's projections on the atoms.

| Spin | Band | Level (eV) | Filling | Atoms spanned | Largest shares |
|---|---|---|---|---|---|
| up | 652 | 0.03 | 1.00 | 28 | F19 10%, F60 9%, F43 5% |
| up | 653 | 3.79 | 0.00 | 23.9 | Tl122 15%, Tl121 6%, Tl118 5% |
| down | 654 | 0.03 | 1.00 | 25.8 | F60 11%, F19 10%, F43 5% |
| down | 655 | 1.20 | 0.00 | 1.7 | O1 76%, F6 3%, F28 3% |
| down | 656 | 1.67 | 0.00 | 1.5 | O1 82%, F4 5%, F44 5% |

VASP's potentials at the atoms were these, in eV.

```
       1 -79.7887       2 -81.7053       3 -80.6459       4 -81.1531       5 -81.2189
       6 -81.2879       7 -81.0100       8 -80.7221       9 -80.7503      10 -81.2076
      11 -81.4039      12 -81.3337      13 -80.7454      14 -80.8763      15 -81.1191
      16 -81.3019      17 -81.2445      18 -81.0049      19 -80.6292      20 -80.9853
      21 -81.0161      22 -81.1755      23 -81.1487      24 -81.0606      25 -81.4834
      26 -80.6974      27 -81.1268      28 -81.2868      29 -81.1936      30 -81.0387
      31 -80.6556      32 -81.0820      33 -81.0363      34 -81.7037      35 -81.2005
      36 -80.6027      37 -81.2338      38 -81.1595      39 -81.0093      40 -81.2384
      41 -81.5411      42 -81.0166      43 -80.6509      44 -81.1518      45 -80.9590
      46 -81.3556      47 -81.1444      48 -81.0935      49 -81.4018      50 -80.7631
      51 -81.0152      52 -81.1923      53 -81.1458      54 -81.2078      55 -80.7079
      56 -80.9094      57 -81.0169      58 -81.4873      59 -81.1961      60 -80.6238
      61 -81.2027      62 -80.8795      63 -81.0665      64 -81.5229      65 -81.3125
      66 -80.9522      67 -80.7507      68 -81.1310      69 -80.9507      70 -81.1497
      71 -81.1986      72 -81.1087      73 -81.3914      74 -80.7255      75 -80.9905
      76 -81.1391      77 -81.2331      78 -81.0340      79 -80.7551      80 -80.9123
      81 -81.0245      82 -81.3919      83 -81.0641      84 -80.6578      85 -81.2346
      86 -81.2258      87 -81.0999      88 -81.3131      89 -81.2872      90 -80.9361
      91 -80.5941      92 -81.0342      93 -80.9905      94 -81.1426      95 -81.3634
      96 -81.0131      97 -42.4497      98 -42.4604      99 -42.4214     100 -42.5539
     101 -42.4648     102 -42.4661     103 -42.4504     104 -42.4148     105 -42.5433
     106 -42.4719     107 -42.4411     108 -42.4746     109 -42.4763     110 -42.4925
     111 -42.4216     112 -42.4569     113 -42.4495     114 -42.4676     115 -42.5998
     116 -42.4199     117 -92.5095     118 -92.7881     119 -92.6360     120 -92.6671
     121 -92.5974     122 -92.9369     123 -92.5526     124 -92.5436     125 -92.6120
     126 -92.6129     127 -92.5114     128 -92.6039
```

The point-charge model gives +0.105 eV for the images. Beyond 6.07 Å the 45 far atoms' potentials differ from the model's by −0.018 V, with a scatter of 0.046 V. So E_corr = 0.105 − (+1)(−0.018) = +0.123 eV.

E_defect − E_perfect = −2036.3003 − (−2036.5946) = 0.294 eV.

The error bar lacks the part for the sampling of k, which wasn't measured. The error bar is √(0.000² + 0.071² + 0.009²), which is rounded to 0.07 eV.

Against the pure elements, with E_F = 0, E_f = 0.294 + (0.123) + (−2.857) − (−5.676) + (+1)(−0.710) = 2.53 ± 0.07 eV. It becomes 2.53 + (0.00) − (0.00) = 2.53 eV when F-rich and 2.53 + (−1.90) − (0.00) = 0.63 eV when F-poor.

##### Charge 0

VASP printed this energy after each step of the relaxation, in eV, and then these last iterations.

```
   1 F= -.20358713E+04 E0= -.20358713E+04  d E =-.399250E-28  mag=    -5.0000
   1 F= -.20361942E+04 E0= -.20361942E+04  d E =-.203619E+04  mag=    -5.0000
   2 F= -.20362563E+04 E0= -.20362563E+04  d E =-.203626E+04  mag=    -5.0000
   3 F= -.20362314E+04 E0= -.20362314E+04  d E =-.203623E+04  mag=    -5.0000
   4 F= -.20362699E+04 E0= -.20362699E+04  d E =-.203627E+04  mag=    -5.0000
   5 F= -.20362864E+04 E0= -.20362864E+04  d E =-.203629E+04  mag=    -5.0000
   6 F= -.20362910E+04 E0= -.20362910E+04  d E =-.203629E+04  mag=    -5.0000
   7 F= -.20362744E+04 E0= -.20362744E+04  d E =-.203627E+04  mag=    -5.0000
   8 F= -.20362169E+04 E0= -.20362169E+04  d E =-.203622E+04  mag=    -5.0000
   9 F= -.20362717E+04 E0= -.20362717E+04  d E =-.203627E+04  mag=    -5.0000
  10 F= -.20362885E+04 E0= -.20362885E+04  d E =-.203629E+04  mag=    -5.0000
  11 F= -.20361437E+04 E0= -.20361437E+04  d E =-.203614E+04  mag=    -5.0000
  12 F= -.20362924E+04 E0= -.20362924E+04  d E =-.203629E+04  mag=    -5.0000
  13 F= -.20362898E+04 E0= -.20362898E+04  d E =-.203629E+04  mag=    -5.0000
   1 F= -.20362913E+04 E0= -.20362913E+04  d E =-.126667E-44  mag=    -5.0000

       N       E                     dE             d eps       ncg     rms          rms(c)
DAV:   1    -0.203629129258E+04   -0.20363E+04   -0.13214E-04  1440   0.110E-01    0.528E-02
DAV:   2    -0.203629129804E+04   -0.54592E-05   -0.58142E-05  1440   0.357E-02    0.728E-02
DAV:   3    -0.203629130064E+04   -0.25999E-05   -0.25253E-05  1440   0.183E-02
   1 F= -.20362913E+04 E0= -.20362913E+04  d E =-.126667E-44  mag=    -5.0000

  free  energy   TOTEN  =     -2036.29130064 eV
  energy  without entropy=    -2036.29130064  energy(sigma->0) =    -2036.29130064
```

It has 1 hole more than the nominal charges would give. It started from PET-OMat's structure, with the bonds round one or two ions bent to hold the extra charge, slightly shaken. In 15 steps F fell by 0.42 eV, E0 ended at −2036.2913 eV, and the largest force ended at 0.099 eV/Å. The cell's moment is −5.00 μB, against −4.00 without the defect. The relaxation and the second sampling of k took 382 min of wall time on 60 CPU cores.

Its atoms are O 1, F 2 to 96, Yb 97 to 116 and Tl 117 to 128. These are the relaxed atoms nearest to the defect, and any others that moved far, with the moments that VASP found in their spheres.

| Atom | From the defect (Å) | Offset x, y, z (Å) | Moved (Å) | Moment (μB) |
|---|---|---|---|---|
| O1 (the defect's) | 0.00 | 0.00 0.00 0.00 | 0.07 | −0.80 |
| Tl122 | 2.21 | 0.61 −0.02 −2.12 | 0.00 | 0.02 |
| Tl118 | 2.26 | −2.07 −0.02 0.91 | 0.04 | 0.01 |
| F41 | 2.61 | 2.08 1.30 −0.90 | 0.03 | 0.00 |
| F64 | 2.63 | 2.08 −1.33 −0.89 | 0.02 | 0.00 |
| F4 | 2.63 | −1.13 2.13 1.06 | 0.07 | −0.01 |
| F44 | 2.65 | −1.12 −2.17 1.04 | 0.08 | −0.01 |
| Tl120 | 2.67 | 2.51 −0.02 0.91 | 0.01 | 0.00 |
| F6 | 2.74 | 1.09 1.27 2.17 | 0.03 | 0.00 |
| F28 | 2.75 | 1.08 −1.31 2.17 | 0.03 | 0.00 |
| F15 | 2.91 | −0.24 2.17 −1.92 | 0.02 | 0.00 |
| F72 | 2.92 | −0.23 −2.20 −1.91 | 0.03 | 0.00 |
| F95 | 2.95 | −2.51 1.27 −0.91 | 0.03 | 0.00 |
| F46 | 2.97 | −2.50 −1.32 −0.91 | 0.03 | 0.00 |

VASP's levels round the last filled one were these, in eV.

```
 spin component 1
 k-point     1 :       0.2300    0.0200   -0.2500
  band No.  band energies     occupation
    646      -0.7652      1.00000
    647      -0.7564      1.00000
    648      -0.7432      1.00000
    649      -0.7241      1.00000
    650      -0.4345      1.00000
    651      -0.2273      1.00000
    652       2.3005      0.00000
    653       3.1212      0.00000
    654       3.3461      0.00000
    655       3.5705      0.00000
    656       3.6687      0.00000
    657       3.8322      0.00000
 spin component 2
 k-point     1 :       0.2300    0.0200   -0.2500
  band No.  band energies     occupation
    651      -0.7805      1.00000
    652      -0.7689      1.00000
    653      -0.7529      1.00000
    654      -0.7466      1.00000
    655      -0.7238      1.00000
    656      -0.6874      1.00000
    657       3.1101      0.00000
    658       3.3368      0.00000
    659       3.5604      0.00000
    660       3.6450      0.00000
    661       3.8541      0.00000
    662       3.8791      0.00000
```

The mean potential at the atoms differs from the perfect cell's so that −0.015 eV is added to each, and the perfect cell's highest filled level, −0.739 eV, is taken away. The shares are from VASP's projections on the atoms.

| Spin | Band | Level (eV) | Filling | Atoms spanned | Largest shares |
|---|---|---|---|---|---|
| up | 650 | 0.29 | 1.00 | 5 | O1 42%, Tl122 7%, F41 7% |
| up | 651 | 0.50 | 1.00 | 2.6 | O1 62%, F6 5%, F28 4% |
| up | 652 | 3.02 | 0.00 | 1.3 | O1 89% |
| down | 656 | 0.04 | 1.00 | 7.4 | O1 34%, F6 7%, F8 4% |
| down | 657 | 3.83 | 0.00 | 33.1 | Tl119 6%, Tl125 6%, Tl128 6% |

E_defect − E_perfect = −2036.2913 − (−2036.5946) = 0.303 eV.

With the second sampling of k the same atoms gave this.

```
   1 F= -.20362933E+04 E0= -.20362933E+04  d E =-.265704E-25  mag=    -5.0000
```

There the difference is −2036.2933 − (−2036.5820) = 0.289 eV. The error bar is √(0.015² + 0.007²), which is rounded to 0.02 eV.

Against the pure elements, with E_F = 0, E_f = 0.303 + (−2.857) − (−5.676) = 3.12 ± 0.02 eV. It becomes 3.12 + (0.00) − (0.00) = 3.12 eV when F-rich and 3.12 + (−1.90) − (0.00) = 1.22 eV when F-poor.

##### Charge −1

VASP printed this energy after each step of the relaxation, in eV, and then these last iterations.

```
   1 F= -.20337950E+04 E0= -.20337950E+04  d E =-.126792E-14  mag=    -8.0000
   1 F= -.20346056E+04 E0= -.20346056E+04  d E =-.203461E+04  mag=    -8.0000
   2 F= -.20347569E+04 E0= -.20347569E+04  d E =-.203476E+04  mag=    -8.0000
   3 F= -.20347808E+04 E0= -.20347808E+04  d E =-.203478E+04  mag=    -8.0000
   4 F= -.20348210E+04 E0= -.20348210E+04  d E =-.203482E+04  mag=    -8.0000
   5 F= -.20340097E+04 E0= -.20340097E+04  d E =-.203401E+04  mag=    -8.0000
   6 F= -.20348397E+04 E0= -.20348397E+04  d E =-.203484E+04  mag=    -8.0000
   7 F= -.20348590E+04 E0= -.20348590E+04  d E =-.203486E+04  mag=    -8.0000
   8 F= -.20347813E+04 E0= -.20347813E+04  d E =-.203478E+04  mag=    -8.0000
   9 F= -.20348553E+04 E0= -.20348553E+04  d E =-.203486E+04  mag=    -8.0000
  10 F= -.20348640E+04 E0= -.20348640E+04  d E =-.203486E+04  mag=    -8.0000
  11 F= -.20345909E+04 E0= -.20345909E+04  d E =-.203459E+04  mag=    -8.0000
  12 F= -.20348496E+04 E0= -.20348496E+04  d E =-.203485E+04  mag=    -8.0000
  13 F= -.20348513E+04 E0= -.20348513E+04  d E =-.203485E+04  mag=    -8.0000
  14 F= -.20347785E+04 E0= -.20347785E+04  d E =-.203478E+04  mag=    -8.0000
   1 F= -.20348531E+04 E0= -.20348531E+04  d E =-.205587E-38  mag=    -8.0000

       N       E                     dE             d eps       ncg     rms          rms(c)
DAV:   1    -0.203485292663E+04   -0.20349E+04   -0.57473E-03  1965   0.363E-01    0.613E-01
DAV:   2    -0.203485300255E+04   -0.75926E-04   -0.85703E-04  1530   0.140E-01    0.580E-01
DAV:   3    -0.203485305114E+04   -0.48589E-04   -0.48800E-04  1440   0.745E-02
   1 F= -.20348531E+04 E0= -.20348531E+04  d E =-.205587E-38  mag=    -8.0000

  free  energy   TOTEN  =     -2034.85305114 eV
  energy  without entropy=    -2034.85305114  energy(sigma->0) =    -2034.85305114
```

At this charge every ion could keep its nominal one. It started from the perfect crystal's positions, slightly shaken. In 16 steps F fell by 1.06 eV, E0 ended at −2034.8530 eV, and the largest force ended at 0.261 eV/Å. The cell's moment is −8.00 μB, against −4.00 without the defect. The relaxation and the second sampling of k took 148 min of wall time on 60 CPU cores.

Its atoms are O 1, F 2 to 96, Yb 97 to 116 and Tl 117 to 128. These are the relaxed atoms nearest to the defect, and any others that moved far, with the moments that VASP found in their spheres.

| Atom | From the defect (Å) | Offset x, y, z (Å) | Moved (Å) | Moment (μB) |
|---|---|---|---|---|
| O1 (the defect's) | 0.00 | 0.00 0.00 0.00 | 0.23 | 0.00 |
| Tl122 | 2.08 | 0.34 0.00 −2.06 | 0.13 | 0.00 |
| Tl118 | 2.14 | −1.94 0.00 0.90 | 0.27 | 0.00 |
| Tl120 | 2.27 | 2.13 0.00 0.78 | 0.23 | 0.00 |
| F41 | 2.64 | 1.98 1.38 −1.06 | 0.17 | 0.00 |
| F64 | 2.64 | 1.98 −1.39 −1.06 | 0.18 | 0.00 |
| F6 | 2.73 | 0.84 1.32 2.23 | 0.13 | 0.00 |
| F28 | 2.73 | 0.84 −1.33 2.24 | 0.14 | 0.00 |
| F4 | 2.84 | −1.34 2.25 1.08 | 0.08 | 0.00 |
| F44 | 2.84 | −1.34 −2.26 1.08 | 0.09 | 0.00 |
| F15 | 3.01 | −0.45 2.24 −1.96 | 0.08 | 0.00 |
| F72 | 3.02 | −0.45 −2.25 −1.96 | 0.09 | 0.00 |
| F46 | 3.08 | −2.64 −1.29 −0.89 | 0.03 | 0.00 |
| F95 | 3.08 | −2.64 1.29 −0.90 | 0.03 | 0.00 |

VASP's levels round the last filled one were these, in eV.

```
 spin component 1
 k-point     1 :       0.2300    0.0200   -0.2500
  band No.  band energies     occupation
    645      -0.7492      1.00000
    646      -0.7360      1.00000
    647      -0.6409      1.00000
    648      -0.1505      1.00000
    649      -0.0450      1.00000
    650       0.8976      1.00000
    651       3.1081      0.00000
    652       3.3353      0.00000
    653       3.5581      0.00000
    654       3.6570      0.00000
    655       3.8224      0.00000
    656       3.8308      0.00000
 spin component 2
 k-point     1 :       0.2300    0.0200   -0.2500
  band No.  band energies     occupation
    653      -0.7526      1.00000
    654      -0.7353      1.00000
    655      -0.6373      1.00000
    656      -0.1560      1.00000
    657      -0.0453      1.00000
    658       0.8973      1.00000
    659       3.1127      0.00000
    660       3.3417      0.00000
    661       3.5663      0.00000
    662       3.6676      0.00000
    663       3.8193      0.00000
    664       3.8387      0.00000
```

The mean potential at the atoms differs from the perfect cell's so that −0.016 eV is added to each, and the perfect cell's highest filled level, −0.739 eV, is taken away. The shares are from VASP's projections on the atoms.

| Spin | Band | Level (eV) | Filling | Atoms spanned | Largest shares |
|---|---|---|---|---|---|
| up | 648 | 0.57 | 1.00 | 6.3 | O1 35%, F41 9%, Tl118 9% |
| up | 649 | 0.68 | 1.00 | 4.2 | O1 47%, Tl122 8%, Tl120 6% |
| up | 650 | 1.62 | 1.00 | 1.4 | O1 85% |
| up | 651 | 3.83 | 0.00 | 32.9 | Tl119 7%, Tl125 6%, Tl118 6% |
| down | 656 | 0.57 | 1.00 | 6.1 | O1 36%, Tl118 9%, F41 9% |
| down | 657 | 0.68 | 1.00 | 4.2 | O1 47%, Tl122 8%, Tl120 6% |
| down | 658 | 1.62 | 1.00 | 1.4 | O1 85% |
| down | 659 | 3.84 | 0.00 | 32.4 | Tl119 7%, Tl125 6%, Tl118 6% |

VASP's potentials at the atoms were these, in eV.

```
       1 -75.8378       2 -81.2432       3 -80.8428       4 -81.1777       5 -81.1874
       6 -81.1796       7 -81.1358       8 -80.7873       9 -81.0668      10 -80.8291
      11 -81.4113      12 -81.0222      13 -80.6261      14 -80.9632      15 -81.1182
      16 -81.3526      17 -81.4003      18 -80.9857      19 -80.8018      20 -81.2075
      21 -80.9160      22 -81.2296      23 -81.3076      24 -81.1815      25 -81.4018
      26 -80.7248      27 -81.0560      28 -81.1815      29 -81.1841      30 -81.0784
      31 -80.8488      32 -80.9283      33 -81.1074      34 -81.2408      35 -81.1171
      36 -80.8613      37 -81.1716      38 -80.5818      39 -81.2811      40 -81.4095
      41 -80.8212      42 -80.9048      43 -80.8074      44 -81.1875      45 -80.9849
      46 -81.0805      47 -81.3404      48 -81.1019      49 -81.4223      50 -80.7344
      51 -81.1551      52 -81.1738      53 -81.2237      54 -80.8480      55 -80.7269
      56 -80.9399      57 -81.1298      58 -81.4024      59 -81.1456      60 -80.7903
      61 -81.1633      62 -80.8739      63 -81.1739      64 -80.8305      65 -81.2714
      66 -80.9850      67 -80.6292      68 -81.0581      69 -81.0355      70 -81.3005
      71 -81.2346      72 -81.1049      73 -81.4081      74 -80.7733      75 -81.2073
      76 -81.2181      77 -81.1993      78 -81.1132      79 -80.7549      80 -80.8896
      81 -81.0834      82 -81.4212      83 -81.2942      84 -80.8169      85 -81.1117
      86 -80.7939      87 -81.0996      88 -81.2718      89 -81.3512      90 -81.0223
      91 -80.8620      92 -81.1551      93 -80.9776      94 -81.3256      95 -81.0757
      96 -81.2827      97 -42.5175      98 -42.5237      99 -42.5724     100 -42.5724
     101 -42.4412     102 -42.5303     103 -42.5366     104 -42.5683     105 -42.5678
     106 -42.4986     107 -42.5402     108 -42.5165     109 -42.4455     110 -42.5446
     111 -42.5762     112 -42.4999     113 -42.5192     114 -42.5011     115 -42.5288
     116 -42.5742     117 -92.6745     118 -92.4515     119 -92.6779     120 -92.3597
     121 -92.6482     122 -92.3382     123 -92.5880     124 -92.6470     125 -92.7011
     126 -92.5905     127 -92.6683     128 -92.6781
```

The point-charge model gives +0.105 eV for the images. Beyond 6.07 Å the 47 far atoms' potentials differ from the model's by −0.023 V, with a scatter of 0.063 V. So E_corr = 0.105 − (−1)(−0.023) = +0.082 eV.

E_defect − E_perfect = −2034.8530 − (−2036.5946) = 1.742 eV.

With the second sampling of k the same atoms gave this.

```
   1 F= -.20348732E+04 E0= -.20348732E+04  d E =-.639355E-40  mag=    -8.0000
```

There the difference is −2034.8732 − (−2036.5820) = 1.709 eV. The error bar is √(0.033² + 0.083² + 0.017²), which is rounded to 0.09 eV.

Against the pure elements, with E_F = 0, E_f = 1.742 + (0.082) + (−2.857) − (−5.676) + (−1)(−0.710) = 5.35 ± 0.09 eV. It becomes 5.35 + (0.00) − (0.00) = 5.35 eV when F-rich and 5.35 + (−1.90) − (0.00) = 3.45 eV when F-poor.

##### Its transition levels

Its lowest states cross where E_F = (3.12 − (2.53))/1 = 0.60 eV, from +1 to 0 and E_F = (5.35 − (3.12))/1 = 2.23 eV, from 0 to −1.

#### The Cd-on-Yb substitute, on site Yb3

##### Charge 0

VASP printed this energy after each step of the relaxation, in eV, and then these last iterations.

```
   1 F= -.20105257E+04 E0= -.20105200E+04  d E =-.114238E-01  mag=    -2.3630
   1 F= -.20110197E+04 E0= -.20110128E+04  d E =-.201102E+04  mag=    -2.5822
   2 F= -.20106773E+04 E0= -.20106722E+04  d E =-.201068E+04  mag=    -3.3692
   3 F= -.20111480E+04 E0= -.20111420E+04  d E =-.201115E+04  mag=    -3.2264
   4 F= -.20111467E+04 E0= -.20111407E+04  d E =-.201115E+04  mag=    -3.3021
   5 F= -.20105144E+04 E0= -.20105083E+04  d E =-.201051E+04  mag=    -3.6158
   6 F= -.20111029E+04 E0= -.20110967E+04  d E =-.201110E+04  mag=    -3.3868
   7 F= -.20111539E+04 E0= -.20111481E+04  d E =-.201115E+04  mag=    -3.3488
   8 F= -.20111672E+04 E0= -.20111613E+04  d E =-.201117E+04  mag=    -3.3570
   9 F= -.20110259E+04 E0= -.20110203E+04  d E =-.201103E+04  mag=    -3.5922
  10 F= -.20111593E+04 E0= -.20111537E+04  d E =-.201116E+04  mag=    -3.5420
  11 F= -.20111739E+04 E0= -.20111685E+04  d E =-.201117E+04  mag=    -3.5624
  12 F= -.20104097E+04 E0= -.20104053E+04  d E =-.201041E+04  mag=    -3.8633
  13 F= -.20111194E+04 E0= -.20111143E+04  d E =-.201112E+04  mag=    -3.5766
  14 F= -.20111772E+04 E0= -.20111720E+04  d E =-.201118E+04  mag=    -3.5047
  15 F= -.20111841E+04 E0= -.20111787E+04  d E =-.201118E+04  mag=    -3.3653
  16 F= -.20111348E+04 E0= -.20111295E+04  d E =-.201113E+04  mag=    -3.3276
  17 F= -.20111800E+04 E0= -.20111748E+04  d E =-.201118E+04  mag=    -3.3607
  18 F= -.20111902E+04 E0= -.20111849E+04  d E =-.201119E+04  mag=    -3.4580
  19 F= -.20109926E+04 E0= -.20109877E+04  d E =-.201099E+04  mag=    -3.9945
  20 F= -.20111690E+04 E0= -.20111638E+04  d E =-.201117E+04  mag=    -4.0000
  21 F= -.20111910E+04 E0= -.20111860E+04  d E =-.201119E+04  mag=    -4.0000
  22 F= -.20111940E+04 E0= -.20111893E+04  d E =-.201119E+04  mag=    -4.0000
  23 F= -.20109923E+04 E0= -.20109874E+04  d E =-.201099E+04  mag=    -4.0000
  24 F= -.20111590E+04 E0= -.20111539E+04  d E =-.201116E+04  mag=    -3.9997
  25 F= -.20111822E+04 E0= -.20111772E+04  d E =-.201118E+04  mag=    -3.9998
   1 F= -.20111857E+04 E0= -.20111811E+04  d E =-.916223E-02  mag=    -3.9999

       N       E                     dE             d eps       ncg     rms          rms(c)
DAV:   1    -0.201118584597E+04   -0.20112E+04   -0.62004E-04  1440   0.958E-01    0.515E-01
DAV:   2    -0.201118574000E+04    0.10597E-03   -0.63892E-04  1470   0.953E-02    0.476E-01
DAV:   3    -0.201118565210E+04    0.87900E-04   -0.34650E-04  1440   0.688E-02
   1 F= -.20111857E+04 E0= -.20111811E+04  d E =-.916223E-02  mag=    -3.9999

  free  energy   TOTEN  =     -2011.18565210 eV
  energy  without entropy=    -2011.17648987  energy(sigma->0) =    -2011.18107099
```

It started from PET-OMat's structure, with the bonds round one or two ions bent to hold the extra charge, slightly shaken. In 27 steps F fell by 0.66 eV, E0 ended at −2011.1811 eV, and the largest force ended at 0.241 eV/Å. The cell's moment is −4.00 μB, against −4.00 without the defect. The relaxation and the second sampling of k took 252 min of wall time on 60 CPU cores.

Its atoms are F 1 to 96, Cd 97, Yb 98 to 116 and Tl 117 to 128. These are the relaxed atoms nearest to the defect, and any others that moved far, with the moments that VASP found in their spheres.

| Atom | From the defect (Å) | Offset x, y, z (Å) | Moved (Å) | Moment (μB) |
|---|---|---|---|---|
| Cd97 (the defect's) | 0.00 | 0.00 0.00 0.00 | 0.03 | 0.00 |
| F14 | 2.29 | −0.71 −0.01 2.17 | 0.16 | −0.18 |
| F8 | 2.30 | −2.10 0.01 −0.93 | 0.13 | −0.05 |
| F28 | 2.31 | 0.41 −1.32 −1.85 | 0.08 | −0.03 |
| F5 | 2.32 | 0.42 1.32 −1.85 | 0.09 | −0.02 |
| F70 | 2.33 | 1.42 −1.32 1.30 | 0.06 | −0.06 |
| F23 | 2.34 | 1.43 1.32 1.30 | 0.07 | −0.05 |
| F42 | 2.37 | −0.89 −2.19 0.20 | 0.07 | −0.03 |
| F21 | 2.39 | −0.91 2.20 0.19 | 0.07 | −0.03 |
| F11 | 2.73 | 2.56 0.00 −0.95 | 0.12 | 0.00 |
| Tl120 | 3.52 | 1.82 0.00 −3.01 | 0.02 | 0.00 |
| Tl121 | 3.57 | 1.84 0.00 3.05 | 0.03 | 0.00 |
| F40 | 3.62 | −3.13 −1.30 1.26 | 0.03 | −0.01 |
| F17 | 3.62 | −3.14 1.31 1.25 | 0.02 | 0.00 |

VASP's levels round the last filled one were these, in eV.

```
 spin component 1
 k-point     1 :       0.2300    0.0200   -0.2500
  band No.  band energies     occupation
    641      -0.8146      1.00000
    642      -0.8015      1.00000
    643      -0.7890      1.00000
    644      -0.7713      0.99975
    645      -0.7537      0.98742
    646      -0.7326      0.77155
    647      -0.7121      0.24130
    648       3.0751      0.00000
    649       3.3143      0.00000
    650       3.5390      0.00000
    651       3.6333      0.00000
    652       3.8062      0.00000
 spin component 2
 k-point     1 :       0.2300    0.0200   -0.2500
  band No.  band energies     occupation
    645      -0.8477      1.00000
    646      -0.8406      1.00000
    647      -0.8235      1.00000
    648      -0.8152      1.00000
    649      -0.8059      1.00000
    650      -0.7789      0.99997
    651       3.0657      0.00000
    652       3.3107      0.00000
    653       3.5260      0.00000
    654       3.6336      0.00000
    655       3.7879      0.00000
    656       3.7981      0.00000
```

The mean potential at the atoms differs from the perfect cell's so that +0.037 eV is added to each, and the perfect cell's highest filled level, −0.739 eV, is taken away. The shares are from VASP's projections on the atoms.

| Spin | Band | Level (eV) | Filling | Atoms spanned | Largest shares |
|---|---|---|---|---|---|
| up | 646 | 0.04 | 0.77 | 19.4 | F8 13%, F42 10%, F21 10% |
| up | 647 | 0.06 | 0.24 | 12 | F14 24%, F70 8%, F30 7% |
| down | 650 | 0.00 | 1.00 | 24.6 | F67 11%, F12 10%, F36 6% |
| down | 651 | 3.84 | 0.00 | 30.4 | Tl119 9%, Tl118 6%, Tl127 6% |

The orbital that holds the hole, or part of it, spans 19.4 atoms and lies near the valence band's edge, so the hole has gone to the band. From this start the defect doesn't localise that carrier, so this isn't counted as a charge state of its own. The carrier is taken as free, which leaves out any weaker binding.

##### Charge −1

VASP printed this energy after each step of the relaxation, in eV, and then these last iterations.

```
   1 F= -.20111999E+04 E0= -.20111999E+04  d E =-.109475E-41  mag=    -3.0000
   1 F= -.20117872E+04 E0= -.20117872E+04  d E =-.201179E+04  mag=    -3.0000
   2 F= -.20118713E+04 E0= -.20118713E+04  d E =-.201187E+04  mag=    -3.0000
   3 F= -.20118763E+04 E0= -.20118763E+04  d E =-.201188E+04  mag=    -3.0000
   4 F= -.20118812E+04 E0= -.20118812E+04  d E =-.201188E+04  mag=    -3.0000
   5 F= -.20115462E+04 E0= -.20115462E+04  d E =-.201155E+04  mag=    -3.0000
   6 F= -.20118858E+04 E0= -.20118858E+04  d E =-.201189E+04  mag=    -3.0000
   7 F= -.20118972E+04 E0= -.20118972E+04  d E =-.201190E+04  mag=    -3.0000
   8 F= -.20113300E+04 E0= -.20113300E+04  d E =-.201133E+04  mag=    -3.0000
   9 F= -.20118813E+04 E0= -.20118813E+04  d E =-.201188E+04  mag=    -3.0000
  10 F= -.20119109E+04 E0= -.20119109E+04  d E =-.201191E+04  mag=    -3.0000
  11 F= -.20118668E+04 E0= -.20118668E+04  d E =-.201187E+04  mag=    -3.0000
  12 F= -.20119105E+04 E0= -.20119105E+04  d E =-.201191E+04  mag=    -3.0000
  13 F= -.20119173E+04 E0= -.20119173E+04  d E =-.201192E+04  mag=    -3.0000
  14 F= -.20116963E+04 E0= -.20116963E+04  d E =-.201170E+04  mag=    -3.0000
  15 F= -.20118786E+04 E0= -.20118786E+04  d E =-.201188E+04  mag=    -3.0000
  16 F= -.20119131E+04 E0= -.20119131E+04  d E =-.201191E+04  mag=    -3.0000
  17 F= -.20119191E+04 E0= -.20119191E+04  d E =-.201192E+04  mag=    -3.0000
  18 F= -.20117917E+04 E0= -.20117917E+04  d E =-.201179E+04  mag=    -3.0000
  19 F= -.20119041E+04 E0= -.20119041E+04  d E =-.201190E+04  mag=    -3.0000
  20 F= -.20119169E+04 E0= -.20119169E+04  d E =-.201192E+04  mag=    -3.0000
   1 F= -.20119181E+04 E0= -.20119181E+04  d E =-.730447E-70  mag=    -3.0000

       N       E                     dE             d eps       ncg     rms          rms(c)
DAV:   1    -0.201191811318E+04   -0.20119E+04   -0.70842E-05  1440   0.147E-01    0.744E-02
DAV:   2    -0.201191811984E+04   -0.66621E-05   -0.65906E-05  1440   0.339E-02    0.889E-02
DAV:   3    -0.201191812433E+04   -0.44929E-05   -0.43026E-05  1440   0.239E-02
   1 F= -.20119181E+04 E0= -.20119181E+04  d E =-.730447E-70  mag=    -3.0000

  free  energy   TOTEN  =     -2011.91812433 eV
  energy  without entropy=    -2011.91812433  energy(sigma->0) =    -2011.91812433
```

At this charge every ion could keep its nominal one. It started from the perfect crystal's positions, slightly shaken. In 22 steps F fell by 0.72 eV, E0 ended at −2011.9181 eV, and the largest force ended at 0.102 eV/Å. The cell's moment is −3.00 μB, against −4.00 without the defect. The relaxation and the second sampling of k took 283 min of wall time on 60 CPU cores.

Its atoms are F 1 to 96, Cd 97, Yb 98 to 116 and Tl 117 to 128. These are the relaxed atoms nearest to the defect, and any others that moved far, with the moments that VASP found in their spheres.

| Atom | From the defect (Å) | Offset x, y, z (Å) | Moved (Å) | Moment (μB) |
|---|---|---|---|---|
| Cd97 (the defect's) | 0.00 | 0.00 0.00 0.00 | 0.03 | 0.00 |
| F14 | 2.24 | −0.65 0.00 2.15 | 0.16 | 0.00 |
| F8 | 2.30 | −2.09 0.00 −0.95 | 0.16 | 0.00 |
| F5 | 2.32 | 0.44 1.31 −1.86 | 0.07 | 0.00 |
| F28 | 2.33 | 0.45 −1.31 −1.87 | 0.07 | 0.00 |
| F23 | 2.35 | 1.49 1.32 1.24 | 0.08 | 0.00 |
| F70 | 2.35 | 1.49 −1.33 1.25 | 0.07 | 0.00 |
| F42 | 2.37 | −0.87 −2.20 0.17 | 0.08 | 0.00 |
| F21 | 2.38 | −0.87 2.20 0.18 | 0.08 | 0.00 |
| F11 | 2.79 | 2.61 0.00 −0.98 | 0.13 | 0.00 |
| Tl121 | 3.51 | 1.84 0.00 2.99 | 0.09 | 0.00 |
| Tl120 | 3.54 | 1.85 0.00 −3.02 | 0.04 | 0.00 |
| F40 | 3.58 | −3.10 −1.30 1.24 | 0.02 | 0.00 |
| F17 | 3.59 | −3.10 1.30 1.24 | 0.03 | 0.00 |

VASP's levels round the last filled one were these, in eV.

```
 spin component 1
 k-point     1 :       0.2300    0.0200   -0.2500
  band No.  band energies     occupation
    642      -0.7804      1.00000
    643      -0.7718      1.00000
    644      -0.7523      1.00000
    645      -0.7297      1.00000
    646      -0.7141      1.00000
    647      -0.6630      1.00000
    648       3.0764      0.00000
    649       3.3128      0.00000
    650       3.5401      0.00000
    651       3.6162      0.00000
    652       3.7571      0.00000
    653       3.7740      0.00000
 spin component 2
 k-point     1 :       0.2300    0.0200   -0.2500
  band No.  band energies     occupation
    645      -0.7808      1.00000
    646      -0.7709      1.00000
    647      -0.7538      1.00000
    648      -0.7298      1.00000
    649      -0.7177      1.00000
    650      -0.6608      1.00000
    651       3.0746      0.00000
    652       3.3095      0.00000
    653       3.5385      0.00000
    654       3.6191      0.00000
    655       3.8071      0.00000
    656       3.8284      0.00000
```

The mean potential at the atoms differs from the perfect cell's so that +0.012 eV is added to each, and the perfect cell's highest filled level, −0.739 eV, is taken away. The shares are from VASP's projections on the atoms.

| Spin | Band | Level (eV) | Filling | Atoms spanned | Largest shares |
|---|---|---|---|---|---|
| up | 647 | 0.09 | 1.00 | 7.2 | F14 33%, F23 10%, F70 9% |
| up | 648 | 3.83 | 0.00 | 33.2 | Tl119 7%, Tl128 6%, Tl122 6% |
| down | 650 | 0.09 | 1.00 | 7.3 | F14 32%, F23 9%, F70 9% |
| down | 651 | 3.83 | 0.00 | 33.1 | Tl119 7%, Tl128 6%, Tl122 6% |

VASP's potentials at the atoms were these, in eV.

```
       1 -81.3860       2 -80.7752       3 -81.1303       4 -81.2512       5 -80.8893
       6 -81.1771       7 -80.7935       8 -80.8496       9 -81.0708      10 -81.4727
      11 -81.0363      12 -80.7898      13 -81.2720      14 -80.6773      15 -81.1604
      16 -81.3615      17 -81.3430      18 -81.0218      19 -80.7247      20 -81.2336
      21 -80.7119      22 -81.3278      23 -80.9280      24 -81.1770      25 -81.4635
      26 -80.8413      27 -81.0392      28 -80.9053      29 -81.2502      30 -81.0896
      31 -80.7705      32 -80.9363      33 -81.0963      34 -81.3943      35 -81.1901
      36 -80.8038      37 -81.1026      38 -80.9045      39 -81.1558      40 -81.3441
      41 -81.3382      42 -80.7260      43 -80.7832      44 -81.1204      45 -81.1219
      46 -81.3043      47 -81.2984      48 -81.1248      49 -81.4259      50 -80.8094
      51 -81.1848      52 -81.2339      53 -81.2724      54 -81.0662      55 -80.8142
      56 -80.9951      57 -81.1599      58 -81.4519      59 -81.1530      60 -80.7282
      61 -81.2318      62 -80.9414      63 -81.1852      64 -81.3394      65 -81.4288
      66 -81.1167      67 -80.8029      68 -81.0334      69 -81.0885      70 -80.9296
      71 -81.2881      72 -81.1335      73 -81.4764      74 -80.8018      75 -81.2089
      76 -81.2870      77 -81.2447      78 -81.1138      79 -80.8046      80 -80.9978
      81 -81.1190      82 -81.4216      83 -81.2932      84 -80.7586      85 -81.1720
      86 -80.9164      87 -81.1380      88 -81.4186      89 -81.3622      90 -81.0843
      91 -80.7854      92 -81.1900      93 -81.0253      94 -81.2829      95 -81.3180
      96 -81.1502      97 -42.8960      98 -42.5676      99 -42.4580     100 -42.5076
     101 -42.5786     102 -42.4584     103 -42.5102     104 -42.4823     105 -42.6368
     106 -42.5848     107 -42.5045     108 -42.5515     109 -42.5667     110 -42.6255
     111 -42.5092     112 -42.5582     113 -42.5670     114 -42.5956     115 -42.6218
     116 -42.4893     117 -92.6184     118 -92.6348     119 -92.6885     120 -92.5042
     121 -92.5336     122 -92.7255     123 -92.6719     124 -92.6866     125 -92.6748
     126 -92.6789     127 -92.6943     128 -92.7181
```

The point-charge model gives +0.105 eV for the images. Beyond 6.07 Å the 47 far atoms' potentials differ from the model's by +0.019 V, with a scatter of 0.037 V. So E_corr = 0.105 − (−1)(0.019) = +0.125 eV.

E_defect − E_perfect = −2011.9181 − (−2036.5946) = 24.676 eV.

With the second sampling of k the same atoms gave this.

```
   1 F= -.20118524E+04 E0= -.20118524E+04  d E =-.877862E-14  mag=    -5.0000
```

There the difference is −2011.8524 − (−2036.5820) = 24.730 eV. The error bar is √(0.053² + 0.066² + 0.007²), which is rounded to 0.09 eV.

Against the pure elements, with E_F = 0, E_f = 24.676 + (0.125) + (−34.050) − (−19.718) + (−1)(−0.710) = 11.18 ± 0.09 eV. It becomes 11.18 + (−17.56) − (−7.45) = 1.07 eV when F-rich and 11.18 + (−11.85) − (−3.65) = 2.97 eV when F-poor.

##### Its transition levels

Only charge −1 counts as a state of its own, so no level is found.

#### The Zr-on-Yb substitute, on site Yb1

##### Charge +1

VASP printed this energy after each step of the relaxation, in eV, and then these last iterations.

```
   1 F= -.20266635E+04 E0= -.20266635E+04  d E =-.234225E-47  mag=    -9.0000
   1 F= -.20277213E+04 E0= -.20277213E+04  d E =-.202772E+04  mag=    -9.0000
   2 F= -.20278233E+04 E0= -.20278233E+04  d E =-.202782E+04  mag=    -9.0000
   3 F= -.20278301E+04 E0= -.20278301E+04  d E =-.202783E+04  mag=    -9.0000
   4 F= -.20277956E+04 E0= -.20277956E+04  d E =-.202780E+04  mag=    -9.0000
   5 F= -.20278361E+04 E0= -.20278361E+04  d E =-.202784E+04  mag=    -9.0000
   6 F= -.20278419E+04 E0= -.20278419E+04  d E =-.202784E+04  mag=    -9.0000
   7 F= -.20278508E+04 E0= -.20278508E+04  d E =-.202785E+04  mag=    -9.0000
   8 F= -.20275893E+04 E0= -.20275893E+04  d E =-.202759E+04  mag=    -9.0000
   9 F= -.20278481E+04 E0= -.20278481E+04  d E =-.202785E+04  mag=    -9.0000
  10 F= -.20278421E+04 E0= -.20278421E+04  d E =-.202784E+04  mag=    -9.0000
  11 F= -.20276959E+04 E0= -.20276959E+04  d E =-.202770E+04  mag=    -9.0000
  12 F= -.20278351E+04 E0= -.20278351E+04  d E =-.202784E+04  mag=    -9.0000
  13 F= -.20278384E+04 E0= -.20278384E+04  d E =-.202784E+04  mag=    -9.0000
  14 F= -.20275503E+04 E0= -.20275503E+04  d E =-.202755E+04  mag=    -9.0000
   1 F= -.20278412E+04 E0= -.20278412E+04  d E =-.140406E-25  mag=    -9.0000

       N       E                     dE             d eps       ncg     rms          rms(c)
DAV:   1    -0.202784111833E+04   -0.20278E+04   -0.34441E-03  1830   0.321E-01    0.223E-01
DAV:   2    -0.202784119707E+04   -0.78737E-04   -0.80767E-04  1470   0.125E-01    0.259E-01
DAV:   3    -0.202784123487E+04   -0.37797E-04   -0.37110E-04  1440   0.815E-02
   1 F= -.20278412E+04 E0= -.20278412E+04  d E =-.140406E-25  mag=    -9.0000

  free  energy   TOTEN  =     -2027.84123487 eV
  energy  without entropy=    -2027.84123487  energy(sigma->0) =    -2027.84123487
```

At this charge every ion could keep its nominal one. It started from the perfect crystal's positions, slightly shaken. In 16 steps F fell by 1.18 eV, E0 ended at −2027.8412 eV, and the largest force ended at 0.155 eV/Å. The cell's moment is −9.00 μB, against −4.00 without the defect. The relaxation and the second sampling of k took 362 min of wall time on 60 CPU cores.

Its atoms are F 1 to 96, Zr 97, Yb 98 to 116 and Tl 117 to 128. These are the relaxed atoms nearest to the defect, and any others that moved far, with the moments that VASP found in their spheres.

| Atom | From the defect (Å) | Offset x, y, z (Å) | Moved (Å) | Moment (μB) |
|---|---|---|---|---|
| Zr97 (the defect's) | 0.00 | 0.00 0.00 0.00 | 0.02 | 0.00 |
| F43 | 2.06 | 0.85 −0.02 −1.87 | 0.18 | 0.00 |
| F50 | 2.07 | 1.82 −0.01 0.99 | 0.14 | 0.00 |
| F39 | 2.13 | −0.46 −1.20 1.69 | 0.11 | 0.00 |
| F20 | 2.13 | −1.33 1.18 −1.18 | 0.10 | 0.00 |
| F18 | 2.15 | −0.43 1.23 1.71 | 0.10 | 0.00 |
| F9 | 2.15 | −1.34 −1.21 −1.18 | 0.09 | 0.00 |
| F4 | 2.19 | 0.83 2.02 −0.19 | 0.09 | 0.00 |
| F49 | 2.22 | 0.83 −2.05 −0.20 | 0.09 | 0.00 |
| F7 | 2.78 | −2.59 −0.01 1.00 | 0.01 | 0.00 |
| Yb99 | 3.58 | −1.86 −0.01 3.06 | 0.04 | 0.98 |
| Yb101 | 3.59 | −1.87 −0.03 −3.07 | 0.06 | −0.98 |
| F30 | 3.63 | 3.19 1.22 −1.21 | 0.04 | 0.00 |
| F51 | 3.65 | 3.20 −1.26 −1.22 | 0.03 | 0.00 |

VASP's levels round the last filled one were these, in eV.

```
 spin component 1
 k-point     1 :       0.2300    0.0200   -0.2500
  band No.  band energies     occupation
    638      -0.6938      1.00000
    639      -0.6897      1.00000
    640      -0.6738      1.00000
    641      -0.6516      1.00000
    642      -0.6403      1.00000
    643      -0.6131      1.00000
    644       3.1893      0.00000
    645       3.4080      0.00000
    646       3.6276      0.00000
    647       3.7148      0.00000
    648       3.8692      0.00000
    649       3.8782      0.00000
 spin component 2
 k-point     1 :       0.2300    0.0200   -0.2500
  band No.  band energies     occupation
    647      -0.7045      1.00000
    648      -0.6946      1.00000
    649      -0.6775      1.00000
    650      -0.6579      1.00000
    651      -0.6412      1.00000
    652      -0.6179      1.00000
    653       3.1911      0.00000
    654       3.4128      0.00000
    655       3.6387      0.00000
    656       3.7244      0.00000
    657       3.8929      0.00000
    658       3.9913      0.00000
```

The mean potential at the atoms differs from the perfect cell's so that −0.085 eV is added to each, and the perfect cell's highest filled level, −0.739 eV, is taken away. The shares are from VASP's projections on the atoms.

| Spin | Band | Level (eV) | Filling | Atoms spanned | Largest shares |
|---|---|---|---|---|---|
| up | 643 | 0.04 | 1.00 | 22.7 | F31 15%, F2 8%, F42 4% |
| up | 644 | 3.84 | 0.00 | 33 | Tl122 7%, Tl125 6%, Tl119 6% |
| down | 652 | 0.04 | 1.00 | 23.7 | F31 15%, F2 7%, F32 4% |
| down | 653 | 3.85 | 0.00 | 32.1 | Tl122 7%, Tl125 7%, Tl119 6% |

VASP's potentials at the atoms were these, in eV.

```
       1 -81.2380       2 -80.6113       3 -80.9701       4 -81.3854       5 -81.0839
       6 -80.9612       7 -80.7066       8 -80.8081       9 -81.4494      10 -81.3047
      11 -81.0733      12 -80.6512      13 -81.1105      14 -80.7780      15 -81.0313
      16 -81.2263      17 -81.2207      18 -81.4749      19 -80.7119      20 -81.4847
      21 -80.8436      22 -81.1814      23 -81.1558      24 -80.9914      25 -81.2907
      26 -80.7121      27 -80.9704      28 -81.1156      29 -81.0278      30 -80.9375
      31 -80.5286      32 -80.7646      33 -81.0054      34 -81.2797      35 -80.9993
      36 -80.6170      37 -81.0754      38 -80.7927      39 -81.5995      40 -81.2100
      41 -81.2469      42 -80.9092      43 -81.3272      44 -81.0255      45 -80.8967
      46 -81.1342      47 -81.1336      48 -81.0144      49 -81.5144      50 -81.3281
      51 -80.9940      52 -81.0264      53 -81.1107      54 -80.9708      55 -80.7151
      56 -80.8716      57 -80.9266      58 -81.3411      59 -81.0617      60 -80.6754
      61 -81.0585      62 -80.7929      63 -81.0160      64 -81.1872      65 -81.2251
      66 -80.8357      67 -80.5787      68 -80.9492      69 -80.8789      70 -81.0772
      71 -81.0830      72 -81.0400      73 -81.3283      74 -80.5942      75 -81.0251
      76 -81.0212      77 -81.1583      78 -80.9318      79 -80.6592      80 -80.8291
      81 -80.9027      82 -81.4034      83 -81.1843      84 -80.6205      85 -81.0987
      86 -80.7762      87 -80.9578      88 -81.2205      89 -81.1691      90 -80.8839
      91 -80.6001      92 -80.9548      93 -80.9054      94 -81.1143      95 -81.1464
      96 -81.0257      97 -87.9695      98 -42.3585      99 -42.5075     100 -42.4073
     101 -42.5218     102 -42.3716     103 -42.3621     104 -42.4930     105 -42.4124
     106 -42.4804     107 -42.3364     108 -42.3659     109 -42.3548     110 -42.4698
     111 -42.3831     112 -42.3715     113 -42.4181     114 -42.3829     115 -42.5296
     116 -42.3859     117 -92.5139     118 -92.4761     119 -92.5089     120 -92.5020
     121 -92.4413     122 -92.5714     123 -92.4398     124 -92.5122     125 -92.5974
     126 -92.4334     127 -92.5170     128 -92.4983
```

The point-charge model gives +0.105 eV for the images. Beyond 6.07 Å the 49 far atoms' potentials differ from the model's by −0.104 V, with a scatter of 0.034 V. So E_corr = 0.105 − (+1)(−0.104) = +0.209 eV.

E_defect − E_perfect = −2027.8412 − (−2036.5946) = 8.753 eV.

With the second sampling of k the same atoms gave this.

```
   1 F= -.20278070E+04 E0= -.20278070E+04  d E =-.472338E-25  mag=    -9.0000
```

There the difference is −2027.8070 − (−2036.5820) = 8.775 eV. The error bar is √(0.022² + 0.064² + 0.016²), which is rounded to 0.07 eV.

Against the pure elements, with E_F = 0, E_f = 8.753 + (0.209) + (−34.050) − (−22.533) + (+1)(−0.710) = −3.26 ± 0.07 eV. It becomes −3.26 + (−17.56) − (−20.28) = −0.55 eV when F-rich and −3.26 + (−11.85) − (−12.67) = −2.45 eV when F-poor.

##### Charge 0

VASP printed this energy after each step of the relaxation, in eV, and then these last iterations.

```
   1 F= -.20231815E+04 E0= -.20231812E+04  d E =-.490857E-03  mag=    -2.0118
   1 F= -.20245752E+04 E0= -.20245750E+04  d E =-.202458E+04  mag=    -2.0109
   2 F= -.20246450E+04 E0= -.20246448E+04  d E =-.202465E+04  mag=    -2.0102
   3 F= -.20246772E+04 E0= -.20246770E+04  d E =-.202468E+04  mag=    -2.0101
   4 F= -.20246780E+04 E0= -.20246778E+04  d E =-.202468E+04  mag=    -2.0097
   5 F= -.20246781E+04 E0= -.20246779E+04  d E =-.202468E+04  mag=    -2.0095
   6 F= -.20245657E+04 E0= -.20245655E+04  d E =-.202457E+04  mag=    -2.0079
   7 F= -.20246791E+04 E0= -.20246789E+04  d E =-.202468E+04  mag=    -2.0090
   8 F= -.20246664E+04 E0= -.20246663E+04  d E =-.202467E+04  mag=    -2.0085
   9 F= -.20246878E+04 E0= -.20246876E+04  d E =-.202469E+04  mag=    -2.0088
  10 F= -.20242586E+04 E0= -.20242584E+04  d E =-.202426E+04  mag=    -2.0092
  11 F= -.20246749E+04 E0= -.20246747E+04  d E =-.202467E+04  mag=    -2.0095
  12 F= -.20246862E+04 E0= -.20246860E+04  d E =-.202469E+04  mag=    -2.0093
  13 F= -.20242161E+04 E0= -.20242160E+04  d E =-.202422E+04  mag=    -2.0037
  14 F= -.20246513E+04 E0= -.20246512E+04  d E =-.202465E+04  mag=    -2.0076
  15 F= -.20246907E+04 E0= -.20246905E+04  d E =-.202469E+04  mag=    -2.0084
  16 F= -.20246911E+04 E0= -.20246909E+04  d E =-.202469E+04  mag=    -2.0083
   1 F= -.20246922E+04 E0= -.20246920E+04  d E =-.343236E-03  mag=    -2.0082

       N       E                     dE             d eps       ncg     rms          rms(c)
DAV:   1    -0.202469214398E+04   -0.20247E+04   -0.35254E-04  1425   0.303E-01    0.859E-02
DAV:   2    -0.202469218732E+04   -0.43338E-04   -0.42792E-04  1440   0.866E-02    0.981E-02
DAV:   3    -0.202469220411E+04   -0.16792E-04   -0.16135E-04  1440   0.524E-02
   1 F= -.20246922E+04 E0= -.20246920E+04  d E =-.343236E-03  mag=    -2.0082

  free  energy   TOTEN  =     -2024.69220411 eV
  energy  without entropy=    -2024.69186087  energy(sigma->0) =    -2024.69203249
```

It started from PET-OMat's structure, with the bonds round one or two ions bent to hold the extra charge, slightly shaken. In 18 steps F fell by 1.51 eV, E0 ended at −2024.6920 eV, and the largest force ended at 0.180 eV/Å. The cell's moment is −2.01 μB, against −4.00 without the defect. The relaxation and the second sampling of k took 211 min of wall time on 60 CPU cores.

Its atoms are F 1 to 96, Zr 97, Yb 98 to 116 and Tl 117 to 128. These are the relaxed atoms nearest to the defect, and any others that moved far, with the moments that VASP found in their spheres.

| Atom | From the defect (Å) | Offset x, y, z (Å) | Moved (Å) | Moment (μB) |
|---|---|---|---|---|
| Zr97 (the defect's) | 0.00 | 0.00 0.00 0.00 | 0.01 | 0.00 |
| F43 | 2.05 | 0.85 −0.02 −1.86 | 0.19 | 0.00 |
| F50 | 2.07 | 1.82 −0.02 0.98 | 0.13 | 0.00 |
| F39 | 2.12 | −0.47 −1.19 1.69 | 0.13 | 0.01 |
| F20 | 2.13 | −1.33 1.17 −1.18 | 0.10 | 0.00 |
| F9 | 2.13 | −1.32 −1.20 −1.16 | 0.11 | 0.00 |
| F18 | 2.14 | −0.44 1.22 1.70 | 0.11 | 0.00 |
| F4 | 2.19 | 0.83 2.02 −0.18 | 0.09 | 0.00 |
| F49 | 2.21 | 0.84 −2.04 −0.20 | 0.10 | 0.01 |
| F7 | 2.79 | −2.61 0.00 0.99 | 0.02 | 0.00 |
| Yb99 | 3.58 | −1.87 −0.01 3.05 | 0.03 | −0.98 |
| Yb101 | 3.59 | −1.88 −0.03 −3.05 | 0.06 | −0.98 |
| F30 | 3.64 | 3.20 1.23 −1.21 | 0.04 | 0.00 |
| F51 | 3.65 | 3.20 −1.25 −1.22 | 0.04 | 0.00 |

VASP's levels round the last filled one were these, in eV.

```
 spin component 1
 k-point     1 :       0.2300    0.0200   -0.2500
  band No.  band energies     occupation
    642      -0.6957      1.00000
    643      -0.6678      1.00000
    644      -0.6597      1.00000
    645      -0.6447      1.00000
    646      -0.6227      1.00000
    647       3.0850      0.99589
    648       3.3108      0.00000
    649       3.5182      0.00000
    650       3.6256      0.00000
    651       3.8546      0.00000
    652       3.8846      0.00000
    653       3.9040      0.00000
 spin component 2
 k-point     1 :       0.2300    0.0200   -0.2500
  band No.  band energies     occupation
    644      -0.7050      1.00000
    645      -0.6941      1.00000
    646      -0.6643      1.00000
    647      -0.6560      1.00000
    648      -0.6379      1.00000
    649      -0.6195      1.00000
    650       3.1598      0.00411
    651       3.3844      0.00000
    652       3.6002      0.00000
    653       3.6880      0.00000
    654       3.8837      0.00000
    655       3.8908      0.00000
```

The mean potential at the atoms differs from the perfect cell's so that −0.098 eV is added to each, and the perfect cell's highest filled level, −0.739 eV, is taken away. The shares are from VASP's projections on the atoms.

| Spin | Band | Level (eV) | Filling | Atoms spanned | Largest shares |
|---|---|---|---|---|---|
| up | 647 | 3.73 | 1.00 | 30.7 | Tl122 8%, Tl125 8%, Tl121 5% |
| up | 648 | 3.95 | 0.00 | 32.3 | Tl125 8%, Tl122 7%, Tl119 7% |
| down | 649 | 0.02 | 1.00 | 28.2 | F31 8%, F8 8%, F2 7% |
| down | 650 | 3.80 | 0.00 | 32.3 | Tl122 7%, Tl125 7%, Tl119 5% |

The orbital that holds the electron, or part of it, spans 30.7 atoms and lies near the conduction band's edge, so the electron has gone to the band. From this start the defect doesn't localise that carrier, so this isn't counted as a charge state of its own. The carrier is taken as free, which leaves out any weaker binding.

##### Its transition levels

Only charge +1 counts as a state of its own, so no level is found.

#### The Zr-on-Tl substitute, on site Tl2

##### Charge +1

VASP printed this energy after each step of the relaxation, in eV, and then these last iterations.

```
   1 F= -.20170903E+04 E0= -.20170903E+04  d E =-.808010E-45  mag=    -6.0000
   1 F= -.20183003E+04 E0= -.20183003E+04  d E =-.201830E+04  mag=    -6.0000
   2 F= -.20184161E+04 E0= -.20184161E+04  d E =-.201842E+04  mag=    -6.0000
   3 F= -.20184268E+04 E0= -.20184268E+04  d E =-.201843E+04  mag=    -6.0000
   4 F= -.20184112E+04 E0= -.20184112E+04  d E =-.201841E+04  mag=    -6.0000
   5 F= -.20184275E+04 E0= -.20184275E+04  d E =-.201843E+04  mag=    -6.0000
   6 F= -.20168901E+04 E0= -.20168901E+04  d E =-.201689E+04  mag=    -6.0000
   7 F= -.20184224E+04 E0= -.20184224E+04  d E =-.201842E+04  mag=    -6.0000
   8 F= -.20184417E+04 E0= -.20184417E+04  d E =-.201844E+04  mag=    -6.0000
   9 F= -.20183950E+04 E0= -.20183950E+04  d E =-.201840E+04  mag=    -6.0000
  10 F= -.20184421E+04 E0= -.20184421E+04  d E =-.201844E+04  mag=    -6.0000
  11 F= -.20184483E+04 E0= -.20184483E+04  d E =-.201845E+04  mag=    -6.0000
  12 F= -.20184393E+04 E0= -.20184393E+04  d E =-.201844E+04  mag=    -6.0000
  13 F= -.20184433E+04 E0= -.20184433E+04  d E =-.201844E+04  mag=    -6.0000
  14 F= -.20182252E+04 E0= -.20182252E+04  d E =-.201823E+04  mag=    -6.0000
  15 F= -.20184409E+04 E0= -.20184409E+04  d E =-.201844E+04  mag=    -6.0000
  16 F= -.20184163E+04 E0= -.20184163E+04  d E =-.201842E+04  mag=    -6.0000
  17 F= -.20184487E+04 E0= -.20184487E+04  d E =-.201845E+04  mag=    -6.0000
  18 F= -.20184467E+04 E0= -.20184467E+04  d E =-.201845E+04  mag=    -6.0000
   1 F= -.20184492E+04 E0= -.20184492E+04  d E =-.855839E-36  mag=    -6.0000

       N       E                     dE             d eps       ncg     rms          rms(c)
DAV:   1    -0.201844917422E+04   -0.20184E+04   -0.91604E-05  1350   0.179E-01    0.381E-02
DAV:   2    -0.201844918523E+04   -0.11010E-04   -0.10532E-04  1350   0.465E-02    0.942E-02
DAV:   3    -0.201844919070E+04   -0.54750E-05   -0.50743E-05  1350   0.302E-02
   1 F= -.20184492E+04 E0= -.20184492E+04  d E =-.855839E-36  mag=    -6.0000

  free  energy   TOTEN  =     -2018.44919070 eV
  energy  without entropy=    -2018.44919070  energy(sigma->0) =    -2018.44919070
```

At this charge every ion could keep its nominal one. It started from the perfect crystal's positions, slightly shaken. In 20 steps F fell by 1.36 eV, E0 ended at −2018.4492 eV, and the largest force ended at 0.191 eV/Å. The cell's moment is −6.00 μB, against −4.00 without the defect. The relaxation and the second sampling of k took 121 min of wall time on 60 CPU cores.

Its atoms are F 1 to 96, Zr 97, Yb 98 to 117 and Tl 118 to 128. These are the relaxed atoms nearest to the defect, and any others that moved far, with the moments that VASP found in their spheres.

| Atom | From the defect (Å) | Offset x, y, z (Å) | Moved (Å) | Moment (μB) |
|---|---|---|---|---|
| Zr97 (the defect's) | 0.00 | 0.00 0.00 0.00 | 0.04 | 0.00 |
| F8 | 2.03 | 0.86 0.00 1.84 | 0.23 | 0.00 |
| F13 | 2.06 | 1.82 −0.01 −0.95 | 0.20 | 0.00 |
| F95 | 2.14 | −0.42 1.22 −1.70 | 0.11 | 0.00 |
| F46 | 2.14 | −0.42 −1.23 −1.70 | 0.11 | 0.00 |
| F34 | 2.16 | −1.34 −1.23 1.16 | 0.12 | 0.00 |
| F1 | 2.16 | −1.34 1.22 1.17 | 0.12 | 0.00 |
| F3 | 2.23 | 0.85 2.05 0.19 | 0.13 | 0.00 |
| F44 | 2.23 | 0.85 −2.05 0.20 | 0.13 | 0.00 |
| F86 | 2.67 | −2.50 −0.01 −0.96 | 0.11 | 0.00 |
| Yb116 | 3.56 | −1.85 0.00 −3.04 | 0.03 | −0.98 |
| Tl119 | 3.61 | −1.91 0.00 3.06 | 0.06 | 0.00 |
| F5 | 3.62 | 3.16 1.28 1.20 | 0.04 | 0.00 |
| F28 | 3.62 | 3.17 −1.29 1.20 | 0.04 | 0.00 |

VASP's levels round the last filled one were these, in eV.

```
 spin component 1
 k-point     1 :       0.2300    0.0200   -0.2500
  band No.  band energies     occupation
    645      -0.7844      1.00000
    646      -0.7774      1.00000
    647      -0.7658      1.00000
    648      -0.7471      1.00000
    649      -0.7264      1.00000
    650      -0.6959      1.00000
    651       3.1380      0.00000
    652       3.3276      0.00000
    653       3.5621      0.00000
    654       3.6186      0.00000
    655       3.7435      0.00000
    656       3.7841      0.00000
 spin component 2
 k-point     1 :       0.2300    0.0200   -0.2500
  band No.  band energies     occupation
    651      -0.7874      1.00000
    652      -0.7853      1.00000
    653      -0.7702      1.00000
    654      -0.7499      1.00000
    655      -0.7344      1.00000
    656      -0.7005      1.00000
    657       3.1382      0.00000
    658       3.3242      0.00000
    659       3.5638      0.00000
    660       3.6184      0.00000
    661       3.8467      0.00000
    662       3.8591      0.00000
```

The mean potential at the atoms differs from the perfect cell's so that −0.003 eV is added to each, and the perfect cell's highest filled level, −0.739 eV, is taken away. The shares are from VASP's projections on the atoms.

| Spin | Band | Level (eV) | Filling | Atoms spanned | Largest shares |
|---|---|---|---|---|---|
| up | 650 | 0.04 | 1.00 | 28.4 | F84 9%, F14 7%, F19 6% |
| up | 651 | 3.87 | 0.00 | 29.6 | Tl119 8%, Tl128 8%, Tl125 6% |
| down | 656 | 0.04 | 1.00 | 29 | F84 8%, F43 7%, F19 7% |
| down | 657 | 3.87 | 0.00 | 30 | Tl119 8%, Tl128 7%, Tl125 6% |

VASP's potentials at the atoms were these, in eV.

```
       1 -81.7418       2 -80.7423       3 -81.4054       4 -81.1268       5 -81.2233
       6 -81.0676       7 -80.7486       8 -81.4673       9 -81.0922      10 -81.3642
      11 -81.2126      12 -80.7343      13 -81.5815      14 -80.8104      15 -81.1778
      16 -81.3361      17 -81.2946      18 -80.9942      19 -80.6750      20 -81.0105
      21 -80.9901      22 -81.1711      23 -81.2326      24 -81.0199      25 -81.3413
      26 -80.6850      27 -81.0928      28 -81.2254      29 -81.2020      30 -81.0581
      31 -80.7741      32 -80.9001      33 -81.0567      34 -81.7136      35 -81.1724
      36 -80.7213      37 -81.1360      38 -80.9763      39 -81.0197      40 -81.2929
      41 -81.3886      42 -81.0055      43 -80.6728      44 -81.3805      45 -80.9515
      46 -81.6265      47 -81.1477      48 -81.2318      49 -81.3507      50 -80.7062
      51 -80.9999      52 -81.2029      53 -81.1303      54 -81.0893      55 -80.6908
      56 -80.8802      57 -81.0553      58 -81.3254      59 -81.3513      60 -80.6756
      61 -81.1221      62 -80.9052      63 -81.0362      64 -81.3978      65 -81.2577
      66 -80.9621      67 -80.7631      68 -81.0713      69 -80.9948      70 -81.2312
      71 -81.1783      72 -81.1860      73 -81.3470      74 -80.7389      75 -81.0110
      76 -81.1081      77 -81.1339      78 -81.0643      79 -80.6985      80 -80.9298
      81 -81.0476      82 -81.3379      83 -81.1539      84 -80.6382      85 -81.1767
      86 -81.0146      87 -81.2318      88 -81.2815      89 -81.3404      90 -80.9779
      91 -80.7185      92 -80.9968      93 -80.9822      94 -81.1528      95 -81.6575
      96 -81.0165      97 -88.1043      98 -42.4502      99 -42.5320     100 -42.4535
     101 -42.6203     102 -42.5309     103 -42.5445     104 -42.4998     105 -42.4570
     106 -42.4992     107 -42.5626     108 -42.5007     109 -42.4300     110 -42.5350
     111 -42.5157     112 -42.4525     113 -42.4291     114 -42.4471     115 -42.5654
     116 -42.6573     117 -42.4451     118 -92.5544     119 -92.7689     120 -92.5832
     121 -92.5363     122 -92.7147     123 -92.5637     124 -92.5266     125 -92.5864
     126 -92.5900     127 -92.5340     128 -92.5952
```

The point-charge model gives +0.105 eV for the images. Beyond 6.07 Å the 49 far atoms' potentials differ from the model's by −0.027 V, with a scatter of 0.044 V. So E_corr = 0.105 − (+1)(−0.027) = +0.133 eV.

E_defect − E_perfect = −2018.4492 − (−2036.5946) = 18.145 eV.

With the second sampling of k the same atoms gave this.

```
   1 F= -.20184387E+04 E0= -.20184387E+04  d E =-.215240E-37  mag=    -6.0000
```

There the difference is −2018.4387 − (−2036.5820) = 18.143 eV. The error bar is √(0.002² + 0.070² + 0.006²), which is rounded to 0.07 eV.

Against the pure elements, with E_F = 0, E_f = 18.145 + (0.133) + (−52.815) − (−22.533) + (+1)(−0.710) = −12.71 ± 0.07 eV. It becomes −12.71 + (−8.05) − (−20.28) = −0.49 eV when F-rich and −12.71 + (−2.35) − (−12.67) = −2.39 eV when F-poor.

##### Charge 0

VASP printed this energy after each step of the relaxation, in eV, and then these last iterations.

```
   1 F= -.20144143E+04 E0= -.20144141E+04  d E =-.562452E-03  mag=    -3.0101
   1 F= -.20153180E+04 E0= -.20153178E+04  d E =-.201532E+04  mag=    -3.0103
   2 F= -.20153819E+04 E0= -.20153817E+04  d E =-.201538E+04  mag=    -3.0087
   3 F= -.20153946E+04 E0= -.20153944E+04  d E =-.201539E+04  mag=    -3.0078
   4 F= -.20153690E+04 E0= -.20153690E+04  d E =-.201537E+04  mag=    -3.0035
   5 F= -.20153990E+04 E0= -.20153990E+04  d E =-.201540E+04  mag=    -3.0039
   6 F= -.20154042E+04 E0= -.20154041E+04  d E =-.201540E+04  mag=    -3.0030
   7 F= -.20151983E+04 E0= -.20151983E+04  d E =-.201520E+04  mag=    -3.0000
   8 F= -.20153983E+04 E0= -.20153982E+04  d E =-.201540E+04  mag=    -3.0012
   9 F= -.20153957E+04 E0= -.20153957E+04  d E =-.201540E+04  mag=    -3.0003
  10 F= -.20154008E+04 E0= -.20154008E+04  d E =-.201540E+04  mag=    -3.0001
  11 F= -.20149642E+04 E0= -.20149642E+04  d E =-.201496E+04  mag=    -3.0000
  12 F= -.20153806E+04 E0= -.20153806E+04  d E =-.201538E+04  mag=    -3.0000
   1 F= -.20154028E+04 E0= -.20154028E+04  d E =-.291522E-05  mag=    -3.0000

       N       E                     dE             d eps       ncg     rms          rms(c)
DAV:   1    -0.201540277343E+04   -0.20154E+04   -0.62248E-03  2205   0.228E-01    0.625E-01
DAV:   2    -0.201540282654E+04   -0.53106E-04   -0.63920E-04  1470   0.118E-01    0.632E-01
DAV:   3    -0.201540284997E+04   -0.23434E-04   -0.24182E-04  1440   0.707E-02
   1 F= -.20154028E+04 E0= -.20154028E+04  d E =-.291522E-05  mag=    -3.0000

  free  energy   TOTEN  =     -2015.40284997 eV
  energy  without entropy=    -2015.40284706  energy(sigma->0) =    -2015.40284852
```

It started from PET-OMat's structure, with the bonds round one or two ions bent to hold the extra charge, slightly shaken. In 14 steps F fell by 0.99 eV, E0 ended at −2015.4028 eV, and the largest force ended at 0.438 eV/Å. The cell's moment is −3.00 μB, against −4.00 without the defect. The relaxation and the second sampling of k took 149 min of wall time on 60 CPU cores.

Its atoms are F 1 to 96, Zr 97, Yb 98 to 117 and Tl 118 to 128. These are the relaxed atoms nearest to the defect, and any others that moved far, with the moments that VASP found in their spheres.

| Atom | From the defect (Å) | Offset x, y, z (Å) | Moved (Å) | Moment (μB) |
|---|---|---|---|---|
| Zr97 (the defect's) | 0.00 | 0.00 0.00 0.00 | 0.06 | 0.00 |
| F8 | 2.04 | 0.90 0.00 1.84 | 0.29 | 0.00 |
| F13 | 2.06 | 1.84 0.01 −0.92 | 0.18 | 0.00 |
| F95 | 2.15 | −0.40 1.24 −1.71 | 0.08 | 0.00 |
| F46 | 2.15 | −0.39 −1.24 −1.71 | 0.08 | 0.00 |
| F1 | 2.15 | −1.32 1.24 1.15 | 0.17 | 0.01 |
| F34 | 2.16 | −1.32 −1.26 1.16 | 0.16 | 0.01 |
| F3 | 2.24 | 0.88 2.05 0.21 | 0.12 | 0.00 |
| F44 | 2.24 | 0.88 −2.05 0.20 | 0.12 | 0.00 |
| F86 | 2.62 | −2.45 −0.01 −0.93 | 0.15 | 0.00 |
| Yb116 | 3.54 | −1.83 −0.01 −3.03 | 0.05 | −0.98 |
| Tl119 | 3.64 | −1.91 −0.01 3.10 | 0.05 | 0.18 |
| F5 | 3.65 | 3.18 1.29 1.24 | 0.06 | 0.00 |
| F28 | 3.65 | 3.18 −1.29 1.24 | 0.05 | 0.00 |

VASP's levels round the last filled one were these, in eV.

```
 spin component 1
 k-point     1 :       0.2300    0.0200   -0.2500
  band No.  band energies     occupation
    647      -0.7881      1.00000
    648      -0.7694      1.00000
    649      -0.7540      1.00000
    650      -0.7309      1.00000
    651      -0.7046      1.00000
    652       2.9708      0.99998
    653       3.1964      0.00000
    654       3.4039      0.00000
    655       3.5560      0.00000
    656       3.7596      0.00000
    657       3.7917      0.00000
    658       3.8209      0.00000
 spin component 2
 k-point     1 :       0.2300    0.0200   -0.2500
  band No.  band energies     occupation
    650      -0.7918      1.00000
    651      -0.7843      1.00000
    652      -0.7685      1.00000
    653      -0.7497      1.00000
    654      -0.7297      1.00000
    655      -0.6998      1.00000
    656       3.0858      0.00002
    657       3.2881      0.00000
    658       3.5003      0.00000
    659       3.5872      0.00000
    660       3.8222      0.00000
    661       3.8361      0.00000
```

The mean potential at the atoms differs from the perfect cell's so that −0.018 eV is added to each, and the perfect cell's highest filled level, −0.739 eV, is taken away. The shares are from VASP's projections on the atoms.

| Spin | Band | Level (eV) | Filling | Atoms spanned | Largest shares |
|---|---|---|---|---|---|
| up | 652 | 3.69 | 1.00 | 16.6 | Tl119 19%, Tl127 8%, Tl128 8% |
| up | 653 | 3.92 | 0.00 | 23.6 | Tl119 13%, Tl125 8%, Tl128 6% |
| down | 655 | 0.02 | 1.00 | 22.1 | F84 11%, F14 10%, F43 8% |
| down | 656 | 3.81 | 0.00 | 26.8 | Tl128 10%, Tl119 8%, Tl124 6% |

The orbital that holds the electron, or part of it, spans 16.6 atoms and lies near the conduction band's edge, so the electron has gone to the band. From this start the defect doesn't localise that carrier, so this isn't counted as a charge state of its own. The carrier is taken as free, which leaves out any weaker binding.

##### Its transition levels

Only charge +1 counts as a state of its own, so no level is found.

#### The H interstitial, from void 24

##### Charge +1

VASP printed this energy after each step of the relaxation, in eV, and then these last iterations.

```
   1 F= -.20425194E+04 E0= -.20425194E+04  d E =-.491263E-20  mag=    -4.0000
   1 F= -.20426085E+04 E0= -.20426085E+04  d E =-.204261E+04  mag=    -4.0000
   2 F= -.20426253E+04 E0= -.20426253E+04  d E =-.204263E+04  mag=    -4.0000
   3 F= -.20426379E+04 E0= -.20426379E+04  d E =-.204264E+04  mag=    -4.0000
   4 F= -.20420588E+04 E0= -.20420588E+04  d E =-.204206E+04  mag=    -4.0000
   5 F= -.20426281E+04 E0= -.20426281E+04  d E =-.204263E+04  mag=    -4.0000
   6 F= -.20426433E+04 E0= -.20426433E+04  d E =-.204264E+04  mag=    -4.0000
   7 F= -.20423675E+04 E0= -.20423675E+04  d E =-.204237E+04  mag=    -4.0000
   8 F= -.20426067E+04 E0= -.20426067E+04  d E =-.204261E+04  mag=    -4.0000
   9 F= -.20426415E+04 E0= -.20426415E+04  d E =-.204264E+04  mag=    -4.0000
  10 F= -.20426465E+04 E0= -.20426465E+04  d E =-.204265E+04  mag=    -4.0000
  11 F= -.20424892E+04 E0= -.20424892E+04  d E =-.204249E+04  mag=    -4.0000
  12 F= -.20426185E+04 E0= -.20426185E+04  d E =-.204262E+04  mag=    -4.0000
  13 F= -.20426455E+04 E0= -.20426455E+04  d E =-.204265E+04  mag=    -4.0000
   1 F= -.20426476E+04 E0= -.20426476E+04  d E =-.531035E-20  mag=    -4.0000

       N       E                     dE             d eps       ncg     rms          rms(c)
DAV:   1    -0.204264758214E+04   -0.20426E+04   -0.17585E-04  1440   0.144E-01    0.612E-02
DAV:   2    -0.204264759868E+04   -0.16534E-04   -0.16288E-04  1440   0.612E-02    0.105E-01
DAV:   3    -0.204264760288E+04   -0.42066E-05   -0.45443E-05  1440   0.327E-02
   1 F= -.20426476E+04 E0= -.20426476E+04  d E =-.531035E-20  mag=    -4.0000

  free  energy   TOTEN  =     -2042.64760288 eV
  energy  without entropy=    -2042.64760288  energy(sigma->0) =    -2042.64760288
```

At this charge every ion could keep its nominal one. It started from PET-OMat's structure, slightly shaken. In 15 steps F fell by 0.13 eV, E0 ended at −2042.6476 eV, and the largest force ended at 0.184 eV/Å. The cell's moment is −4.00 μB, against −4.00 without the defect. The relaxation and the second sampling of k took 344 min of wall time on 60 CPU cores.

Its atoms are H 1, F 2 to 97, Yb 98 to 117 and Tl 118 to 129. These are the relaxed atoms nearest to the defect, and any others that moved far, with the moments that VASP found in their spheres.

| Atom | From the defect (Å) | Offset x, y, z (Å) | Moved (Å) | Moment (μB) |
|---|---|---|---|---|
| H1 (the defect's) | 0.00 | 0.00 0.00 0.00 |  | 0.00 |
| F9 | 1.13 | 0.48 0.64 −0.80 | 0.24 | 0.00 |
| F41 | 1.18 | −0.63 −0.47 0.88 | 0.35 | 0.00 |
| F43 | 2.12 | 1.61 −1.37 0.19 | 0.09 | 0.00 |
| F18 | 2.50 | −0.79 2.04 1.21 | 0.06 | 0.00 |
| F35 | 2.51 | −1.74 −0.46 −1.75 | 0.08 | 0.00 |
| Tl120 | 2.58 | −2.44 0.85 0.01 | 0.24 | 0.00 |
| F15 | 2.61 | 1.60 0.78 1.91 | 0.09 | 0.00 |
| Yb101 | 2.74 | 2.62 0.81 0.00 | 0.23 | −0.98 |
| F32 | 2.77 | −0.62 −2.63 −0.61 | 0.04 | 0.00 |
| Yb105 | 3.04 | 0.20 −2.69 1.41 | 0.14 | −0.98 |
| Tl118 | 3.15 | −0.29 0.82 3.02 | 0.04 | 0.00 |
| F45 | 3.17 | 0.52 −1.35 −2.82 | 0.06 | 0.00 |
| Tl119 | 3.18 | −0.37 0.79 −3.05 | 0.07 | 0.00 |

VASP's levels round the last filled one were these, in eV.

```
 spin component 1
 k-point     1 :       0.2300    0.0200   -0.2500
  band No.  band energies     occupation
    647      -0.7570      1.00000
    648      -0.7455      1.00000
    649      -0.7400      1.00000
    650      -0.7158      1.00000
    651      -0.7033      1.00000
    652      -0.6717      1.00000
    653       3.0303      0.00000
    654       3.3010      0.00000
    655       3.4774      0.00000
    656       3.6184      0.00000
    657       3.7317      0.00000
    658       3.8141      0.00000
 spin component 2
 k-point     1 :       0.2300    0.0200   -0.2500
  band No.  band energies     occupation
    651      -0.7634      1.00000
    652      -0.7496      1.00000
    653      -0.7447      1.00000
    654      -0.7158      1.00000
    655      -0.7053      1.00000
    656      -0.6721      1.00000
    657       3.0293      0.00000
    658       3.3047      0.00000
    659       3.4763      0.00000
    660       3.6198      0.00000
    661       3.8168      0.00000
    662       3.8471      0.00000
```

The mean potential at the atoms differs from the perfect cell's so that −0.002 eV is added to each, and the perfect cell's highest filled level, −0.739 eV, is taken away. The shares are from VASP's projections on the atoms.

| Spin | Band | Level (eV) | Filling | Atoms spanned | Largest shares |
|---|---|---|---|---|---|
| up | 652 | 0.07 | 1.00 | 26.1 | F20 13%, F80 8%, F85 4% |
| up | 653 | 3.77 | 0.00 | 23.5 | Tl119 12%, Tl120 11%, Tl123 6% |
| down | 656 | 0.07 | 1.00 | 25.1 | F20 14%, F80 6%, F85 5% |
| down | 657 | 3.77 | 0.00 | 23.3 | Tl119 12%, Tl120 11%, Tl118 6% |

VASP's potentials at the atoms were these, in eV.

```
       1 -39.3059       2 -81.6137       3 -80.7285       4 -81.0959       5 -81.2042
       6 -81.2654       7 -80.9521       8 -80.5467       9 -82.5176      10 -81.0798
      11 -81.4143      12 -81.3643      13 -80.7089      14 -81.1082      15 -80.8716
      16 -81.0602      17 -81.3274      18 -81.3315      19 -80.9474      20 -80.5147
      21 -81.0243      22 -80.8600      23 -81.2423      24 -81.3653      25 -81.0701
      26 -81.3531      27 -80.7222      28 -81.0151      29 -81.1809      30 -81.1397
      31 -81.1968      32 -80.7711      33 -80.9688      34 -80.9740      35 -81.5763
      36 -81.1492      37 -80.7284      38 -81.1618      39 -80.9130      40 -81.0392
      41 -82.5268      42 -81.3277      43 -81.0199      44 -80.6854      45 -81.1095
      46 -80.9427      47 -81.2228      48 -81.2860      49 -81.2835      50 -81.3578
      51 -80.7226      52 -81.1278      53 -81.1660      54 -81.0499      55 -81.0756
      56 -80.7026      57 -80.9543      58 -80.9993      59 -81.3127      60 -81.6035
      61 -80.6901      62 -81.1897      63 -80.8313      64 -81.2381      65 -81.3414
      66 -81.2356      67 -80.9070      68 -80.8198      69 -81.1133      70 -80.9148
      71 -81.3507      72 -81.2136      73 -81.1085      74 -81.3683      75 -80.6899
      76 -81.0321      77 -81.1174      78 -81.1389      79 -80.9527      80 -80.5739
      81 -80.9375      82 -81.1443      83 -81.3757      84 -81.1849      85 -80.5739
      86 -81.4687      87 -80.8212      88 -81.4889      89 -81.2532      90 -81.3049
      91 -80.8608      92 -80.6656      93 -81.0698      94 -80.9224      95 -81.1831
      96 -81.1927      97 -80.9922      98 -42.4643      99 -42.3936     100 -42.4193
     101 -42.6505     102 -42.4562     103 -42.4802     104 -42.5154     105 -42.5480
     106 -42.4840     107 -42.4820     108 -42.4545     109 -42.4823     110 -42.4491
     111 -42.4762     112 -42.4958     113 -42.3768     114 -42.3804     115 -42.4379
     116 -42.4910     117 -42.4300     118 -92.7261     119 -92.8307     120 -92.8848
     121 -92.5973     122 -92.5657     123 -92.5822     124 -92.5070     125 -92.5634
     126 -92.6145     127 -92.5636     128 -92.5815     129 -92.6048
```

The point-charge model gives +0.105 eV for the images. Beyond 6.07 Å the 51 far atoms' potentials differ from the model's by −0.027 V, with a scatter of 0.054 V. So E_corr = 0.105 − (+1)(−0.027) = +0.133 eV.

E_defect − E_perfect = −2042.6476 − (−2036.5946) = −6.053 eV.

With the second sampling of k the same atoms gave this.

```
   1 F= -.20426164E+04 E0= -.20426164E+04  d E =-.618553E-44  mag=    -4.0000
```

There the difference is −2042.6164 − (−2036.5820) = −6.034 eV. The error bar is √(0.019² + 0.077² + 0.005²), which is rounded to 0.08 eV.

Against the pure elements, with E_F = 0, E_f = −6.053 + (0.133) − (−3.410) + (+1)(−0.710) = −3.22 ± 0.08 eV. It becomes −3.22 − (−3.27) = 0.05 eV when F-rich and −3.22 − (−1.37) = −1.85 eV when F-poor.

##### Charge 0

VASP printed this energy after each step of the relaxation, in eV, and then these last iterations.

```
   1 F= -.20391785E+04 E0= -.20391783E+04  d E =-.208947E-03  mag=    -3.0052
   1 F= -.20396174E+04 E0= -.20396174E+04  d E =-.203962E+04  mag=    -3.0015
   2 F= -.20396401E+04 E0= -.20396401E+04  d E =-.203964E+04  mag=    -3.0001
   3 F= -.20397042E+04 E0= -.20397042E+04  d E =-.203970E+04  mag=    -3.0000
   4 F= -.20397137E+04 E0= -.20397137E+04  d E =-.203971E+04  mag=    -3.0000
   5 F= -.20393488E+04 E0= -.20393488E+04  d E =-.203935E+04  mag=    -3.0000
   6 F= -.20397044E+04 E0= -.20397044E+04  d E =-.203970E+04  mag=    -3.0000
   7 F= -.20397207E+04 E0= -.20397207E+04  d E =-.203972E+04  mag=    -3.0000
   8 F= -.20396591E+04 E0= -.20396591E+04  d E =-.203966E+04  mag=    -3.0000
   9 F= -.20397465E+04 E0= -.20397465E+04  d E =-.203975E+04  mag=    -3.0000
  10 F= -.20397691E+04 E0= -.20397691E+04  d E =-.203977E+04  mag=    -3.0000
  11 F= -.20397898E+04 E0= -.20397898E+04  d E =-.203979E+04  mag=    -3.0000
  12 F= -.20394268E+04 E0= -.20394268E+04  d E =-.203943E+04  mag=    -3.0000
  13 F= -.20398011E+04 E0= -.20398011E+04  d E =-.203980E+04  mag=    -3.0000
  14 F= -.20397804E+04 E0= -.20397804E+04  d E =-.203978E+04  mag=    -3.0000
  15 F= -.20398110E+04 E0= -.20398110E+04  d E =-.203981E+04  mag=    -3.0000
  16 F= -.20398141E+04 E0= -.20398141E+04  d E =-.203981E+04  mag=    -3.0000
  17 F= -.20396275E+04 E0= -.20396275E+04  d E =-.203963E+04  mag=    -3.0000
  18 F= -.20397970E+04 E0= -.20397970E+04  d E =-.203980E+04  mag=    -3.0000
  19 F= -.20398049E+04 E0= -.20398049E+04  d E =-.203980E+04  mag=    -3.0000
  20 F= -.20397603E+04 E0= -.20397603E+04  d E =-.203976E+04  mag=    -3.0000
  21 F= -.20398129E+04 E0= -.20398129E+04  d E =-.203981E+04  mag=    -3.0000
  22 F= -.20398146E+04 E0= -.20398146E+04  d E =-.203981E+04  mag=    -3.0000
   1 F= -.20398159E+04 E0= -.20398159E+04  d E =-.340275E-17  mag=    -3.0000

       N       E                     dE             d eps       ncg     rms          rms(c)
DAV:   1    -0.203981584969E+04   -0.20398E+04   -0.23284E-04  1395   0.293E-01    0.240E-01
DAV:   2    -0.203981585681E+04   -0.71168E-05   -0.73104E-05  1395   0.442E-02    0.216E-01
DAV:   3    -0.203981586011E+04   -0.33030E-05   -0.30623E-05  1395   0.219E-02
   1 F= -.20398159E+04 E0= -.20398159E+04  d E =-.340275E-17  mag=    -3.0000

  free  energy   TOTEN  =     -2039.81586011 eV
  energy  without entropy=    -2039.81586011  energy(sigma->0) =    -2039.81586011
```

It has 1 electron more than the nominal charges would give. It started from PET-OMat's structure, with the bonds round one or two ions bent to hold the extra charge, slightly shaken. In 24 steps F fell by 0.64 eV, E0 ended at −2039.8159 eV, and the largest force ended at 0.041 eV/Å. The cell's moment is −3.00 μB, against −4.00 without the defect. The relaxation and the second sampling of k took 278 min of wall time on 60 CPU cores.

Its atoms are H 1, F 2 to 97, Yb 98 to 117 and Tl 118 to 129. These are the relaxed atoms nearest to the defect, and any others that moved far, with the moments that VASP found in their spheres.

| Atom | From the defect (Å) | Offset x, y, z (Å) | Moved (Å) | Moment (μB) |
|---|---|---|---|---|
| H1 (the defect's) | 0.00 | 0.00 0.00 0.00 |  | 0.00 |
| F9 | 1.05 | 0.45 0.61 −0.73 | 0.36 | 0.02 |
| F41 | 1.27 | −0.69 −0.52 0.93 | 0.24 | 0.00 |
| F43 | 2.12 | 1.58 −1.40 0.15 | 0.11 | 0.00 |
| F18 | 2.49 | −0.82 2.04 1.16 | 0.05 | 0.00 |
| F35 | 2.57 | −1.84 −0.51 −1.72 | 0.15 | 0.04 |
| F15 | 2.57 | 1.60 0.76 1.87 | 0.07 | 0.00 |
| Tl120 | 2.61 | −2.48 0.82 −0.05 | 0.24 | 0.02 |
| Yb101 | 2.71 | 2.59 0.79 −0.05 | 0.23 | −0.98 |
| F32 | 2.81 | −0.64 −2.65 −0.67 | 0.05 | 0.00 |
| Yb105 | 3.02 | 0.14 −2.69 1.36 | 0.11 | −0.98 |
| Tl118 | 3.07 | −0.32 0.79 2.95 | 0.03 | 0.00 |
| F22 | 3.23 | 1.50 2.86 0.12 | 0.04 | 0.00 |
| Tl119 | 3.28 | −0.39 0.78 −3.16 | 0.09 | 0.45 |

VASP's levels round the last filled one were these, in eV.

```
 spin component 1
 k-point     1 :       0.2300    0.0200   -0.2500
  band No.  band energies     occupation
    648      -0.7569      1.00000
    649      -0.7449      1.00000
    650      -0.7273      1.00000
    651      -0.7125      1.00000
    652      -0.6815      1.00000
    653       2.4517      1.00000
    654       3.1960      0.00000
    655       3.3758      0.00000
    656       3.6090      0.00000
    657       3.6753      0.00000
    658       3.7354      0.00000
    659       3.8353      0.00000
 spin component 2
 k-point     1 :       0.2300    0.0200   -0.2500
  band No.  band energies     occupation
    651      -0.7723      1.00000
    652      -0.7461      1.00000
    653      -0.7302      1.00000
    654      -0.7217      1.00000
    655      -0.7074      1.00000
    656      -0.6638      1.00000
    657       2.9481      0.00000
    658       3.2624      0.00000
    659       3.4321      0.00000
    660       3.6189      0.00000
    661       3.7526      0.00000
    662       3.8557      0.00000
```

The mean potential at the atoms differs from the perfect cell's so that −0.015 eV is added to each, and the perfect cell's highest filled level, −0.739 eV, is taken away. The shares are from VASP's projections on the atoms.

| Spin | Band | Level (eV) | Filling | Atoms spanned | Largest shares |
|---|---|---|---|---|---|
| up | 653 | 3.18 | 1.00 | 4 | Tl119 48%, F47 5%, F96 5% |
| up | 654 | 3.92 | 0.00 | 25.7 | Tl126 11%, Tl129 9%, Tl125 8% |
| down | 656 | 0.06 | 1.00 | 17.6 | F47 13%, F96 12%, F37 9% |
| down | 657 | 3.67 | 0.00 | 9.7 | Tl119 30%, Tl120 6%, Tl123 5% |

E_defect − E_perfect = −2039.8159 − (−2036.5946) = −3.221 eV.

With the second sampling of k the same atoms gave this.

```
   1 F= -.20397934E+04 E0= -.20397934E+04  d E =-.113670E-11  mag=    -3.0000
```

There the difference is −2039.7934 − (−2036.5820) = −3.211 eV. The error bar is √(0.010² + 0.003²), which is rounded to 0.01 eV.

Against the pure elements, with E_F = 0, E_f = −3.221 − (−3.410) = 0.19 ± 0.01 eV. It becomes 0.19 − (−3.27) = 3.46 eV when F-rich and 0.19 − (−1.37) = 1.56 eV when F-poor.

##### Its transition levels

Its lowest states cross where E_F = (0.19 − (−3.22))/1 = 3.41 eV, from +1 to 0. This leaves out charge −1, for which no run reached a usable energy, and which could add a level or replace one.

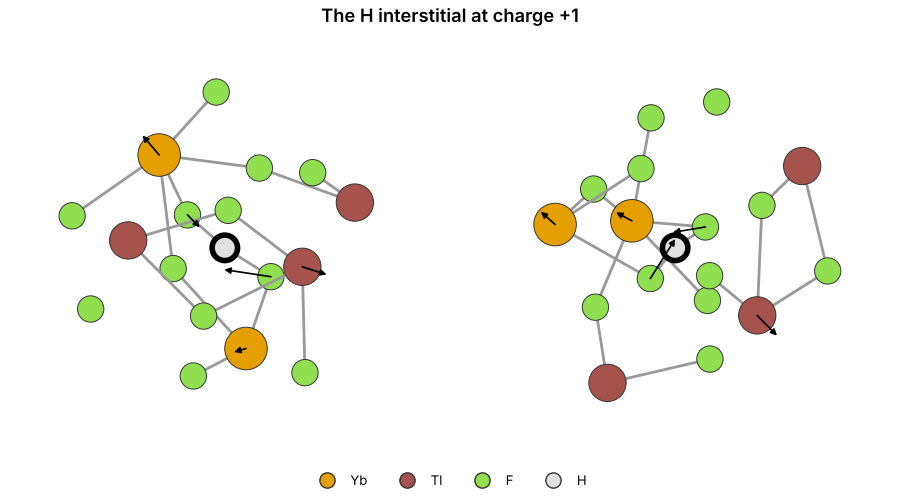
The relaxed atoms within 3.4 Å of the H interstitial at charge +1, in two views. The defect's own atom has a thick black ring. An arrow starts at an atom's new place and shows the move that brought it there, 3 times enlarged, where that is over 0.1 Å.

### All the dopants' energies

| Dopant | Charge | F-rich (eV) | F-poor (eV) | Error bar (eV) |
|---|---|---|---|---|
| Cd-on-Tl substitute | 0 | 0.94 | 2.84 | 0.03 |
| Cd-on-Tl substitute | −1 | 1.10 | 3.00 | 0.07 |
| O-on-F substitute | +1 | 2.53 | 0.63 | 0.07 |
| O-on-F substitute | 0 | 3.12 | 1.22 | 0.02 |
| O-on-F substitute | −1 | 5.35 | 3.45 | 0.09 |
| Cd-on-Yb substitute | −1 | 1.07 | 2.97 | 0.09 |
| Zr-on-Yb substitute | +1 | −0.55 | −2.45 | 0.07 |
| Zr-on-Tl substitute | +1 | −0.49 | −2.39 | 0.07 |
| H interstitial | +1 | 0.05 | −1.85 | 0.08 |
| H interstitial | 0 | 3.46 | 1.56 | 0.01 |

These are for a Fermi level at the valence band's top. A value that stays negative at the crystal's own Fermi level means that the dopant would alloy with it, or form a compound that wasn't counted.

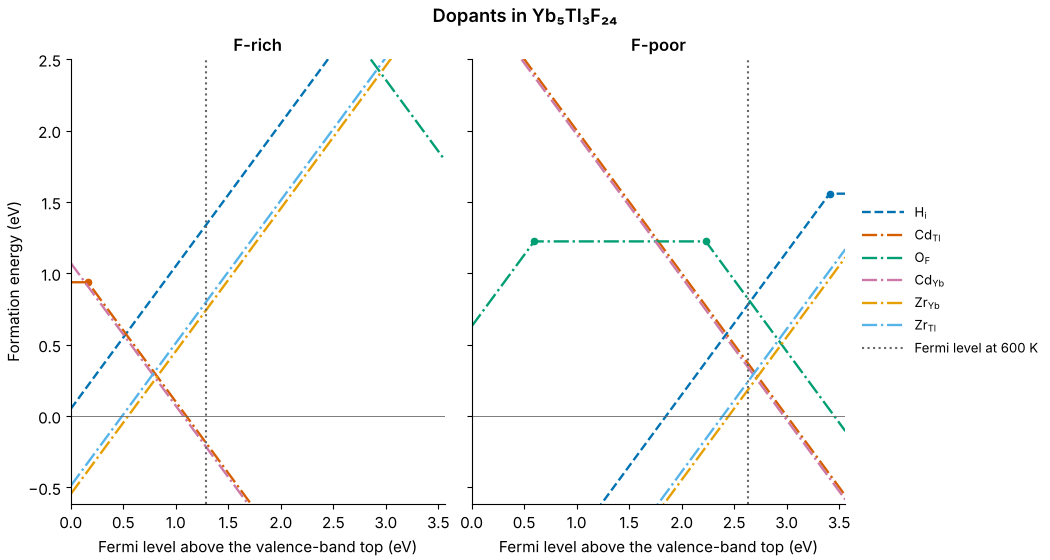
Each dopant's formation energy against the Fermi level, in the lowest of the charge states that gave an energy, under F-rich and F-poor conditions. A line's slope is the charge, and a dot is a transition level. Each dopant is as rich as its element and the binaries that were calculated allow, and its subscript is the site that it takes, or i between the sites. The dotted line is the Fermi level at which the undoped crystal is neutral at 600 K. Lines above 2.5 eV or below −0.6 eV are cut off.

| Dopant | Transition levels (eV above the valence band's top) |
|---|---|
| Cd-on-Tl substitute | (0/−1) at 0.16 ± 0.08 (doubtful: partly filled orbitals at 0) (no energy for charge +1) |
| O-on-F substitute | (+1/0) at 0.60 ± 0.07; (0/−1) at 2.23 ± 0.09 |
| Cd-on-Yb substitute | −1 throughout, of the charges tried |
| Zr-on-Yb substitute | +1 throughout, of the charges tried |
| Zr-on-Tl substitute | +1 throughout, of the charges tried |
| H interstitial | (+1/0) at 3.41 ± 0.08 (no energy for charge −1); at 0 the electron is mainly on a host Tl |

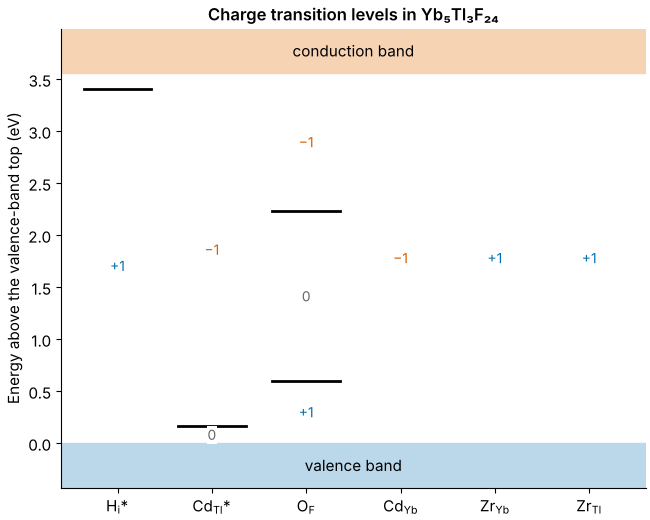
Each dopant's transition levels in the gap, as black bars, with the charge that it takes for a Fermi level between them. Only some charges were tried, so a level can be missing, most of all for a dear defect. One without a bar keeps one of those charges across the gap, and a range too narrow for a label has none. A star marks one for which some charge gave no energy, so that its levels may be incomplete or misplaced.

### What doping would give

For each dopant the neutrality of the crystal was solved again, with 1.0×10¹⁸ of its atoms per cm³ put in whether or not they would dissolve. The native defects reach equilibrium with them at 600 K, and all are then frozen and cooled to 300 K. Where native defects are cheap they take up a dopant's charge, and the carriers stay near the undoped crystal's, which has 7.3×10⁷ holes and under 1 electrons per cm³ when F-rich and under 1 holes and 1.9×10¹⁰ electrons per cm³ when F-poor.

| Dopant | Condition | Fermi level at 600 K (eV) | Commonest native defect (cm⁻³) | Fermi level at 300 K (eV) | Free holes (cm⁻³) | Free electrons (cm⁻³) | Self-trapped carriers (cm⁻³) | The sought free carrier, middle 68% of 150 draws from the error bars |
|---|---|---|---|---|---|---|---|---|
| Cd-on-Tl substitute | F-rich | 0.20 | Tl-on-Yb antisite, 2.7×10²¹ | 0.12 | 1.3×10¹⁷ | under 1 | not calculated | holes, 4.1×10¹⁶ to 4.0×10²¹ |
| Cd-on-Tl substitute | F-poor | 1.89 | Tl-on-Yb antisite, 2.7×10²¹ | 2.49 | under 1 | 1.5×10¹ | not calculated | holes, under 1 to 2.8×10⁶ |
| O-on-F substitute | F-rich | 1.39 | Tl-on-Yb antisite, 2.7×10²¹ | 1.01 | 1.4×10² | under 1 | not calculated | holes, 5.5×10¹ to 5.0×10²¹ |
| O-on-F substitute | F-poor | 2.06 | Tl-on-Yb antisite, 2.7×10²¹ | 2.14 | under 1 | under 1 | not calculated | holes, under 1 to 1.4×10⁴ |
| Cd-on-Yb substitute | F-rich | 0.19 | Tl-on-Yb antisite, 2.7×10²¹ | 0.07 | 9.8×10¹⁷ | under 1 | not calculated | holes, 8.9×10¹⁷ to 5.1×10²¹ |
| Cd-on-Yb substitute | F-poor | 1.89 | Tl-on-Yb antisite, 2.7×10²¹ | 2.49 | under 1 | 1.5×10¹ | not calculated | holes, under 1 to 1.9×10¹⁰ |
| Zr-on-Yb substitute | F-rich | 1.67 | Tl-on-Yb antisite, 2.7×10²¹ | 1.65 | under 1 | under 1 | not calculated | electrons, under 1 |
| Zr-on-Yb substitute | F-poor | 3.37 | Tl-on-Yb antisite, 2.7×10²¹ | 3.49 | under 1 | 1.0×10¹⁸ | not calculated | electrons, under 1 to 1.0×10¹⁸ |
| Zr-on-Tl substitute | F-rich | 1.67 | Tl-on-Yb antisite, 2.7×10²¹ | 1.65 | under 1 | under 1 | not calculated | electrons, under 1 |
| Zr-on-Tl substitute | F-poor | 3.37 | Tl-on-Yb antisite, 2.7×10²¹ | 3.49 | under 1 | 1.0×10¹⁸ | not calculated | electrons, under 1 to 1.0×10¹⁸ |
| H interstitial | F-rich | 1.67 | Tl-on-Yb antisite, 2.7×10²¹ | 1.65 | under 1 | under 1 | not calculated | electrons, under 1 |
| H interstitial | F-poor | 3.36 | Tl-on-Yb antisite, 2.7×10²¹ | 3.45 | under 1 | 1.8×10¹⁷ | not calculated | electrons, under 1 to 2.6×10¹⁷ |

### Limits

Each dopant was tried on one site, from one start for each charge, and all of hydrogen's charges started from its neutral structure. One that would rather sit elsewhere, or pair with a native defect, could compensate itself, and that wasn't tested. The error bars leave out the cell's size and the functional. The levels and the carriers lack the H interstitial at −1 and Cd-on-Tl substitute at +1, for which no run reached a usable energy. A missing state could change that dopant's free carriers either way.
